# Simulated properties of SrNb5Pt3, polymorph F2

SrNb5Pt3 is treated as an alloy, with no charges. A structure search gave the polymorphs and their orderings their names. “The learned potential” is the interatomic potential of that search. PET-MAD and PET-OMat are open learned potentials, and are named wherever they're used. Our DFT code, like VASP, is a plane-wave DFT code. These logs supplement a report on the compound, whose other calculations supply the inputs that aren't derived here.

F2-1, one ordering of polymorph F2, as relaxed in r²SCAN+rVV10 with no U, in fractional coordinates:
Pma2; a 4.675, b 4.813, c 29.718, α 90.0, β 90.0, γ 90.0
Sr 2c 0.750 0.249 0.324
Sr 2c 0.750 0.250 0.456
Nb 2c 0.750 0.267 0.093
Nb 2c 0.750 0.267 0.989
Nb 2c 0.750 0.754 0.145
Nb 2c 0.750 0.248 0.199
Nb 2c 0.750 0.756 0.937
Nb 2c 0.750 0.250 0.580
Nb 2c 0.750 0.275 0.686
Nb 2c 0.750 0.311 0.786
Nb 2c 0.750 0.276 0.885
Nb 2c 0.750 0.755 0.634
Pt 2c 0.750 0.794 0.041
Pt 2c 0.750 0.745 0.246
Pt 2c 0.750 0.749 0.390
Pt 2c 0.750 0.813 0.833
Pt 2c 0.750 0.748 0.534
Pt 2c 0.750 0.814 0.738
Sr has 13 or 14 neighbours at 3.04–3.91 Å (uncounted ones from 3.71); Nb has 10 to 14 neighbours at 2.70–3.71 Å (uncounted ones from 3.09); Pt has 8 to 10 neighbours at 2.70–3.37 Å (uncounted ones from 2.95).

A calculation below may use another cell or other axes, or relax the structure again.

## Charges and bonding of SrNb5Pt3 in polymorph F2

Values are weighted means over 2 orderings of this polymorph, ordering F2-1 (Pma2) (99%) and ordering F2-4 (Pm) (1%), which together stand for 100% of its weight at 300 K. Each one's share includes the orderings that it stands for, which have no DFT of their own.

Bader's analysis divides space at the surfaces across which the electron density has no gradient, so that each nucleus has a basin. The basins were found in the density of all electrons, rebuilt from the projector-augmented waves, with the weights of Yu and Trinkle in critic2. The smooth valence density was then added up in them, since a grid can't resolve the cusps at the nuclei.

### Ordering F2-1 (Pma2)

The cell has 36 atoms, and these vectors in Å, which fix the axes x, y and z and all fractional coordinates: a₁ = (4.6746, 0.0000, 0.0000); a₂ = (0.0000, 4.8129, 0.0000); a₃ = (0.0000, 0.0000, 29.7182). The density is that of r²SCAN+rVV10 in VASP at 600 eV, on a 7×7×1 mesh of k-points, and is tabulated on a grid of 72×72×432 points.

```
       N       E                     dE             d eps       ncg     rms          rms(c)
DAV:   1     0.664592787875E+04    0.66459E+04   -0.36096E+05  9896   0.213E+03
DAV:   2    -0.751901119009E+03   -0.73978E+04   -0.72414E+04 13256   0.929E+02
DAV:   3    -0.155627311834E+04   -0.80437E+03   -0.78061E+03 15720   0.268E+02
DAV:   4    -0.160855618804E+04   -0.52283E+02   -0.49054E+02 15056   0.603E+01
DAV:   5    -0.161456242642E+04   -0.60062E+01   -0.56785E+01 15808   0.163E+01
DAV:   6    -0.161549236051E+04   -0.92993E+00   -0.88316E+00 15504   0.445E+00    0.598E+02
DAV:   7    -0.123731885097E+04    0.37817E+03   -0.87558E+01 12624   0.266E+01    0.394E+02
DAV:   8    -0.124409044659E+04   -0.67716E+01   -0.72991E+01 13496   0.235E+01    0.310E+02
DAV:   9    -0.122779233231E+04    0.16298E+02   -0.76742E+01 12992   0.211E+01    0.227E+02
DAV:  10    -0.123750984801E+04   -0.97175E+01   -0.13117E+02 13152   0.282E+01    0.573E+01
DAV:  11    -0.123703441812E+04    0.47543E+00   -0.24316E+01 12896   0.126E+01    0.620E+01
DAV:  12    -0.123626279140E+04    0.77163E+00   -0.87655E+00 13712   0.581E+00    0.800E+01
DAV:  13    -0.123134976341E+04    0.49130E+01   -0.92131E+00 13460   0.580E+00    0.764E+01
DAV:  14    -0.123008730293E+04    0.12625E+01   -0.18080E+00 13816   0.337E+00    0.690E+01
DAV:  15    -0.122807710758E+04    0.20102E+01   -0.18646E+00 13624   0.328E+00    0.573E+01
DAV:  16    -0.122596051943E+04    0.21166E+01   -0.95038E+00 13240   0.673E+00    0.592E+01
DAV:  17    -0.122588869630E+04    0.71823E-01   -0.14362E+00 15200   0.278E+00    0.535E+01
DAV:  18    -0.122542953132E+04    0.45916E+00   -0.64772E-01 13784   0.222E+00    0.386E+01
DAV:  19    -0.122528584809E+04    0.14368E+00   -0.95476E-01 14808   0.221E+00    0.362E+01
DAV:  20    -0.122523150978E+04    0.54338E-01   -0.75048E-01 13760   0.227E+00    0.210E+01
DAV:  21    -0.122523174946E+04   -0.23968E-03   -0.14028E-01 13352   0.112E+00    0.176E+01
DAV:  22    -0.122521532864E+04    0.16421E-01   -0.10740E-01 14928   0.674E-01    0.119E+01
DAV:  23    -0.122518761316E+04    0.27715E-01   -0.58076E-02 14208   0.667E-01    0.110E+01
DAV:  24    -0.122517435626E+04    0.13257E-01   -0.47206E-02 13520   0.641E-01    0.386E+00
DAV:  25    -0.122517366798E+04    0.68827E-03   -0.10419E-02 13848   0.244E-01    0.246E+00
DAV:  26    -0.122517390734E+04   -0.23936E-03   -0.94963E-04 13760   0.919E-02    0.239E+00
DAV:  27    -0.122517388946E+04    0.17876E-04   -0.94117E-05 10512   0.257E-02    0.239E+00
DAV:  28    -0.122517302696E+04    0.86250E-03   -0.12147E-03 12952   0.804E-02    0.192E+00
DAV:  29    -0.122517255736E+04    0.46960E-03   -0.37444E-03 14632   0.157E-01    0.145E+00
DAV:  30    -0.122517255083E+04    0.65314E-05   -0.38516E-03 12808   0.158E-01    0.118E+00
DAV:  31    -0.122517232522E+04    0.22561E-03   -0.13375E-03 14912   0.867E-02    0.132E+00
DAV:  32    -0.122517209865E+04    0.22657E-03   -0.28796E-04 12616   0.495E-02    0.109E+00
DAV:  33    -0.122517177070E+04    0.32795E-03   -0.51083E-04 13560   0.537E-02    0.923E-01
DAV:  34    -0.122517163269E+04    0.13801E-03   -0.28427E-04 12988   0.400E-02    0.722E-01
DAV:  35    -0.122517154154E+04    0.91148E-04   -0.20838E-04 13080   0.353E-02    0.437E-01
DAV:  36    -0.122517149882E+04    0.42717E-04   -0.28202E-04 13352   0.409E-02    0.298E-01
DAV:  37    -0.122517150704E+04   -0.82134E-05   -0.19496E-04 12928   0.324E-02    0.362E-01
DAV:  38    -0.122517145462E+04    0.52418E-04   -0.11245E-04 11200   0.305E-02    0.371E-01
DAV:  39    -0.122517142911E+04    0.25515E-04   -0.89317E-05 11640   0.239E-02    0.285E-01
DAV:  40    -0.122517140442E+04    0.24685E-04   -0.10406E-04 12144   0.272E-02    0.132E-01
DAV:  41    -0.122517140157E+04    0.28509E-05   -0.30133E-05  7904   0.159E-02
   1 F= -.12251714E+04 E0= -.12251082E+04  d E =-.126462E+00
```

This is critic2's table, with the atoms in order of atomic number. Volumes are in bohr³, each of 0.14818 Å³. The last column has the valence electrons in each basin, and the columns cp, ncp and mult, which label the sites, aren't used. Nor are Pop and Lap, the sums of the whole density and its Laplacian, which the cusps spoil.

```
* Integrated atomic properties
# Integrable properties 1 to 4
# Id   cp   ncp   Name  Z   mult     Volume            Pop             Lap          electrons
  1    1    1      Sr   38  --   1.17295274E+02  7.81200212E+01 -3.42038470E+00  8.70988024E+00
  2    2    2      Sr   38  --   1.17005232E+02  4.97916644E+01 -6.35801911E-01  8.71003469E+00
  3    3    1      Sr   38  --   1.17295274E+02  7.81200212E+01 -3.42038471E+00  8.70988024E+00
  4    4    2      Sr   38  --   1.17005232E+02  4.97916644E+01 -6.35801908E-01  8.71003469E+00
  5    5    3      Nb   41  --   1.05574145E+02  4.23963217E+01  1.28710067E+00  1.23212093E+01
  6    6    4      Nb   41  --   1.05157913E+02  4.50940397E+01 -4.03203680E-02  1.23226775E+01
  7    7    5      Nb   41  --   1.14133750E+02  3.92941422E+01 -2.74558516E-01  1.28260316E+01
  8    8    6      Nb   41  --   1.04215246E+02  5.30657468E+01  1.98463750E+00  1.21913482E+01
  9    9    7      Nb   41  --   1.13381672E+02  3.95814965E+01 -1.52783984E-01  1.28389381E+01
  10   10   8      Nb   41  --   1.04495328E+02  3.98656866E+01  8.05797585E-01  1.22094552E+01
  11   11   9      Nb   41  --   1.04393937E+02  3.88747888E+01  1.74236007E-01  1.23173713E+01
  12   12   10     Nb   41  --   8.91032452E+01  3.82200672E+01  3.99615421E-01  1.17754194E+01
  13   13   11     Nb   41  --   1.03744800E+02  4.29639665E+01 -4.42792633E-01  1.23094395E+01
  14   14   12     Nb   41  --   1.14186977E+02  4.11363944E+01 -2.33818921E-01  1.28337120E+01
  15   15   3      Nb   41  --   1.05574145E+02  4.23963217E+01  1.28710067E+00  1.23212093E+01
  16   16   4      Nb   41  --   1.05157913E+02  4.50940397E+01 -4.03203674E-02  1.23226775E+01
  17   17   5      Nb   41  --   1.14133750E+02  3.92941422E+01 -2.74558516E-01  1.28260316E+01
  18   18   6      Nb   41  --   1.04215246E+02  5.30657468E+01  1.98463750E+00  1.21913482E+01
  19   19   7      Nb   41  --   1.13381672E+02  3.95814965E+01 -1.52783985E-01  1.28389381E+01
  20   20   8      Nb   41  --   1.04495328E+02  3.98656866E+01  8.05797583E-01  1.22094552E+01
  21   21   9      Nb   41  --   1.04393937E+02  3.88747888E+01  1.74236008E-01  1.23173713E+01
  22   22   10     Nb   41  --   8.91032452E+01  3.82200672E+01  3.99615421E-01  1.17754194E+01
  23   23   11     Nb   41  --   1.03744800E+02  4.29639665E+01 -4.42792634E-01  1.23094395E+01
  24   24   12     Nb   41  --   1.14186977E+02  4.11363944E+01 -2.33818921E-01  1.28337120E+01
  25   25   13     Pt   78  --   1.45757138E+02  7.89603217E+01 -4.28546794E-01  1.95290616E+01
  26   26   14     Pt   78  --   1.77572970E+02  8.22031437E+01  2.20851359E+00  1.94993436E+01
  27   27   15     Pt   78  --   1.91126562E+02  7.94901245E+01 -1.88243979E+00  1.93756926E+01
  28   28   16     Pt   78  --   1.35910963E+02  7.88891089E+01  2.47050481E-02  1.93701538E+01
  29   29   17     Pt   78  --   1.76987338E+02  7.73944306E+01 -3.46452347E-02  1.94937055E+01
  30   30   18     Pt   78  --   1.35966538E+02  7.91067233E+01  6.61487036E-01  1.93665274E+01
  31   31   13     Pt   78  --   1.45757138E+02  7.89603217E+01 -4.28546794E-01  1.95290616E+01
  32   32   14     Pt   78  --   1.77572970E+02  8.22031437E+01  2.20851359E+00  1.94993436E+01
  33   33   15     Pt   78  --   1.91126562E+02  7.94901245E+01 -1.88243979E+00  1.93756926E+01
  34   34   16     Pt   78  --   1.35910963E+02  7.88891089E+01  2.47050483E-02  1.93701538E+01
  35   35   17     Pt   78  --   1.76987338E+02  7.73944306E+01 -3.46452339E-02  1.94937055E+01
  36   36   18     Pt   78  --   1.35966538E+02  7.91067233E+01  6.61487037E-01  1.93665274E+01
------------------------------------------------------------------------------------------------
  Sum                            4.51201806E+03  2.04889638E+03 -9.04475383E-11  5.16000003E+02
```

critic2 took 3.9 s, reading the grids included, with 16 threads (Intel(R) Xeon(R) Processor).

The basins hold 516.000 of the cell's 516 valence electrons, and fill 668.61 of its 668.61 Å³. An atom's charge is the valence count that the calculation gives it, less the electrons N in its basin. Its radius is that of a sphere of the basin's volume.

| Site | Atoms | Fractional position | Valence | N | Charge (e) | Volume (Å³) | Radius (Å) |
| --- | --- | --- | --- | --- | --- | --- | --- |
| Sr1 | 2 | 0.750 0.249 0.324 | 10 | 8.710 | +1.290 | 17.38 | 1.61 |
| Sr2 | 2 | 0.750 0.250 0.456 | 10 | 8.710 | +1.290 | 17.34 | 1.61 |
| Nb1 | 2 | 0.750 0.267 0.093 | 13 | 12.321 | +0.679 | 15.64 | 1.55 |
| Nb2 | 2 | 0.750 0.267 0.989 | 13 | 12.323 | +0.677 | 15.58 | 1.55 |
| Nb3 | 2 | 0.750 0.754 0.145 | 13 | 12.826 | +0.174 | 16.91 | 1.59 |
| Nb4 | 2 | 0.750 0.248 0.199 | 13 | 12.191 | +0.809 | 15.44 | 1.54 |
| Nb5 | 2 | 0.750 0.756 0.937 | 13 | 12.839 | +0.161 | 16.80 | 1.59 |
| Nb6 | 2 | 0.750 0.250 0.580 | 13 | 12.210 | +0.790 | 15.48 | 1.55 |
| Nb7 | 2 | 0.750 0.275 0.686 | 13 | 12.317 | +0.683 | 15.47 | 1.55 |
| Nb8 | 2 | 0.750 0.311 0.786 | 13 | 11.775 | +1.225 | 13.20 | 1.47 |
| Nb9 | 2 | 0.750 0.276 0.885 | 13 | 12.309 | +0.691 | 15.37 | 1.54 |
| Nb10 | 2 | 0.750 0.755 0.634 | 13 | 12.834 | +0.166 | 16.92 | 1.59 |
| Pt1 | 2 | 0.750 0.794 0.041 | 18 | 19.529 | -1.529 | 21.60 | 1.73 |
| Pt2 | 2 | 0.750 0.745 0.246 | 18 | 19.499 | -1.499 | 26.31 | 1.85 |
| Pt3 | 2 | 0.750 0.749 0.390 | 18 | 19.376 | -1.376 | 28.32 | 1.89 |
| Pt4 | 2 | 0.750 0.813 0.833 | 18 | 19.370 | -1.370 | 20.14 | 1.69 |
| Pt5 | 2 | 0.750 0.748 0.534 | 18 | 19.494 | -1.494 | 26.23 | 1.84 |
| Pt6 | 2 | 0.750 0.814 0.738 | 18 | 19.366 | -1.366 | 20.15 | 1.69 |

For an error bar the charges were found again in r²SCAN with lighter settings: 500 eV, a 5×5×1 mesh, a grid of 60×60×360 points and no rVV10.

```
* Integrated atomic properties
# Integrable properties 1 to 4
# Id   cp   ncp   Name  Z   mult     Volume            Pop             Lap          electrons
  1    1    1      Sr   38  --   1.17193483E+02  3.75056628E+01  5.26942550E-01  8.70692741E+00
  2    2    2      Sr   38  --   1.16852375E+02  1.26659341E+02  5.53281974E-01  8.70646289E+00
  3    3    1      Sr   38  --   1.17193483E+02  3.75056628E+01  5.26942566E-01  8.70692741E+00
  4    4    2      Sr   38  --   1.16852375E+02  1.26659341E+02  5.53281960E-01  8.70646289E+00
  5    5    3      Nb   41  --   1.05707245E+02  3.88533325E+01  2.58892690E+00  1.23243379E+01
  6    6    4      Nb   41  --   1.05304313E+02  1.44793270E+02 -1.39767580E+01  1.23259623E+01
  7    7    5      Nb   41  --   1.14225949E+02  4.63277007E+01 -2.66066214E+00  1.28288046E+01
  8    8    6      Nb   41  --   1.04340786E+02  4.36640941E+01  1.09461490E+00  1.21932871E+01
  9    9    7      Nb   41  --   1.13640394E+02  3.91519859E+01  9.14073354E-01  1.28479370E+01
  10   10   8      Nb   41  --   1.04651862E+02  6.66133266E+01  4.48687835E+00  1.22120267E+01
  11   11   9      Nb   41  --   1.04482785E+02  3.89760929E+01  2.56118573E-01  1.23187759E+01
  12   12   10     Nb   41  --   8.91119622E+01  3.88213553E+01 -8.60965184E-01  1.17702545E+01
  13   13   11     Nb   41  --   1.03905482E+02  3.84915456E+01  5.64822824E+00  1.23150651E+01
  14   14   12     Nb   41  --   1.14298690E+02  3.92694586E+01 -1.03627328E+00  1.28372695E+01
  15   15   3      Nb   41  --   1.05707245E+02  3.88533325E+01  2.58892689E+00  1.23243379E+01
  16   16   4      Nb   41  --   1.05304313E+02  1.44793270E+02 -1.39767580E+01  1.23259623E+01
  17   17   5      Nb   41  --   1.14225949E+02  4.63277007E+01 -2.66066214E+00  1.28288046E+01
  18   18   6      Nb   41  --   1.04340786E+02  4.36640941E+01  1.09461490E+00  1.21932871E+01
  19   19   7      Nb   41  --   1.13640394E+02  3.91519859E+01  9.14073355E-01  1.28479370E+01
  20   20   8      Nb   41  --   1.04651862E+02  6.66133266E+01  4.48687836E+00  1.22120267E+01
  21   21   9      Nb   41  --   1.04482785E+02  3.89760929E+01  2.56118572E-01  1.23187759E+01
  22   22   10     Nb   41  --   8.91119622E+01  3.88213553E+01 -8.60965187E-01  1.17702545E+01
  23   23   11     Nb   41  --   1.03905482E+02  3.84915456E+01  5.64822824E+00  1.23150651E+01
  24   24   12     Nb   41  --   1.14298690E+02  3.92694586E+01 -1.03627327E+00  1.28372695E+01
  25   25   13     Pt   78  --   1.45209926E+02  7.61107936E+01  4.91666364E+00  1.95131396E+01
  26   26   14     Pt   78  --   1.77501321E+02  7.50970281E+01  1.97228946E+00  1.94994270E+01
  27   27   15     Pt   78  --   1.91205964E+02  8.31186302E+01 -3.28524579E+00  1.93767812E+01
  28   28   16     Pt   78  --   1.35675238E+02  9.58838846E+01  5.92026763E-01  1.93657443E+01
  29   29   17     Pt   78  --   1.76922491E+02  1.26571474E+02  9.16748924E-01  1.94938533E+01
  30   30   18     Pt   78  --   1.35778761E+02  8.59876199E+01 -2.64688918E+00  1.93639387E+01
  31   31   13     Pt   78  --   1.45209926E+02  7.61107936E+01  4.91666364E+00  1.95131396E+01
  32   32   14     Pt   78  --   1.77501321E+02  7.50970281E+01  1.97228946E+00  1.94994270E+01
  33   33   15     Pt   78  --   1.91205964E+02  8.31186302E+01 -3.28524584E+00  1.93767812E+01
  34   34   16     Pt   78  --   1.35675238E+02  9.58838846E+01  5.92026764E-01  1.93657443E+01
  35   35   17     Pt   78  --   1.76922491E+02  1.26571474E+02  9.16748920E-01  1.94938533E+01
  36   36   18     Pt   78  --   1.35778761E+02  8.59876199E+01 -2.64688918E+00  1.93639387E+01
------------------------------------------------------------------------------------------------
  Sum                            4.51201806E+03  2.48379319E+03 -1.22484689E-10  5.15999990E+02
```

critic2 took 2.9 s, reading the grids included, with 16 threads (AMD EPYC).

The error bar is the size of the change in each element's mean. It covers the settings, but neither the functional nor the choice of how to divide space.

| Element | First run (e) | Lighter settings (e) | ± |
| --- | --- | --- | --- |
| Sr | +1.290 | +1.293 | 0.003 |
| Nb | +0.605 | +0.603 | 0.003 |
| Pt | -1.439 | -1.435 | 0.004 |

Hirshfeld's rule divides space otherwise. It shares the density at each point among the atoms in proportion to their free, neutral densities, and usually gives smaller charges. Here it was applied to the smooth valence density of the first run.

```
* Integrated atomic properties
# Integrable properties 1 to 4
# Id   cp   ncp   Name  Z   mult     Volume            Pop             Lap          electrons
  1    1    1      Sr   38  --   1.70244469E+02  7.93604728E+01  2.33919941E+00  9.93433998E+00
  2    2    2      Sr   38  --   1.69605556E+02  5.10322828E+01  2.34875910E+00  9.93470018E+00
  3    3    1      Sr   38  --   1.70244469E+02  7.93604728E+01  2.33919941E+00  9.93433998E+00
  4    4    2      Sr   38  --   1.69605556E+02  5.10322828E+01  2.34875910E+00  9.93470018E+00
  5    5    3      Nb   41  --   1.19826382E+02  4.29985125E+01  1.04224516E+00  1.29136992E+01
  6    6    4      Nb   41  --   1.19253590E+02  4.56915409E+01  1.04114344E+00  1.29104205E+01
  7    7    5      Nb   41  --   1.19835722E+02  3.95284111E+01  3.76833190E-01  1.30565562E+01
  8    8    6      Nb   41  --   1.22236995E+02  5.37489145E+01  1.21334691E+00  1.28625784E+01
  9    9    7      Nb   41  --   1.18867474E+02  3.98066553E+01  3.46586491E-01  1.30606325E+01
  10   10   8      Nb   41  --   1.22052948E+02  4.05318205E+01  1.20257019E+00  1.28637231E+01
  11   11   9      Nb   41  --   1.18509429E+02  3.94931791E+01  1.03407704E+00  1.29260346E+01
  12   12   10     Nb   41  --   1.13058740E+02  3.93396150E+01  2.05942251E+00  1.28737927E+01
  13   13   11     Nb   41  --   1.17889540E+02  4.35867489E+01  1.04412004E+00  1.29222257E+01
  14   14   12     Nb   41  --   1.19627961E+02  4.13607110E+01  3.75168967E-01  1.30543078E+01
  15   15   3      Nb   41  --   1.19826382E+02  4.29985125E+01  1.04224516E+00  1.29136992E+01
  16   16   4      Nb   41  --   1.19253590E+02  4.56915409E+01  1.04114343E+00  1.29104205E+01
  17   17   5      Nb   41  --   1.19835722E+02  3.95284111E+01  3.76833191E-01  1.30565562E+01
  18   18   6      Nb   41  --   1.22236995E+02  5.37489145E+01  1.21334691E+00  1.28625784E+01
  19   19   7      Nb   41  --   1.18867474E+02  3.98066553E+01  3.46586491E-01  1.30606325E+01
  20   20   8      Nb   41  --   1.22052948E+02  4.05318205E+01  1.20257019E+00  1.28637231E+01
  21   21   9      Nb   41  --   1.18509429E+02  3.94931791E+01  1.03407704E+00  1.29260346E+01
  22   22   10     Nb   41  --   1.13058740E+02  3.93396150E+01  2.05942251E+00  1.28737927E+01
  23   23   11     Nb   41  --   1.17889540E+02  4.35867489E+01  1.04412004E+00  1.29222257E+01
  24   24   12     Nb   41  --   1.19627961E+02  4.13607110E+01  3.75168967E-01  1.30543078E+01
  25   25   13     Pt   78  --   1.11598490E+02  7.75237336E+01 -2.42644887E+00  1.81154035E+01
  26   26   14     Pt   78  --   1.29009115E+02  8.07960451E+01 -2.46017727E+00  1.81126977E+01
  27   27   15     Pt   78  --   1.40605427E+02  7.82180539E+01 -2.59455025E+00  1.81224485E+01
  28   28   16     Pt   78  --   1.07401082E+02  7.76087573E+01 -2.24181052E+00  1.81120463E+01
  29   29   17     Pt   78  --   1.28878300E+02  7.59925072E+01 -2.46590619E+00  1.81122673E+01
  30   30   18     Pt   78  --   1.07507809E+02  7.78302267E+01 -2.23457934E+00  1.81121273E+01
  31   31   13     Pt   78  --   1.11598490E+02  7.75237336E+01 -2.42644887E+00  1.81154035E+01
  32   32   14     Pt   78  --   1.29009115E+02  8.07960451E+01 -2.46017727E+00  1.81126977E+01
  33   33   15     Pt   78  --   1.40605427E+02  7.82180539E+01 -2.59455025E+00  1.81224485E+01
  34   34   16     Pt   78  --   1.07401082E+02  7.76087573E+01 -2.24181052E+00  1.81120463E+01
  35   35   17     Pt   78  --   1.28878300E+02  7.59925072E+01 -2.46590619E+00  1.81122673E+01
  36   36   18     Pt   78  --   1.07507809E+02  7.78302267E+01 -2.23457934E+00  1.81121273E+01
------------------------------------------------------------------------------------------------
  Sum                            4.51201806E+03  2.04889638E+03  2.54809951E-10  5.16000003E+02
```

critic2 took 11.7 s, reading the grids included, with 16 threads (Intel(R) Xeon(R) Processor).

| Element | Valence | Mean N | Hirshfeld charge (e) | Bader charge (e) |
| --- | --- | --- | --- | --- |
| Sr | 10 | 9.934 | +0.066 | +1.290 |
| Nb | 13 | 12.944 | +0.056 | +0.605 |
| Pt | 18 | 18.114 | -0.114 | -1.439 |

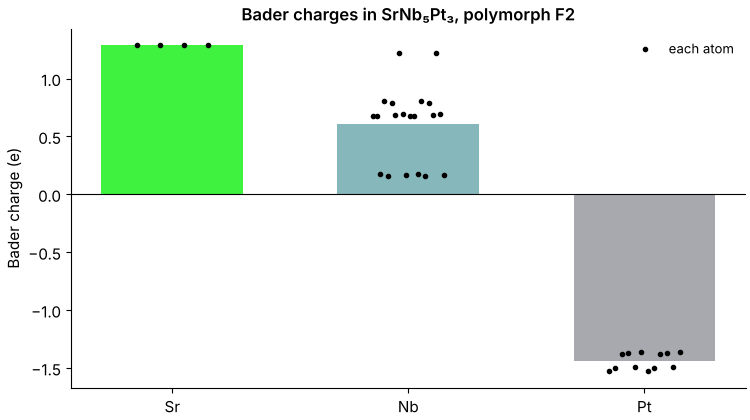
Ordering F2-1 (Pma2). The Bader charge of each atom (dots) and each element's mean (bars).

Neighbours are pairs with no third atom in the sphere that they span, and within 1.2 times either atom's nearest distance, with each distance scaled by the two covalent radii. A contact with under a fifth of the density of the densest one between the same elements is left out, as is one whose line dips twice. Along each pair's straight line the density of all electrons was interpolated, and its least value found. That lies close to the bond critical point of an unbent bond. It is low where closed shells touch, and higher where electrons are shared. Its place divides the distance into two radii.

| Pair | Distance (Å) | In the cell | Least density (e/Å³) | First radius (Å) | Second radius (Å) |
| --- | --- | --- | --- | --- | --- |
| Pt4–Pt6 | 2.827 | 2 | 0.368 | 1.41 | 1.41 |
| Nb9–Pt4 | 2.701 | 2 | 0.393 | 1.27 | 1.43 |
| Nb7–Pt6 | 2.704 | 2 | 0.392 | 1.27 | 1.43 |
| Nb4–Pt2 | 2.710 | 4 | 0.396 | 1.27 | 1.44 |
| Nb6–Pt5 | 2.717 | 4 | 0.390 | 1.28 | 1.44 |
| Nb2–Pt1 | 2.750 | 2 | 0.364 | 1.29 | 1.46 |
| Nb1–Pt1 | 2.752 | 2 | 0.364 | 1.29 | 1.46 |
| Nb4–Pt2 | 2.758 | 2 | 0.361 | 1.30 | 1.46 |
| Nb6–Pt5 | 2.768 | 2 | 0.353 | 1.30 | 1.47 |
| Nb8–Pt6 | 2.777 | 2 | 0.341 | 1.28 | 1.50 |
| Nb4–Pt2 | 2.782 | 2 | 0.346 | 1.31 | 1.47 |
| Nb6–Pt5 | 2.784 | 2 | 0.343 | 1.31 | 1.48 |
| Nb8–Pt4 | 2.785 | 2 | 0.337 | 1.28 | 1.50 |
| Nb8–Pt6 | 2.793 | 4 | 0.342 | 1.28 | 1.51 |
| Nb8–Pt4 | 2.799 | 4 | 0.337 | 1.29 | 1.51 |
| Nb8–Pt6 | 2.799 | 2 | 0.335 | 1.32 | 1.48 |
| Nb8–Pt4 | 2.802 | 2 | 0.331 | 1.32 | 1.49 |
| Nb2–Pt1 | 2.819 | 4 | 0.329 | 1.32 | 1.49 |
| Nb1–Pt1 | 2.821 | 4 | 0.328 | 1.33 | 1.50 |
| Nb9–Pt4 | 2.825 | 4 | 0.324 | 1.33 | 1.50 |
| Nb7–Pt6 | 2.834 | 4 | 0.320 | 1.33 | 1.50 |
| Nb2–Pt1 | 2.975 | 2 | 0.253 | 1.40 | 1.58 |
| Nb1–Pt1 | 2.976 | 2 | 0.252 | 1.40 | 1.58 |
| Nb10–Pt5 | 2.996 | 2 | 0.243 | 1.35 | 1.65 |
| Nb3–Pt2 | 2.998 | 2 | 0.242 | 1.35 | 1.65 |
| Nb9–Pt4 | 3.004 | 2 | 0.245 | 1.38 | 1.62 |
| Nb7–Pt6 | 3.020 | 2 | 0.239 | 1.39 | 1.63 |
| Nb5–Pt1 | 3.088 | 2 | 0.234 | 1.39 | 1.70 |
| Nb3–Pt1 | 3.091 | 2 | 0.234 | 1.39 | 1.70 |
| Nb5–Pt4 | 3.095 | 2 | 0.230 | 1.39 | 1.70 |
| Nb10–Pt6 | 3.099 | 2 | 0.230 | 1.39 | 1.70 |
| Nb10–Nb7 | 2.777 | 2 | 0.324 | 1.42 | 1.36 |
| Nb5–Nb9 | 2.787 | 2 | 0.319 | 1.42 | 1.37 |
| Nb1–Nb3 | 2.797 | 4 | 0.318 | 1.37 | 1.43 |
| Nb2–Nb5 | 2.798 | 4 | 0.314 | 1.37 | 1.43 |
| Nb1–Nb3 | 2.801 | 2 | 0.313 | 1.37 | 1.43 |
| Nb10–Nb7 | 2.803 | 4 | 0.315 | 1.43 | 1.37 |
| Nb2–Nb5 | 2.812 | 2 | 0.309 | 1.38 | 1.43 |
| Nb5–Nb9 | 2.812 | 4 | 0.308 | 1.43 | 1.38 |
| Nb10–Nb6 | 2.839 | 4 | 0.302 | 1.45 | 1.39 |
| Nb3–Nb4 | 2.847 | 4 | 0.300 | 1.45 | 1.40 |
| Nb10–Nb6 | 2.878 | 2 | 0.280 | 1.47 | 1.41 |
| Nb3–Nb4 | 2.883 | 2 | 0.280 | 1.47 | 1.41 |
| Nb2–Nb5 | 2.897 | 2 | 0.266 | 1.42 | 1.48 |
| Nb1–Nb3 | 2.907 | 2 | 0.267 | 1.45 | 1.45 |
| Nb10–Nb6 | 2.914 | 2 | 0.272 | 1.46 | 1.46 |
| Nb3–Nb4 | 2.926 | 2 | 0.267 | 1.46 | 1.46 |
| Nb10–Nb7 | 2.938 | 2 | 0.252 | 1.50 | 1.44 |
| Nb5–Nb9 | 2.945 | 2 | 0.247 | 1.50 | 1.44 |
| Nb8–Nb9 | 2.952 | 2 | 0.249 | 1.51 | 1.45 |
| Nb7–Nb8 | 2.959 | 2 | 0.244 | 1.45 | 1.51 |
| Nb8–Nb8 | 2.962 | 2 | 0.264 | 1.48 | 1.48 |
| Nb2–Nb9 | 3.091 | 2 | 0.263 | 1.55 | 1.55 |
| Nb1–Nb2 | 3.099 | 2 | 0.170 | 1.55 | 1.55 |
| Nb6–Nb7 | 3.153 | 2 | 0.249 | 1.58 | 1.58 |
| Nb1–Nb4 | 3.160 | 2 | 0.248 | 1.58 | 1.58 |
| Nb9–Nb9 | 3.182 | 2 | 0.214 | 1.59 | 1.59 |
| Nb7–Nb7 | 3.189 | 2 | 0.214 | 1.59 | 1.59 |
| Nb1–Nb1 | 3.241 | 2 | 0.206 | 1.62 | 1.62 |
| Nb2–Nb2 | 3.242 | 2 | 0.206 | 1.62 | 1.62 |
| Nb5–Nb5 | 3.312 | 2 | 0.207 | 1.66 | 1.66 |
| Nb10–Nb10 | 3.322 | 2 | 0.205 | 1.66 | 1.66 |
| Nb3–Nb3 | 3.329 | 2 | 0.206 | 1.66 | 1.66 |
| Nb4–Nb4 | 3.343 | 2 | 0.188 | 1.67 | 1.67 |
| Nb6–Nb6 | 3.353 | 2 | 0.185 | 1.68 | 1.68 |
| Nb6–Nb6 | 3.356 | 2 | 0.187 | 1.68 | 1.68 |
| Nb4–Nb4 | 3.366 | 2 | 0.183 | 1.68 | 1.68 |
| Sr1–Pt3 | 3.044 | 4 | 0.180 | 1.43 | 1.61 |
| Sr2–Pt3 | 3.048 | 4 | 0.179 | 1.43 | 1.62 |
| Sr1–Pt3 | 3.097 | 2 | 0.166 | 1.42 | 1.67 |
| Sr1–Pt3 | 3.099 | 2 | 0.165 | 1.43 | 1.67 |
| Sr2–Pt3 | 3.101 | 2 | 0.164 | 1.43 | 1.67 |
| Sr2–Pt3 | 3.102 | 2 | 0.164 | 1.43 | 1.68 |
| Sr2–Pt5 | 3.291 | 4 | 0.124 | 1.51 | 1.78 |
| Sr1–Pt2 | 3.305 | 4 | 0.121 | 1.52 | 1.78 |
| Sr2–Pt5 | 3.335 | 2 | 0.118 | 1.53 | 1.80 |
| Sr1–Pt2 | 3.341 | 2 | 0.117 | 1.54 | 1.80 |
| Sr2–Pt5 | 3.345 | 2 | 0.116 | 1.54 | 1.81 |
| Sr1–Pt2 | 3.368 | 2 | 0.112 | 1.55 | 1.82 |
| Sr2–Nb6 | 3.701 | 2 | 0.071 | 1.70 | 2.00 |
| Sr1–Nb4 | 3.709 | 2 | 0.070 | 1.71 | 2.00 |
| Sr1–Sr1 | 3.349 | 2 | 0.058 | 1.67 | 1.67 |
| Sr2–Sr2 | 3.352 | 2 | 0.058 | 1.68 | 1.68 |
| Sr2–Sr2 | 3.357 | 2 | 0.058 | 1.68 | 1.68 |
| Sr1–Sr1 | 3.360 | 2 | 0.057 | 1.68 | 1.68 |
| Sr1–Sr2 | 3.908 | 2 | 0.056 | 1.95 | 1.95 |

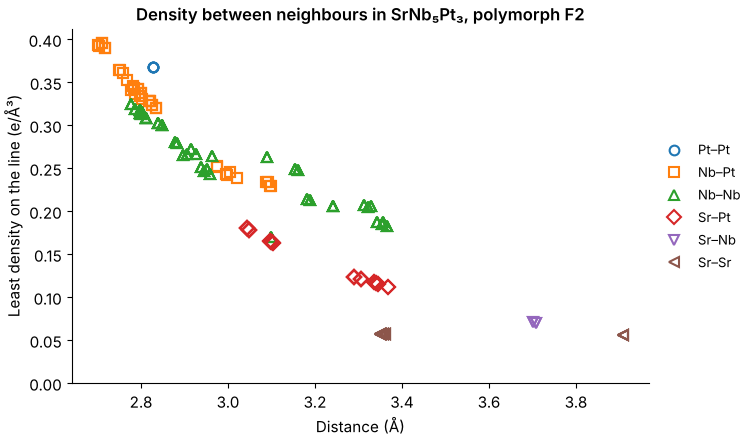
Ordering F2-1 (Pma2). The least electron density on the straight line between each pair of neighbours, against their distance.

This is the density in e/Å³ along the densest contact of each pair of elements, against the share of the way from the first atom to the second.

| Share | Pt–Pt, 2.83 Å | Nb–Pt, 2.71 Å | Nb–Nb, 2.78 Å | Sr–Pt, 3.04 Å | Sr–Nb, 3.70 Å | Sr–Sr, 3.35 Å |
| --- | --- | --- | --- | --- | --- | --- |
| 0.15 | 20.1 | 10.5 | 9.65 | 6.84 | 3.81 | 4.93 |
| 0.20 | 8.23 | 5.4 | 5.08 | 3.1 | 1.87 | 2.47 |
| 0.25 | 3.54 | 3.03 | 2.75 | 1.73 | 0.805 | 1.23 |
| 0.30 | 1.59 | 1.55 | 1.38 | 0.877 | 0.321 | 0.552 |
| 0.35 | 0.828 | 0.813 | 0.718 | 0.437 | 0.14 | 0.241 |
| 0.40 | 0.521 | 0.503 | 0.445 | 0.244 | 0.0833 | 0.115 |
| 0.45 | 0.399 | 0.403 | 0.345 | 0.183 | 0.0711 | 0.0691 |
| 0.50 | 0.368 | 0.408 | 0.325 | 0.193 | 0.075 | 0.0577 |
| 0.55 | 0.399 | 0.491 | 0.359 | 0.257 | 0.087 | 0.0691 |
| 0.60 | 0.519 | 0.688 | 0.473 | 0.388 | 0.11 | 0.115 |
| 0.65 | 0.825 | 1.11 | 0.764 | 0.659 | 0.161 | 0.241 |
| 0.70 | 1.59 | 2.07 | 1.44 | 1.26 | 0.306 | 0.552 |
| 0.75 | 3.53 | 4.33 | 2.83 | 2.76 | 0.772 | 1.23 |
| 0.80 | 8.22 | 9.46 | 5.14 | 6.54 | 2.13 | 2.47 |
| 0.85 | 20.2 | 23.2 | 9.68 | 16 | 5.05 | 4.93 |

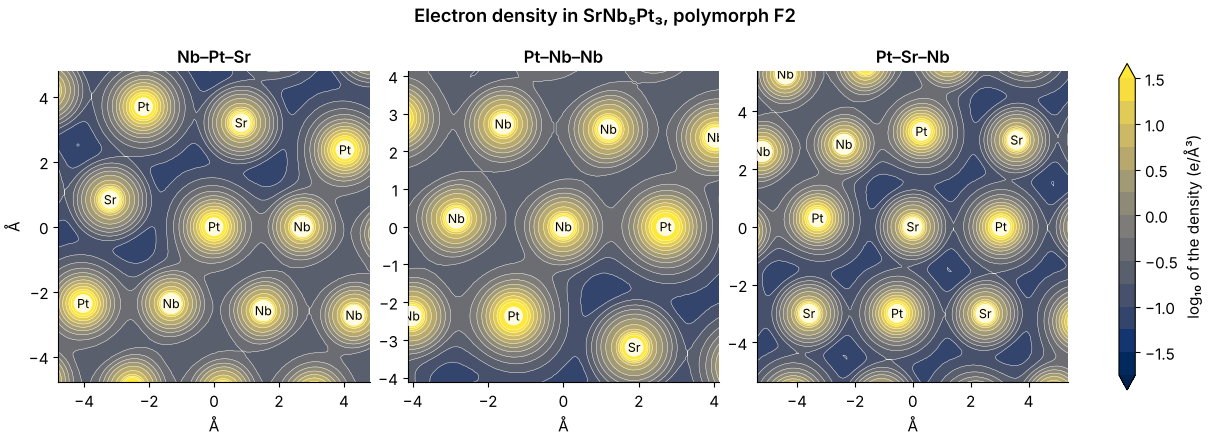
Ordering F2-1 (Pma2). The density of all electrons in planes through Nb–Pt–Sr, Pt–Nb–Nb and Pt–Sr–Nb, with contours a quarter of a decade apart. Atoms within 0.35 Å of a plane are labelled.

The electron localisation function, ELF, is near 1 where electrons pair, 0.5 in a uniform gas, and near 0 between closed shells. It was found from the smooth valence orbitals on a grid of 28×30×180 points, so it is only qualitative near a nucleus, and means nothing inside the cores. These are its values along the same lines.

| Share | Pt–Pt | Nb–Pt | Nb–Nb | Sr–Pt | Sr–Nb | Sr–Sr |
| --- | --- | --- | --- | --- | --- | --- |
| 0.25 | 0.53 | 0.81 | 0.79 | 0.87 | 0.79 | 0.85 |
| 0.30 | 0.38 | 0.65 | 0.58 | 0.77 | 0.42 | 0.70 |
| 0.35 | 0.29 | 0.39 | 0.33 | 0.45 | 0.10 | 0.34 |
| 0.40 | 0.26 | 0.24 | 0.22 | 0.16 | 0.04 | 0.09 |
| 0.45 | 0.29 | 0.24 | 0.21 | 0.09 | 0.06 | 0.03 |
| 0.50 | 0.32 | 0.33 | 0.24 | 0.16 | 0.10 | 0.02 |
| 0.55 | 0.29 | 0.39 | 0.25 | 0.29 | 0.11 | 0.03 |
| 0.60 | 0.26 | 0.40 | 0.27 | 0.36 | 0.09 | 0.09 |
| 0.65 | 0.28 | 0.41 | 0.40 | 0.40 | 0.08 | 0.34 |
| 0.70 | 0.38 | 0.47 | 0.63 | 0.44 | 0.14 | 0.70 |
| 0.75 | 0.53 | 0.57 | 0.80 | 0.53 | 0.42 | 0.85 |

| Pair | Mean ELF where the density is least |
| --- | --- |
| Pt–Pt | 0.32 |
| Nb–Pt | 0.24 |
| Nb–Nb | 0.28 |
| Sr–Pt | 0.10 |
| Sr–Nb | 0.06 |
| Sr–Sr | 0.03 |

Its maxima above 0.6 that lie over 0.45 Å from every nucleus mark bonding pairs, lone pairs, or the closed outer shell of an anion or a cation. One this close to a heavy atom can lie inside its core. In a void with almost no density the function is unreliable. This is the highest beside each site.

| Nearest site | ELF | Fractional position | Distance (Å) | Next nearest | Its distance (Å) |
| --- | --- | --- | --- | --- | --- |
| Sr2 | 0.88 | 0.250 0.767 0.433 | 0.67 | Pt3 | 2.66 |
| Sr1 | 0.88 | 0.250 0.867 0.311 | 0.68 | Pt2 | 2.70 |
| Nb8 | 0.85 | 0.250 0.667 0.767 | 0.57 | Nb7 | 2.41 |
| Nb3 | 0.85 | 0.750 0.667 0.156 | 0.53 | Nb4 | 2.40 |
| Nb10 | 0.85 | 0.250 0.333 0.622 | 0.56 | Nb6 | 2.36 |
| Nb5 | 0.85 | 0.750 0.833 0.950 | 0.53 | Nb2 | 2.38 |
| Nb1 | 0.85 | 0.250 0.667 0.078 | 0.56 | Pt1 | 2.48 |
| Nb9 | 0.85 | 0.750 0.367 0.872 | 0.58 | Pt4 | 2.44 |
| Nb4 | 0.85 | 0.750 0.133 0.200 | 0.55 | Pt2 | 2.31 |
| Nb6 | 0.85 | 0.750 0.133 0.578 | 0.57 | Pt5 | 2.27 |
| Nb7 | 0.85 | 0.714 0.333 0.700 | 0.53 | Pt6 | 2.55 |
| Nb2 | 0.85 | 0.250 0.633 0.000 | 0.59 | Pt1 | 2.39 |

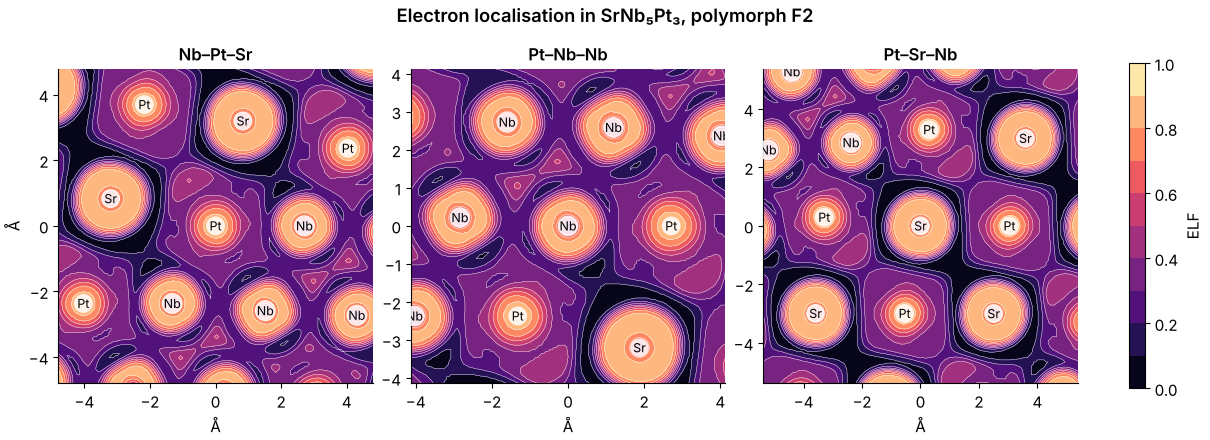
Ordering F2-1 (Pma2). The electron localisation function of the valence electrons in planes through Nb–Pt–Sr, Pt–Nb–Nb and Pt–Sr–Nb. Atoms within 0.35 Å of a plane are labelled, and values inside their cores mean nothing. Any specks or ragged edges where the density is low are numerical noise.

VASP averages an electron's electrostatic energy in the smooth density over a small sphere round each nucleus. Between atoms of one element, a lower energy tends to bind the core electrons more tightly. It isn't a core level, which also feels exchange and correlation, and the true shape of the atom's own shells inside its sphere. So calculated core levels can split by more or less. These are VASP's values in eV, with the atoms in order of atomic number.

```
 average (electrostatic) potential at core
       1 -56.0059       2 -55.9911       3 -56.0059       4 -55.9911       5-105.1061
       6-105.1007       7-104.3654       8-105.3108       9-104.3137      10-105.2667
      11-104.9903      12-105.1968      13-105.0139      14-104.3260      15-105.1061
      16-105.1007      17-104.3654      18-105.3108      19-104.3137      20-105.2667
      21-104.9903      22-105.1968      23-105.0139      24-104.3260      25 -92.2728
      26 -91.8540      27 -90.8200      28 -92.3969      29 -91.8039      30 -92.3915
      31 -92.2728      32 -91.8540      33 -90.8200      34 -92.3969      35 -91.8039
      36 -92.3915
```

| Site | Energy at the core (eV) | Below the element's mean (eV) | Madelung potential of the Bader charges (V) |
| --- | --- | --- | --- |
| Sr1 | -56.006 | +0.01 | -12.31 |
| Sr2 | -55.991 | -0.01 | -12.40 |
| Nb1 | -105.106 | +0.21 | -4.15 |
| Nb2 | -105.101 | +0.20 | -4.02 |
| Nb3 | -104.365 | -0.53 | +4.01 |
| Nb4 | -105.311 | +0.41 | -6.34 |
| Nb5 | -104.314 | -0.59 | +4.53 |
| Nb6 | -105.267 | +0.37 | -6.19 |
| Nb7 | -104.990 | +0.09 | -3.80 |
| Nb8 | -105.197 | +0.30 | -15.45 |
| Nb9 | -105.014 | +0.11 | -3.76 |
| Nb10 | -104.326 | -0.57 | +4.20 |
| Pt1 | -92.273 | +0.35 | +11.53 |
| Pt2 | -91.854 | -0.07 | +9.99 |
| Pt3 | -90.820 | -1.10 | +8.86 |
| Pt4 | -92.397 | +0.47 | +8.57 |
| Pt5 | -91.804 | -0.12 | +9.84 |
| Pt6 | -92.391 | +0.47 | +8.45 |

The Madelung potentials are Ewald sums over point charges at the other nuclei. A higher one binds electrons more tightly, but it leaves out the atom's own charge and the shapes of its neighbours, so it need not follow small shifts. Their energy, E = ½ Σ qV, is -4.23 eV per atom with the Bader charges.

### Ordering F2-4 (Pm)

The cell has 36 atoms, and these vectors in Å, which fix the axes x, y and z and all fractional coordinates: a₁ = (0.0000, -4.6397, 0.0000); a₂ = (-4.8002, 0.0000, 0.0000); a₃ = (0.1013, 0.0000, -29.8724). The density is that of r²SCAN+rVV10 in VASP at 600 eV, on a 7×7×1 mesh of k-points, and is tabulated on a grid of 72×72×432 points.

```
       N       E                     dE             d eps       ncg     rms          rms(c)
DAV:   1     0.664223630268E+04    0.66422E+04   -0.35977E+05  9880   0.214E+03
DAV:   2    -0.757374851879E+03   -0.73996E+04   -0.72433E+04 13280   0.931E+02
DAV:   3    -0.155720409396E+04   -0.79983E+03   -0.77666E+03 15760   0.268E+02
DAV:   4    -0.160901292397E+04   -0.51809E+02   -0.48758E+02 15112   0.600E+01
DAV:   5    -0.161490765701E+04   -0.58947E+01   -0.55889E+01 15856   0.162E+01
DAV:   6    -0.161580756384E+04   -0.89991E+00   -0.85504E+00 15512   0.436E+00    0.595E+02
DAV:   7    -0.123692028479E+04    0.37889E+03   -0.90423E+01 12512   0.283E+01    0.398E+02
DAV:   8    -0.126151685746E+04   -0.24597E+02   -0.11704E+02 13096   0.289E+01    0.306E+02
DAV:   9    -0.122902641229E+04    0.32490E+02   -0.94363E+01 12888   0.256E+01    0.241E+02
DAV:  10    -0.123837261836E+04   -0.93462E+01   -0.12242E+02 12704   0.280E+01    0.659E+01
DAV:  11    -0.123422553758E+04    0.41471E+01   -0.46678E+01 12220   0.159E+01    0.541E+01
DAV:  12    -0.123626867723E+04   -0.20431E+01   -0.14764E+01 13360   0.955E+00    0.862E+01
DAV:  13    -0.123362545995E+04    0.26432E+01   -0.31541E+00 13328   0.426E+00    0.832E+01
DAV:  14    -0.123126661647E+04    0.23588E+01   -0.22787E+00 13712   0.322E+00    0.807E+01
DAV:  15    -0.122771923142E+04    0.35474E+01   -0.52836E+00 13376   0.519E+00    0.675E+01
DAV:  16    -0.122629944415E+04    0.14198E+01   -0.29822E+00 14024   0.407E+00    0.569E+01
DAV:  17    -0.122521462237E+04    0.10848E+01   -0.27234E+00 13960   0.470E+00    0.375E+01
DAV:  18    -0.122510274079E+04    0.11188E+00   -0.17739E+00 14176   0.349E+00    0.322E+01
DAV:  19    -0.122500429759E+04    0.98443E-01   -0.53145E-01 13312   0.176E+00    0.301E+01
DAV:  20    -0.122499529175E+04    0.90058E-02   -0.33205E-01 13688   0.117E+00    0.214E+01
DAV:  21    -0.122499936409E+04   -0.40723E-02   -0.66787E-02 14224   0.572E-01    0.196E+01
DAV:  22    -0.122496016046E+04    0.39204E-01   -0.95412E-02 14864   0.881E-01    0.137E+01
DAV:  23    -0.122495657456E+04    0.35859E-02   -0.82576E-02 14680   0.738E-01    0.594E+00
DAV:  24    -0.122495618257E+04    0.39199E-03   -0.12502E-02 13552   0.356E-01    0.325E+00
DAV:  25    -0.122495631639E+04   -0.13382E-03   -0.50504E-03 14824   0.150E-01    0.374E+00
DAV:  26    -0.122495133077E+04    0.49856E-02   -0.61221E-03 13496   0.188E-01    0.360E+00
DAV:  27    -0.122494935199E+04    0.19788E-02   -0.35207E-02 13384   0.495E-01    0.180E+00
DAV:  28    -0.122494878618E+04    0.56582E-03   -0.41295E-03 14064   0.208E-01    0.153E+00
DAV:  29    -0.122494886183E+04   -0.75657E-04   -0.10145E-03 13928   0.872E-02    0.143E+00
DAV:  30    -0.122494697418E+04    0.18877E-02   -0.49775E-03 14440   0.166E-01    0.107E+00
DAV:  31    -0.122494708426E+04   -0.11008E-03   -0.10420E-03 12320   0.796E-02    0.798E-01
DAV:  32    -0.122494702377E+04    0.60484E-04   -0.25936E-04 11936   0.314E-02    0.716E-01
DAV:  33    -0.122494705971E+04   -0.35936E-04   -0.24176E-05  7264   0.151E-02    0.725E-01
DAV:  34    -0.122494703204E+04    0.27665E-04   -0.99236E-06  5824   0.107E-02    0.726E-01
DAV:  35    -0.122494698498E+04    0.47063E-04   -0.29673E-04 12912   0.424E-02    0.700E-01
DAV:  36    -0.122494704370E+04   -0.58725E-04   -0.18236E-04 13416   0.351E-02    0.450E-01
DAV:  37    -0.122494705738E+04   -0.13673E-04   -0.39794E-05  7992   0.167E-02    0.376E-01
DAV:  38    -0.122494701802E+04    0.39359E-04   -0.55561E-05  8440   0.178E-02    0.277E-01
DAV:  39    -0.122494700395E+04    0.14072E-04   -0.81654E-05  9896   0.220E-02    0.212E-01
DAV:  40    -0.122494699212E+04    0.11822E-04   -0.28402E-05  6656   0.150E-02    0.133E-01
DAV:  41    -0.122494698252E+04    0.95981E-05   -0.12779E-05  5384   0.121E-02
   1 F= -.12249470E+04 E0= -.12248910E+04  d E =-.112032E+00
```

This is critic2's table, with the atoms in order of atomic number. Volumes are in bohr³, each of 0.14818 Å³. The last column has the valence electrons in each basin, and the columns cp, ncp and mult, which label the sites, aren't used. Nor are Pop and Lap, the sums of the whole density and its Laplacian, which the cusps spoil.

```
* Integrated atomic properties
# Integrable properties 1 to 4
# Id   cp   ncp   Name  Z   mult     Volume            Pop             Lap          electrons
  1    1    1      Sr   38  --   1.17019131E+02  3.70961900E+01 -2.16384929E-01  8.70987450E+00
  2    2    2      Sr   38  --   1.15847937E+02  3.63638833E+01 -1.76231890E-03  8.70428949E+00
  3    3    3      Sr   38  --   1.16982308E+02  3.77103487E+01 -6.83984555E-01  8.71011417E+00
  4    4    4      Sr   38  --   1.15785189E+02  3.55467046E+01  3.00156305E-02  8.70478973E+00
  5    5    5      Nb   41  --   1.12560503E+02  4.16982710E+01 -1.86754330E+00  1.26157419E+01
  6    6    6      Nb   41  --   1.12963988E+02  5.82859258E+01  2.07210116E+00  1.26462288E+01
  7    7    7      Nb   41  --   1.17300988E+02  5.40495990E+01  2.87875799E-01  1.29045136E+01
  8    8    8      Nb   41  --   1.04920597E+02  3.99871691E+01  7.97317523E-01  1.22089480E+01
  9    9    9      Nb   41  --   1.19186442E+02  4.07745714E+01 -6.29453063E+00  1.29518296E+01
  10   10   10     Nb   41  --   9.06432535E+01  3.81859150E+01 -2.50281138E-01  1.16890148E+01
  11   11   11     Nb   41  --   8.73899101E+01  3.88867876E+01 -3.62637631E+01  1.18624930E+01
  12   12   12     Nb   41  --   9.44482353E+01  3.92144942E+01 -1.41918640E-02  1.19469920E+01
  13   13   13     Nb   41  --   1.12598862E+02  3.89940702E+01 -9.18865440E-01  1.26127714E+01
  14   14   14     Nb   41  --   1.16851856E+02  7.65450576E+01 -6.22090243E+00  1.28177993E+01
  15   15   15     Nb   41  --   1.11900537E+02  5.54499864E+01 -1.43416780E+00  1.25746654E+01
  16   16   16     Nb   41  --   1.12314441E+02  4.96338829E+01 -1.75489359E-01  1.26031092E+01
  17   17   17     Nb   41  --   1.15980787E+02  4.15884966E+01  3.33795549E+00  1.28722429E+01
  18   18   18     Nb   41  --   1.04763721E+02  4.03965244E+01  2.50854526E+00  1.22093846E+01
  19   19   19     Nb   41  --   1.15339644E+02  5.39069712E+01  1.53363276E+00  1.28575775E+01
  20   20   20     Nb   41  --   1.16192641E+02  3.93649241E+01  3.52131758E+00  1.28639368E+01
  21   21   21     Nb   41  --   9.06800175E+01  3.89842170E+01  4.24409476E-02  1.16911348E+01
  22   22   22     Nb   41  --   8.73790651E+01  3.82972899E+01 -5.04509961E+01  1.18531814E+01
  23   23   23     Nb   41  --   9.40134300E+01  4.96501682E+01  1.52921764E-01  1.19295421E+01
  24   24   24     Nb   41  --   1.11761477E+02  4.15280499E+01 -1.92164479E+00  1.25740777E+01
  25   25   25     Pt   78  --   1.58705331E+02  9.51407035E+01  4.36536060E+00  1.98411411E+01
  26   26   26     Pt   78  --   1.76996897E+02  7.65935509E+01 -1.64380983E+00  1.94915073E+01
  27   27   27     Pt   78  --   1.89922772E+02  7.81124393E+01 -7.91184907E-01  1.93446673E+01
  28   28   28     Pt   78  --   1.50098797E+02  8.34937771E+01  8.48898860E+00  1.96572514E+01
  29   29   29     Pt   78  --   1.68724655E+02  1.11975998E+02 -2.60912620E+01  1.93310085E+01
  30   30   30     Pt   78  --   1.27076088E+02  4.50678559E+02  9.51190259E+01  1.91989889E+01
  31   31   31     Pt   78  --   1.29487133E+02  7.82994128E+01  3.02716273E+01  1.92747165E+01
  32   32   32     Pt   78  --   1.76684066E+02  7.56426103E+01 -5.24391108E-01  1.95065641E+01
  33   33   33     Pt   78  --   1.90449224E+02  7.46909879E+01 -8.22937591E-01  1.93514801E+01
  34   34   34     Pt   78  --   1.68502052E+02  7.83350369E+01 -1.15366553E+00  1.93338707E+01
  35   35   35     Pt   78  --   1.26488582E+02  7.60924293E+01 -1.20484172E+01  1.91977024E+01
  36   36   36     Pt   78  --   1.31786507E+02  8.91573710E+01 -2.73895036E+00  1.93568513E+01
------------------------------------------------------------------------------------------------
  Sum                            4.48974706E+03  2.43035237E+03 -3.67137432E-10  5.16000003E+02
```

critic2 took 11.4 s, reading the grids included, with 16 threads (AMD EPYC).

The basins hold 516.000 of the cell's 516 valence electrons, and fill 665.31 of its 665.31 Å³. An atom's charge is the valence count that the calculation gives it, less the electrons N in its basin. Its radius is that of a sphere of the basin's volume.

| Site | Atoms | Fractional position | Valence | N | Charge (e) | Volume (Å³) | Radius (Å) |
| --- | --- | --- | --- | --- | --- | --- | --- |
| Sr1 | 1 | 0.500 0.490 0.329 | 10 | 8.710 | +1.290 | 17.34 | 1.61 |
| Sr2 | 1 | 0.500 0.487 0.462 | 10 | 8.704 | +1.296 | 17.17 | 1.60 |
| Sr3 | 1 | 0.000 0.996 0.329 | 10 | 8.710 | +1.290 | 17.33 | 1.61 |
| Sr4 | 1 | 0.000 0.005 0.461 | 10 | 8.705 | +1.295 | 17.16 | 1.60 |
| Nb1 | 1 | 0.500 0.487 0.097 | 13 | 12.616 | +0.384 | 16.68 | 1.59 |
| Nb2 | 1 | 0.500 0.484 0.989 | 13 | 12.646 | +0.354 | 16.74 | 1.59 |
| Nb3 | 1 | 0.500 0.988 0.150 | 13 | 12.905 | +0.095 | 17.38 | 1.61 |
| Nb4 | 1 | 0.500 0.489 0.204 | 13 | 12.209 | +0.791 | 15.55 | 1.55 |
| Nb5 | 1 | 0.500 0.983 0.934 | 13 | 12.952 | +0.048 | 17.66 | 1.62 |
| Nb6 | 1 | 0.500 0.449 0.584 | 13 | 11.689 | +1.311 | 13.43 | 1.47 |
| Nb7 | 1 | 0.500 0.432 0.680 | 13 | 11.863 | +1.137 | 12.95 | 1.46 |
| Nb8 | 1 | 0.500 0.463 0.775 | 13 | 11.947 | +1.053 | 14.00 | 1.49 |
| Nb9 | 1 | 0.500 0.479 0.881 | 13 | 12.613 | +0.387 | 16.69 | 1.59 |
| Nb10 | 1 | 0.000 0.485 0.042 | 13 | 12.818 | +0.182 | 17.32 | 1.60 |
| Nb11 | 1 | 0.000 0.987 0.097 | 13 | 12.575 | +0.425 | 16.58 | 1.58 |
| Nb12 | 1 | 0.000 0.983 0.988 | 13 | 12.603 | +0.397 | 16.64 | 1.58 |
| Nb13 | 1 | 0.000 0.488 0.147 | 13 | 12.872 | +0.128 | 17.19 | 1.60 |
| Nb14 | 1 | 0.000 0.989 0.204 | 13 | 12.209 | +0.791 | 15.52 | 1.55 |
| Nb15 | 1 | 0.000 0.498 0.829 | 13 | 12.858 | +0.142 | 17.09 | 1.60 |
| Nb16 | 1 | 0.000 0.483 0.936 | 13 | 12.864 | +0.136 | 17.22 | 1.60 |
| Nb17 | 1 | 0.000 0.051 0.584 | 13 | 11.691 | +1.309 | 13.44 | 1.47 |
| Nb18 | 1 | 0.000 0.074 0.679 | 13 | 11.853 | +1.147 | 12.95 | 1.46 |
| Nb19 | 1 | 0.000 0.040 0.775 | 13 | 11.930 | +1.070 | 13.93 | 1.49 |
| Nb20 | 1 | 0.000 0.984 0.881 | 13 | 12.574 | +0.426 | 16.56 | 1.58 |
| Pt1 | 1 | 0.500 0.986 0.042 | 18 | 19.841 | -1.841 | 23.52 | 1.78 |
| Pt2 | 1 | 0.500 0.990 0.251 | 18 | 19.491 | -1.491 | 26.23 | 1.84 |
| Pt3 | 1 | 0.500 0.985 0.395 | 18 | 19.345 | -1.345 | 28.14 | 1.89 |
| Pt4 | 1 | 0.500 0.969 0.828 | 18 | 19.657 | -1.657 | 22.24 | 1.74 |
| Pt5 | 1 | 0.500 0.946 0.537 | 18 | 19.331 | -1.331 | 25.00 | 1.81 |
| Pt6 | 1 | 0.500 0.930 0.634 | 18 | 19.199 | -1.199 | 18.83 | 1.65 |
| Pt7 | 1 | 0.500 0.939 0.729 | 18 | 19.275 | -1.275 | 19.19 | 1.66 |
| Pt8 | 1 | 0.000 0.491 0.249 | 18 | 19.507 | -1.507 | 26.18 | 1.84 |
| Pt9 | 1 | 0.000 0.504 0.395 | 18 | 19.352 | -1.352 | 28.22 | 1.89 |
| Pt10 | 1 | 0.000 0.550 0.537 | 18 | 19.334 | -1.334 | 24.97 | 1.81 |
| Pt11 | 1 | 0.000 0.574 0.633 | 18 | 19.198 | -1.198 | 18.74 | 1.65 |
| Pt12 | 1 | 0.000 0.572 0.727 | 18 | 19.357 | -1.357 | 19.53 | 1.67 |

For an error bar the charges were found again in r²SCAN with lighter settings: 500 eV, a 5×5×1 mesh, a grid of 60×60×360 points and no rVV10.

```
* Integrated atomic properties
# Integrable properties 1 to 4
# Id   cp   ncp   Name  Z   mult     Volume            Pop             Lap          electrons
  1    1    1      Sr   38  --   1.16941201E+02  3.49985129E+01 -1.57538282E-01  8.70796545E+00
  2    2    2      Sr   38  --   1.15788215E+02  4.08658835E+01  1.08081741E-01  8.70195994E+00
  3    3    3      Sr   38  --   1.16917518E+02  3.51500351E+01  2.73026876E-02  8.70855307E+00
  4    4    4      Sr   38  --   1.15729629E+02  3.78624635E+01  1.57070612E-02  8.70249464E+00
  5    5    5      Nb   41  --   1.12752826E+02  4.06283307E+01 -1.78814190E+00  1.26211808E+01
  6    6    6      Nb   41  --   1.13060923E+02  6.31845388E+01  3.89700785E+00  1.26476629E+01
  7    7    7      Nb   41  --   1.17252123E+02  4.37895083E+01 -2.10968447E+00  1.29025931E+01
  8    8    8      Nb   41  --   1.04973514E+02  3.84809481E+01 -1.30247246E-03  1.22070727E+01
  9    9    9      Nb   41  --   1.19101009E+02  3.96507537E+01 -2.61262243E+00  1.29489014E+01
  10   10   10     Nb   41  --   9.08010722E+01  3.96419715E+01  4.85657663E-01  1.16919626E+01
  11   11   11     Nb   41  --   8.75088447E+01  3.93634284E+01  1.79676135E+00  1.18656013E+01
  12   12   12     Nb   41  --   9.46660263E+01  4.65655604E+01  5.48584580E-01  1.19532230E+01
  13   13   13     Nb   41  --   1.12847687E+02  4.11539307E+01 -3.33373854E+00  1.26214761E+01
  14   14   14     Nb   41  --   1.17149590E+02  9.47030747E+01  1.11670793E+00  1.28283649E+01
  15   15   15     Nb   41  --   1.12026498E+02  4.60941819E+01 -1.11891236E+00  1.25774330E+01
  16   16   16     Nb   41  --   1.12372973E+02  5.45511936E+01  1.67124435E+00  1.26026420E+01
  17   17   17     Nb   41  --   1.16151111E+02  4.38614837E+01 -1.87107295E+00  1.28769941E+01
  18   18   18     Nb   41  --   1.04778770E+02  3.84183187E+01  3.76301582E-01  1.22056096E+01
  19   19   19     Nb   41  --   1.15402360E+02  4.00850723E+01 -7.05232358E+00  1.28597169E+01
  20   20   20     Nb   41  --   1.16282812E+02  1.17554835E+02  8.62136899E+00  1.28657844E+01
  21   21   21     Nb   41  --   9.08482276E+01  5.65369358E+01  7.72558734E-01  1.16946374E+01
  22   22   22     Nb   41  --   8.74883341E+01  3.80323291E+01  8.90947841E-01  1.18562495E+01
  23   23   23     Nb   41  --   9.42413589E+01  3.91934171E+01  7.45069359E-01  1.19361643E+01
  24   24   24     Nb   41  --   1.11972891E+02  4.21038047E+01 -1.80161486E+00  1.25807366E+01
  25   25   25     Pt   78  --   1.58067594E+02  9.74958918E+01  1.23696555E+00  1.98272633E+01
  26   26   26     Pt   78  --   1.76934910E+02  7.27345067E+01  1.15220884E+00  1.94945241E+01
  27   27   27     Pt   78  --   1.89907283E+02  1.07615473E+02  1.10580298E+00  1.93451545E+01
  28   28   28     Pt   78  --   1.49363069E+02  9.41496375E+01  4.95621291E+00  1.96337872E+01
  29   29   29     Pt   78  --   1.68671511E+02  7.63732113E+01 -1.80892480E+00  1.93307743E+01
  30   30   30     Pt   78  --   1.26943272E+02  8.00379522E+01  1.88253630E+00  1.91957473E+01
  31   31   31     Pt   78  --   1.29344019E+02  7.44561755E+01 -5.01866504E+00  1.92705491E+01
  32   32   32     Pt   78  --   1.76622264E+02  7.39601928E+01 -5.05840455E-01  1.95063622E+01
  33   33   33     Pt   78  --   1.90476272E+02  8.86939023E+01 -6.25515306E-02  1.93520135E+01
  34   34   34     Pt   78  --   1.68462378E+02  7.63054077E+01 -9.11917301E-01  1.93344576E+01
  35   35   35     Pt   78  --   1.26382822E+02  7.86943488E+01 -4.25190897E-01  1.91958775E+01
  36   36   36     Pt   78  --   1.31516158E+02  7.64968933E+01 -8.26986418E-01  1.93485049E+01
------------------------------------------------------------------------------------------------
  Sum                            4.48974706E+03  2.14948410E+03 -9.27324884E-12  5.15999995E+02
```

critic2 took 3.9 s, reading the grids included, with 16 threads (AMD EPYC).

The error bar is the size of the change in each element's mean. It covers the settings, but neither the functional nor the choice of how to divide space.

| Element | First run (e) | Lighter settings (e) | ± |
| --- | --- | --- | --- |
| Sr | +1.293 | +1.295 | 0.002 |
| Nb | +0.586 | +0.583 | 0.003 |
| Pt | -1.407 | -1.403 | 0.004 |

Hirshfeld's rule divides space otherwise. It shares the density at each point among the atoms in proportion to their free, neutral densities, and usually gives smaller charges. Here it was applied to the smooth valence density of the first run.

```
* Integrated atomic properties
# Integrable properties 1 to 4
# Id   cp   ncp   Name  Z   mult     Volume            Pop             Lap          electrons
  1    1    1      Sr   38  --   1.69843861E+02  3.83370382E+01  2.33659189E+00  9.93477017E+00
  2    2    2      Sr   38  --   1.67594524E+02  3.76102410E+01  2.37811765E+00  9.93421462E+00
  3    3    3      Sr   38  --   1.69768997E+02  3.89512028E+01  2.33803215E+00  9.93500006E+00
  4    4    4      Sr   38  --   1.67503484E+02  3.67929157E+01  2.37851152E+00  9.93456045E+00
  5    5    5      Nb   41  --   1.21473027E+02  4.20555061E+01  4.91025688E-01  1.29686156E+01
  6    6    6      Nb   41  --   1.21046696E+02  5.86132093E+01  4.85521879E-01  1.29690811E+01
  7    7    7      Nb   41  --   1.20832437E+02  5.41953593E+01  2.87591682E-01  1.30473448E+01
  8    8    8      Nb   41  --   1.22150151E+02  4.06503081E+01  1.21979609E+00  1.28599124E+01
  9    9    9      Nb   41  --   1.21158839E+02  4.08578946E+01  2.01062259E-01  1.30329221E+01
  10   10   10     Nb   41  --   1.17641298E+02  3.93375885E+01  2.12970057E+00  1.28192091E+01
  11   11   11     Nb   41  --   1.09381267E+02  3.99619910E+01  2.04187444E+00  1.29161510E+01
  12   12   12     Nb   41  --   1.15348279E+02  4.01651792E+01  1.58423767E+00  1.28819802E+01
  13   13   13     Nb   41  --   1.20936445E+02  3.93456308E+01  5.15510325E-01  1.29596894E+01
  14   14   14     Nb   41  --   1.22171292E+02  7.67516347E+01  3.76965471E-01  1.30211274E+01
  15   15   15     Nb   41  --   1.21499530E+02  5.58403303E+01  5.35999849E-01  1.29601023E+01
  16   16   16     Nb   41  --   1.21081950E+02  4.99959075E+01  5.30995092E-01  1.29600871E+01
  17   17   17     Nb   41  --   1.20425740E+02  4.17605107E+01  2.45713428E-01  1.30422404E+01
  18   18   18     Nb   41  --   1.22069323E+02  4.10612230E+01  1.21604440E+00  1.28620171E+01
  19   19   19     Nb   41  --   1.20458246E+02  5.41172329E+01  5.27320003E-01  1.30627064E+01
  20   20   20     Nb   41  --   1.20746797E+02  3.95311917E+01  1.10791320E-01  1.30297680E+01
  21   21   21     Nb   41  --   1.17691373E+02  4.01347763E+01  2.13186682E+00  1.28202153E+01
  22   22   22     Nb   41  --   1.09470325E+02  3.93774919E+01  2.04584671E+00  1.29117770E+01
  23   23   23     Nb   41  --   1.15267455E+02  5.06182471E+01  1.61925535E+00  1.28813330E+01
  24   24   24     Nb   41  --   1.20870538E+02  4.19142322E+01  5.63196704E-01  1.29550353E+01
  25   25   25     Pt   78  --   1.13885648E+02  9.33406313E+01 -2.69618696E+00  1.80655031E+01
  26   26   26     Pt   78  --   1.28870875E+02  7.51986138E+01 -2.45560541E+00  1.81168775E+01
  27   27   27     Pt   78  --   1.40479801E+02  7.68622511E+01 -2.57181547E+00  1.81132259E+01
  28   28   28     Pt   78  --   1.11892512E+02  8.18986266E+01 -2.55532591E+00  1.80859277E+01
  29   29   29     Pt   78  --   1.26065560E+02  1.10754158E+02 -2.22950943E+00  1.81276771E+01
  30   30   30     Pt   78  --   1.04238668E+02  4.49567881E+02 -2.08686941E+00  1.81097146E+01
  31   31   31     Pt   78  --   1.04604135E+02  7.71090179E+01 -2.14861678E+00  1.81063208E+01
  32   32   32     Pt   78  --   1.28199317E+02  7.42222123E+01 -2.46285188E+00  1.81068505E+01
  33   33   33     Pt   78  --   1.40546289E+02  7.34345202E+01 -2.57297342E+00  1.81137572E+01
  34   34   34     Pt   78  --   1.25787557E+02  7.71101137E+01 -2.22840639E+00  1.81274993E+01
  35   35   35     Pt   78  --   1.03868906E+02  7.49849866E+01 -2.05552853E+00  1.81116507E+01
  36   36   36     Pt   78  --   1.04875924E+02  8.78925184E+01 -2.22787968E+00  1.81151378E+01
------------------------------------------------------------------------------------------------
  Sum                            4.48974706E+03  2.43035237E+03 -2.89388093E-07  5.16000003E+02
```

critic2 took 22.3 s, reading the grids included, with 16 threads (AMD EPYC).

| Element | Valence | Mean N | Hirshfeld charge (e) | Bader charge (e) |
| --- | --- | --- | --- | --- |
| Sr | 10 | 9.935 | +0.065 | +1.293 |
| Nb | 13 | 12.948 | +0.052 | +0.586 |
| Pt | 18 | 18.108 | -0.108 | -1.407 |

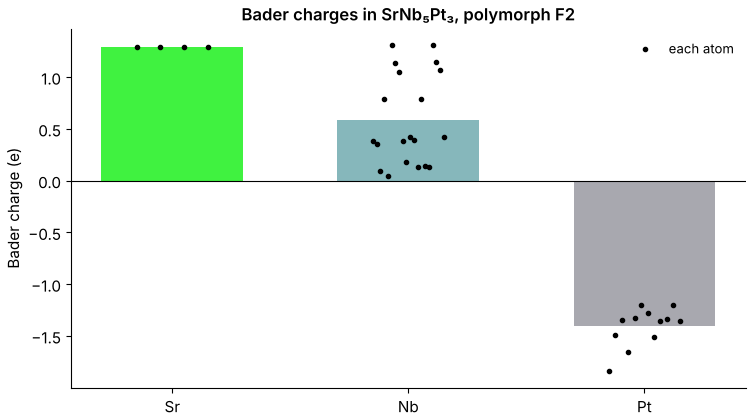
Ordering F2-4 (Pm). The Bader charge of each atom (dots) and each element's mean (bars).

Neighbours are pairs with no third atom in the sphere that they span, and within 1.2 times either atom's nearest distance, with each distance scaled by the two covalent radii. A contact with under a fifth of the density of the densest one between the same elements is left out, as is one whose line dips twice. Along each pair's straight line the density of all electrons was interpolated, and its least value found. That lies close to the bond critical point of an unbent bond. It is low where closed shells touch, and higher where electrons are shared. Its place divides the distance into two radii.

| Pair | Distance (Å) | In the cell | Least density (e/Å³) | First radius (Å) | Second radius (Å) |
| --- | --- | --- | --- | --- | --- |
| Pt11–Pt12 | 2.797 | 1 | 0.386 | 1.40 | 1.40 |
| Pt6–Pt7 | 2.825 | 1 | 0.375 | 1.41 | 1.41 |
| Pt10–Pt11 | 2.870 | 1 | 0.336 | 1.41 | 1.46 |
| Pt11–Pt6 | 2.883 | 2 | 0.334 | 1.44 | 1.44 |
| Pt5–Pt6 | 2.900 | 1 | 0.321 | 1.42 | 1.48 |
| Pt4–Pt7 | 2.977 | 1 | 0.300 | 1.49 | 1.49 |
| Nb19–Pt12 | 2.660 | 1 | 0.431 | 1.28 | 1.38 |
| Nb8–Pt7 | 2.674 | 1 | 0.399 | 1.26 | 1.42 |
| Nb4–Pt8 | 2.679 | 2 | 0.420 | 1.26 | 1.42 |
| Nb14–Pt2 | 2.714 | 2 | 0.391 | 1.28 | 1.44 |
| Nb17–Pt11 | 2.733 | 1 | 0.368 | 1.28 | 1.45 |
| Nb6–Pt6 | 2.744 | 1 | 0.360 | 1.29 | 1.45 |
| Nb19–Pt7 | 2.745 | 2 | 0.370 | 1.29 | 1.45 |
| Nb14–Pt8 | 2.746 | 1 | 0.369 | 1.29 | 1.46 |
| Nb17–Pt5 | 2.751 | 2 | 0.359 | 1.29 | 1.46 |
| Nb6–Pt10 | 2.753 | 2 | 0.358 | 1.27 | 1.49 |
| Nb7–Pt6 | 2.754 | 1 | 0.346 | 1.27 | 1.49 |
| Nb14–Pt8 | 2.755 | 1 | 0.363 | 1.29 | 1.46 |
| Nb7–Pt6 | 2.761 | 1 | 0.350 | 1.30 | 1.46 |
| Nb18–Pt11 | 2.761 | 1 | 0.343 | 1.27 | 1.49 |
| Nb18–Pt11 | 2.766 | 1 | 0.346 | 1.30 | 1.47 |
| Nb18–Pt6 | 2.769 | 2 | 0.353 | 1.27 | 1.50 |
| Nb17–Pt10 | 2.771 | 1 | 0.346 | 1.30 | 1.47 |
| Nb17–Pt10 | 2.772 | 1 | 0.341 | 1.28 | 1.50 |
| Nb6–Pt5 | 2.774 | 1 | 0.340 | 1.28 | 1.50 |
| Nb8–Pt12 | 2.777 | 2 | 0.359 | 1.31 | 1.47 |
| Nb4–Pt2 | 2.780 | 1 | 0.345 | 1.31 | 1.47 |
| Nb4–Pt2 | 2.781 | 1 | 0.344 | 1.31 | 1.47 |
| Nb18–Pt12 | 2.782 | 1 | 0.339 | 1.31 | 1.47 |
| Nb7–Pt11 | 2.785 | 2 | 0.342 | 1.28 | 1.50 |
| Nb7–Pt7 | 2.788 | 1 | 0.331 | 1.31 | 1.48 |
| Nb6–Pt5 | 2.789 | 1 | 0.334 | 1.28 | 1.51 |
| Nb7–Pt12 | 2.799 | 2 | 0.338 | 1.29 | 1.51 |
| Nb18–Pt12 | 2.803 | 1 | 0.323 | 1.29 | 1.51 |
| Nb6–Pt11 | 2.809 | 2 | 0.336 | 1.29 | 1.52 |
| Nb20–Pt4 | 2.810 | 2 | 0.325 | 1.32 | 1.49 |
| Nb12–Pt1 | 2.820 | 2 | 0.322 | 1.33 | 1.49 |
| Nb17–Pt6 | 2.827 | 2 | 0.325 | 1.30 | 1.53 |
| Nb18–Pt7 | 2.827 | 2 | 0.317 | 1.30 | 1.53 |
| Nb19–Pt4 | 2.832 | 2 | 0.305 | 1.30 | 1.53 |
| Nb9–Pt4 | 2.834 | 1 | 0.312 | 1.33 | 1.50 |
| Nb7–Pt7 | 2.838 | 1 | 0.301 | 1.31 | 1.53 |
| Nb11–Pt1 | 2.839 | 2 | 0.312 | 1.33 | 1.50 |
| Nb8–Pt4 | 2.863 | 1 | 0.287 | 1.32 | 1.55 |
| Nb8–Pt7 | 2.865 | 1 | 0.309 | 1.32 | 1.55 |
| Nb2–Pt1 | 2.883 | 1 | 0.288 | 1.36 | 1.53 |
| Nb2–Pt1 | 2.887 | 1 | 0.287 | 1.36 | 1.53 |
| Nb1–Pt1 | 2.899 | 2 | 0.281 | 1.36 | 1.54 |
| Nb8–Pt4 | 2.900 | 1 | 0.277 | 1.33 | 1.57 |
| Nb9–Pt4 | 2.908 | 1 | 0.270 | 1.34 | 1.57 |
| Nb6–Pt6 | 2.909 | 1 | 0.282 | 1.34 | 1.57 |
| Nb17–Pt11 | 2.910 | 1 | 0.283 | 1.34 | 1.57 |
| Nb19–Pt12 | 2.939 | 1 | 0.278 | 1.38 | 1.56 |
| Nb3–Pt2 | 3.024 | 1 | 0.237 | 1.36 | 1.66 |
| Nb13–Pt8 | 3.040 | 1 | 0.236 | 1.40 | 1.64 |
| Nb15–Pt12 | 3.059 | 1 | 0.240 | 1.38 | 1.68 |
| Nb5–Pt4 | 3.172 | 1 | 0.213 | 1.40 | 1.78 |
| Nb5–Pt1 | 3.214 | 1 | 0.208 | 1.45 | 1.77 |
| Nb3–Pt1 | 3.228 | 1 | 0.205 | 1.45 | 1.78 |
| Nb15–Pt4 | 3.240 | 2 | 0.202 | 1.46 | 1.78 |
| Nb10–Pt1 | 3.335 | 2 | 0.189 | 1.47 | 1.87 |
| Nb10–Pt1 | 3.341 | 2 | 0.189 | 1.47 | 1.87 |
| Nb15–Nb19 | 2.714 | 1 | 0.380 | 1.38 | 1.33 |
| Nb1–Nb13 | 2.774 | 2 | 0.334 | 1.39 | 1.39 |
| Nb16–Nb2 | 2.796 | 2 | 0.321 | 1.40 | 1.40 |
| Nb15–Nb9 | 2.799 | 2 | 0.330 | 1.43 | 1.37 |
| Nb15–Nb20 | 2.810 | 1 | 0.322 | 1.43 | 1.38 |
| Nb10–Nb2 | 2.811 | 2 | 0.325 | 1.41 | 1.41 |
| Nb20–Nb5 | 2.811 | 2 | 0.305 | 1.38 | 1.43 |
| Nb11–Nb3 | 2.814 | 2 | 0.308 | 1.38 | 1.44 |
| Nb12–Nb5 | 2.824 | 2 | 0.300 | 1.38 | 1.44 |
| Nb15–Nb8 | 2.826 | 2 | 0.310 | 1.44 | 1.38 |
| Nb14–Nb3 | 2.827 | 2 | 0.307 | 1.39 | 1.44 |
| Nb11–Nb13 | 2.836 | 1 | 0.301 | 1.42 | 1.42 |
| Nb11–Nb13 | 2.837 | 1 | 0.300 | 1.42 | 1.42 |
| Nb1–Nb10 | 2.841 | 2 | 0.309 | 1.42 | 1.42 |
| Nb16–Nb9 | 2.846 | 2 | 0.293 | 1.42 | 1.42 |
| Nb6–Nb7 | 2.851 | 1 | 0.330 | 1.40 | 1.45 |
| Nb7–Nb8 | 2.851 | 1 | 0.308 | 1.45 | 1.40 |
| Nb17–Nb18 | 2.854 | 1 | 0.330 | 1.40 | 1.46 |
| Nb12–Nb16 | 2.860 | 1 | 0.289 | 1.43 | 1.43 |
| Nb12–Nb16 | 2.863 | 1 | 0.286 | 1.43 | 1.43 |
| Nb5–Nb9 | 2.870 | 1 | 0.281 | 1.46 | 1.41 |
| Nb18–Nb19 | 2.871 | 1 | 0.298 | 1.46 | 1.41 |
| Nb10–Nb12 | 2.877 | 1 | 0.287 | 1.44 | 1.44 |
| Nb13–Nb4 | 2.877 | 2 | 0.282 | 1.44 | 1.44 |
| Nb10–Nb12 | 2.880 | 1 | 0.286 | 1.44 | 1.44 |
| Nb1–Nb3 | 2.885 | 1 | 0.272 | 1.41 | 1.47 |
| Nb1–Nb3 | 2.887 | 1 | 0.272 | 1.41 | 1.47 |
| Nb18–Nb7 | 2.887 | 2 | 0.294 | 1.44 | 1.44 |
| Nb2–Nb5 | 2.890 | 1 | 0.269 | 1.42 | 1.47 |
| Nb2–Nb5 | 2.894 | 1 | 0.267 | 1.42 | 1.48 |
| Nb3–Nb4 | 2.896 | 2 | 0.276 | 1.45 | 1.45 |
| Nb5–Nb9 | 2.896 | 1 | 0.266 | 1.48 | 1.42 |
| Nb16–Nb20 | 2.898 | 1 | 0.268 | 1.45 | 1.45 |
| Nb10–Nb11 | 2.910 | 1 | 0.273 | 1.46 | 1.46 |
| Nb10–Nb11 | 2.915 | 1 | 0.271 | 1.46 | 1.46 |
| Nb16–Nb20 | 2.917 | 1 | 0.265 | 1.46 | 1.46 |
| Nb15–Nb20 | 2.929 | 1 | 0.267 | 1.46 | 1.46 |
| Nb13–Nb14 | 2.937 | 1 | 0.257 | 1.47 | 1.47 |
| Nb13–Nb14 | 2.942 | 1 | 0.256 | 1.47 | 1.47 |
| Nb17–Nb6 | 3.007 | 2 | 0.246 | 1.50 | 1.50 |
| Nb15–Nb19 | 3.058 | 1 | 0.208 | 1.56 | 1.50 |
| Nb19–Nb8 | 3.084 | 2 | 0.225 | 1.54 | 1.54 |
| Nb10–Nb16 | 3.148 | 1 | 0.232 | 1.57 | 1.57 |
| Nb10–Nb13 | 3.162 | 1 | 0.233 | 1.58 | 1.58 |
| Nb8–Nb9 | 3.170 | 1 | 0.212 | 1.62 | 1.55 |
| Nb19–Nb20 | 3.183 | 1 | 0.206 | 1.62 | 1.56 |
| Nb12–Nb20 | 3.199 | 1 | 0.234 | 1.60 | 1.60 |
| Nb11–Nb14 | 3.208 | 1 | 0.237 | 1.57 | 1.64 |
| Nb2–Nb9 | 3.210 | 1 | 0.230 | 1.60 | 1.60 |
| Nb15–Nb16 | 3.214 | 1 | 0.221 | 1.57 | 1.64 |
| Nb1–Nb4 | 3.222 | 1 | 0.232 | 1.58 | 1.64 |
| Nb1–Nb2 | 3.227 | 1 | 0.187 | 1.61 | 1.61 |
| Nb11–Nb12 | 3.240 | 1 | 0.179 | 1.62 | 1.62 |
| Nb20–Nb9 | 3.321 | 2 | 0.199 | 1.66 | 1.66 |
| Nb12–Nb2 | 3.335 | 2 | 0.199 | 1.67 | 1.67 |
| Nb14–Nb4 | 3.336 | 2 | 0.188 | 1.67 | 1.67 |
| Nb16–Nb5 | 3.336 | 2 | 0.209 | 1.67 | 1.67 |
| Nb1–Nb11 | 3.337 | 2 | 0.200 | 1.67 | 1.67 |
| Nb1–Nb11 | 3.339 | 2 | 0.200 | 1.67 | 1.67 |
| Nb13–Nb3 | 3.339 | 4 | 0.207 | 1.67 | 1.67 |
| Nb14–Nb4 | 3.340 | 2 | 0.188 | 1.67 | 1.67 |
| Nb12–Nb2 | 3.341 | 2 | 0.199 | 1.67 | 1.67 |
| Nb16–Nb5 | 3.341 | 2 | 0.207 | 1.67 | 1.67 |
| Nb20–Nb9 | 3.355 | 2 | 0.199 | 1.68 | 1.68 |
| Sr1–Pt9 | 3.039 | 2 | 0.182 | 1.43 | 1.61 |
| Sr3–Pt3 | 3.043 | 2 | 0.181 | 1.43 | 1.61 |
| Sr4–Pt3 | 3.055 | 2 | 0.176 | 1.44 | 1.62 |
| Sr2–Pt9 | 3.061 | 2 | 0.174 | 1.44 | 1.62 |
| Sr3–Pt9 | 3.075 | 1 | 0.171 | 1.41 | 1.66 |
| Sr1–Pt3 | 3.076 | 1 | 0.170 | 1.41 | 1.66 |
| Sr4–Pt9 | 3.115 | 1 | 0.158 | 1.43 | 1.68 |
| Sr2–Pt3 | 3.116 | 1 | 0.157 | 1.43 | 1.68 |
| Sr2–Pt3 | 3.121 | 1 | 0.160 | 1.44 | 1.69 |
| Sr4–Pt9 | 3.121 | 1 | 0.160 | 1.44 | 1.69 |
| Sr3–Pt9 | 3.128 | 1 | 0.158 | 1.44 | 1.69 |
| Sr1–Pt3 | 3.129 | 1 | 0.158 | 1.44 | 1.69 |
| Sr2–Pt5 | 3.153 | 1 | 0.154 | 1.45 | 1.70 |
| Sr4–Pt10 | 3.158 | 1 | 0.153 | 1.45 | 1.71 |
| Sr4–Pt5 | 3.255 | 2 | 0.132 | 1.50 | 1.76 |
| Sr2–Pt10 | 3.257 | 2 | 0.132 | 1.50 | 1.76 |
| Sr3–Pt2 | 3.279 | 2 | 0.127 | 1.51 | 1.77 |
| Sr1–Pt8 | 3.326 | 2 | 0.117 | 1.53 | 1.80 |
| Sr1–Pt2 | 3.335 | 1 | 0.119 | 1.53 | 1.80 |
| Sr1–Pt2 | 3.340 | 1 | 0.118 | 1.54 | 1.80 |
| Sr3–Pt8 | 3.372 | 1 | 0.112 | 1.55 | 1.82 |
| Sr3–Pt8 | 3.390 | 1 | 0.109 | 1.56 | 1.83 |
| Sr2–Pt5 | 3.446 | 1 | 0.101 | 1.55 | 1.90 |
| Sr4–Pt10 | 3.459 | 1 | 0.100 | 1.56 | 1.90 |
| Sr4–Nb17 | 3.664 | 1 | 0.075 | 1.69 | 1.98 |
| Sr2–Nb6 | 3.671 | 1 | 0.075 | 1.65 | 2.02 |
| Sr1–Nb4 | 3.723 | 1 | 0.070 | 1.71 | 2.01 |
| Sr2–Sr4 | 3.276 | 2 | 0.062 | 1.64 | 1.64 |
| Sr1–Sr3 | 3.320 | 2 | 0.060 | 1.66 | 1.66 |
| Sr1–Sr3 | 3.357 | 2 | 0.058 | 1.68 | 1.68 |
| Sr2–Sr4 | 3.401 | 2 | 0.057 | 1.70 | 1.70 |
| Sr3–Sr4 | 3.954 | 1 | 0.057 | 1.98 | 1.98 |
| Sr1–Sr2 | 3.958 | 1 | 0.057 | 1.98 | 1.98 |

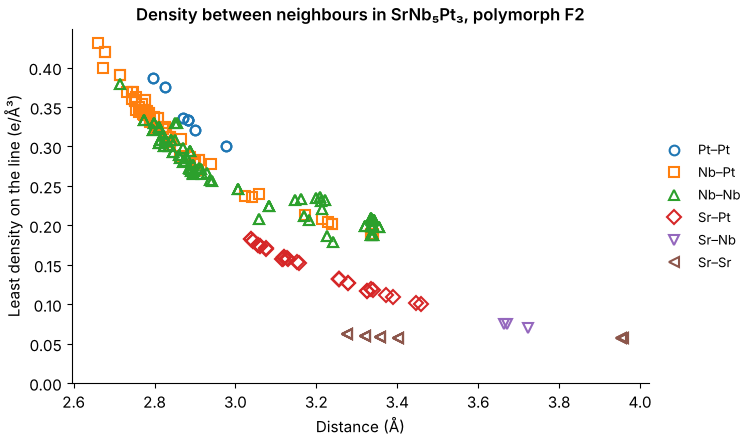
Ordering F2-4 (Pm). The least electron density on the straight line between each pair of neighbours, against their distance.

This is the density in e/Å³ along the densest contact of each pair of elements, against the share of the way from the first atom to the second.

| Share | Pt–Pt, 2.80 Å | Nb–Pt, 2.66 Å | Nb–Nb, 2.71 Å | Sr–Pt, 3.04 Å | Sr–Nb, 3.66 Å | Sr–Sr, 3.28 Å |
| --- | --- | --- | --- | --- | --- | --- |
| 0.15 | 20.9 | 11.1 | 10.4 | 6.89 | 3.9 | 5.28 |
| 0.20 | 8.53 | 5.58 | 5.44 | 3.11 | 1.93 | 2.62 |
| 0.25 | 3.72 | 3.21 | 3.12 | 1.74 | 0.844 | 1.35 |
| 0.30 | 1.7 | 1.68 | 1.66 | 0.883 | 0.341 | 0.622 |
| 0.35 | 0.888 | 0.898 | 0.906 | 0.441 | 0.15 | 0.277 |
| 0.40 | 0.558 | 0.558 | 0.566 | 0.247 | 0.0886 | 0.131 |
| 0.45 | 0.424 | 0.443 | 0.425 | 0.185 | 0.0755 | 0.0761 |
| 0.50 | 0.386 | 0.44 | 0.381 | 0.196 | 0.0805 | 0.0621 |
| 0.55 | 0.418 | 0.522 | 0.403 | 0.26 | 0.0952 | 0.076 |
| 0.60 | 0.545 | 0.728 | 0.52 | 0.392 | 0.123 | 0.131 |
| 0.65 | 0.869 | 1.18 | 0.833 | 0.666 | 0.182 | 0.277 |
| 0.70 | 1.67 | 2.22 | 1.55 | 1.28 | 0.347 | 0.622 |
| 0.75 | 3.69 | 4.65 | 3 | 2.78 | 0.854 | 1.35 |
| 0.80 | 8.51 | 10.1 | 5.34 | 6.59 | 2.28 | 2.62 |
| 0.85 | 20.9 | 24.9 | 10.4 | 16.1 | 5.25 | 5.28 |

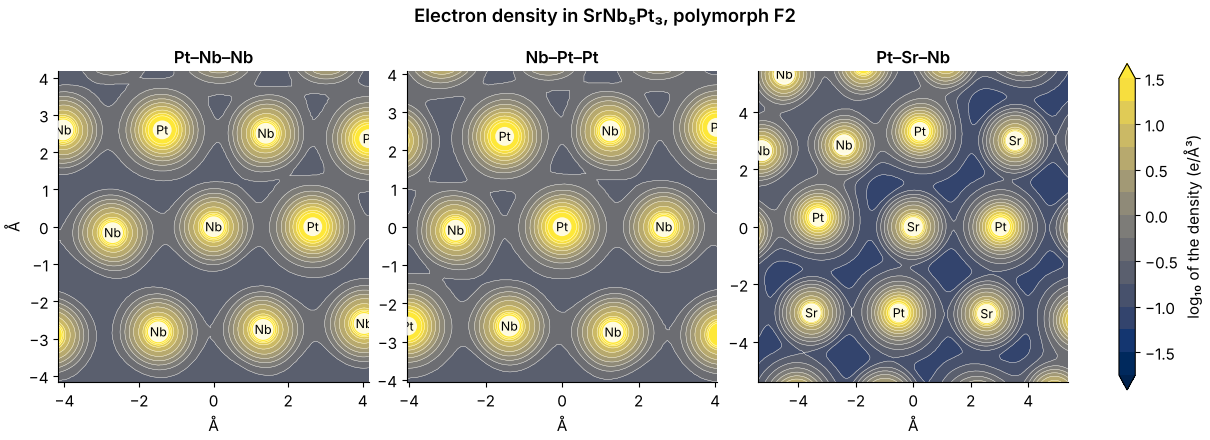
Ordering F2-4 (Pm). The density of all electrons in planes through Pt–Nb–Nb, Nb–Pt–Pt and Pt–Sr–Nb, with contours a quarter of a decade apart. Atoms within 0.35 Å of a plane are labelled.

The electron localisation function, ELF, is near 1 where electrons pair, 0.5 in a uniform gas, and near 0 between closed shells. It was found from the smooth valence orbitals on a grid of 28×30×180 points, so it is only qualitative near a nucleus, and means nothing inside the cores. These are its values along the same lines.

| Share | Pt–Pt | Nb–Pt | Nb–Nb | Sr–Pt | Sr–Nb | Sr–Sr |
| --- | --- | --- | --- | --- | --- | --- |
| 0.25 | 0.54 | 0.81 | 0.81 | 0.87 | 0.79 | 0.86 |
| 0.30 | 0.40 | 0.66 | 0.69 | 0.77 | 0.44 | 0.74 |
| 0.35 | 0.31 | 0.41 | 0.49 | 0.45 | 0.11 | 0.42 |
| 0.40 | 0.28 | 0.25 | 0.35 | 0.16 | 0.04 | 0.12 |
| 0.45 | 0.30 | 0.24 | 0.31 | 0.09 | 0.06 | 0.03 |
| 0.50 | 0.32 | 0.30 | 0.28 | 0.16 | 0.10 | 0.02 |
| 0.55 | 0.29 | 0.35 | 0.25 | 0.30 | 0.12 | 0.03 |
| 0.60 | 0.26 | 0.37 | 0.27 | 0.36 | 0.11 | 0.12 |
| 0.65 | 0.29 | 0.40 | 0.40 | 0.40 | 0.11 | 0.42 |
| 0.70 | 0.39 | 0.47 | 0.63 | 0.45 | 0.20 | 0.74 |
| 0.75 | 0.53 | 0.58 | 0.80 | 0.53 | 0.49 | 0.86 |

| Pair | Mean ELF where the density is least |
| --- | --- |
| Pt–Pt | 0.29 |
| Nb–Pt | 0.23 |
| Nb–Nb | 0.30 |
| Sr–Pt | 0.10 |
| Sr–Nb | 0.06 |
| Sr–Sr | 0.03 |

Its maxima above 0.6 that lie over 0.45 Å from every nucleus mark bonding pairs, lone pairs, or the closed outer shell of an anion or a cation. One this close to a heavy atom can lie inside its core. In a void with almost no density the function is unreliable. This is the highest beside each site.

| Nearest site | ELF | Fractional position | Distance (Å) | Next nearest | Its distance (Å) |
| --- | --- | --- | --- | --- | --- |
| Sr4 | 0.88 | 0.000 0.867 0.456 | 0.69 | Pt9 | 2.51 |
| Sr3 | 0.88 | 0.036 0.867 0.322 | 0.67 | Pt9 | 2.79 |
| Sr1 | 0.88 | 0.500 0.533 0.350 | 0.66 | Pt3 | 2.54 |
| Sr2 | 0.88 | 0.536 0.600 0.450 | 0.66 | Pt3 | 2.48 |
| Nb18 | 0.86 | 0.000 0.100 0.661 | 0.56 | Nb17 | 2.32 |
| Nb15 | 0.85 | 0.000 0.400 0.839 | 0.56 | Nb20 | 2.37 |
| Nb7 | 0.85 | 0.500 0.433 0.661 | 0.55 | Nb6 | 2.30 |
| Nb2 | 0.85 | 0.500 0.600 0.989 | 0.56 | Pt1 | 2.44 |
| Nb1 | 0.85 | 0.500 0.600 0.094 | 0.55 | Pt1 | 2.43 |
| Nb9 | 0.85 | 0.500 0.367 0.878 | 0.55 | Pt4 | 2.41 |
| Nb19 | 0.85 | 0.000 0.100 0.761 | 0.51 | Nb18 | 2.45 |
| Nb6 | 0.85 | 0.571 0.533 0.589 | 0.54 | Pt6 | 2.36 |
| Nb10 | 0.85 | 0.000 0.600 0.044 | 0.56 | Nb11 | 2.42 |
| Nb17 | 0.85 | 0.071 0.967 0.589 | 0.54 | Pt11 | 2.34 |
| Nb3 | 0.85 | 0.500 0.900 0.161 | 0.53 | Nb4 | 2.36 |
| Nb8 | 0.85 | 0.464 0.567 0.778 | 0.53 | Pt7 | 2.32 |
| Nb5 | 0.85 | 0.500 0.900 0.922 | 0.54 | Nb9 | 2.36 |
| Nb11 | 0.85 | 0.107 0.000 0.089 | 0.56 | Pt1 | 2.30 |
| Nb14 | 0.85 | 0.000 0.100 0.200 | 0.55 | Pt8 | 2.38 |
| Nb16 | 0.85 | 0.000 0.367 0.933 | 0.56 | Nb20 | 2.40 |
| Nb12 | 0.85 | 0.893 0.967 0.994 | 0.53 | Pt1 | 2.31 |
| Nb13 | 0.85 | 0.000 0.600 0.144 | 0.55 | Nb11 | 2.34 |
| Nb20 | 0.85 | 0.107 0.967 0.872 | 0.57 | Pt4 | 2.25 |
| Nb4 | 0.85 | 0.500 0.600 0.206 | 0.53 | Pt2 | 2.31 |

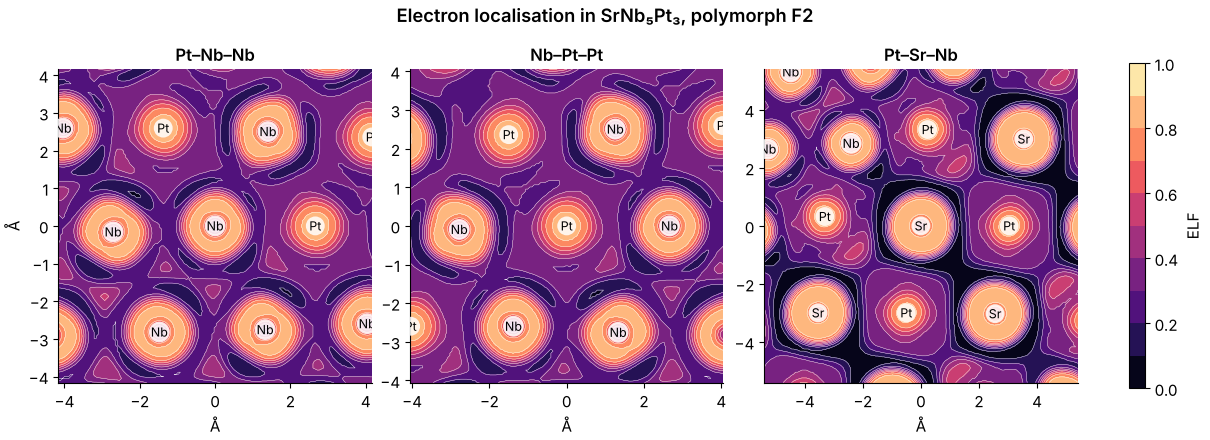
Ordering F2-4 (Pm). The electron localisation function of the valence electrons in planes through Pt–Nb–Nb, Nb–Pt–Pt and Pt–Sr–Nb. Atoms within 0.35 Å of a plane are labelled, and values inside their cores mean nothing. Any specks or ragged edges where the density is low are numerical noise.

VASP averages an electron's electrostatic energy in the smooth density over a small sphere round each nucleus. Between atoms of one element, a lower energy tends to bind the core electrons more tightly. It isn't a core level, which also feels exchange and correlation, and the true shape of the atom's own shells inside its sphere. So calculated core levels can split by more or less. These are VASP's values in eV, with the atoms in order of atomic number.

```
 average (electrostatic) potential at core
       1 -55.9541       2 -55.8740       3 -55.9513       4 -55.8701       5-104.6583
       6-104.6284       7-104.2755       8-105.2666       9-104.2887      10-105.4464
      11-104.8802      12-105.3196      13-104.7442      14-104.3856      15-104.7034
      16-104.6781      17-104.3337      18-105.2534      19-104.3051      20-104.3528
      21-105.4390      22-104.9061      23-105.3013      24-104.7652      25 -92.5200
      26 -91.7583      27 -90.7589      28 -92.4713      29 -91.6431      30 -92.4063
      31 -92.5376      32 -91.9087      33 -90.7703      34 -91.6559      35 -92.3829
      36 -92.5074
```

| Site | Energy at the core (eV) | Below the element's mean (eV) | Madelung potential of the Bader charges (V) |
| --- | --- | --- | --- |
| Sr1 | -55.954 | +0.04 | -11.74 |
| Sr2 | -55.874 | -0.04 | -12.23 |
| Sr3 | -55.951 | +0.04 | -11.74 |
| Sr4 | -55.870 | -0.04 | -12.23 |
| Nb1 | -104.658 | -0.14 | +2.55 |
| Nb2 | -104.628 | -0.17 | +2.99 |
| Nb3 | -104.275 | -0.52 | +5.78 |
| Nb4 | -105.267 | +0.47 | -5.87 |
| Nb5 | -104.289 | -0.51 | +7.02 |
| Nb6 | -105.446 | +0.65 | -17.83 |
| Nb7 | -104.880 | +0.08 | -16.13 |
| Nb8 | -105.320 | +0.52 | -11.45 |
| Nb9 | -104.744 | -0.05 | +2.13 |
| Nb10 | -104.386 | -0.41 | +4.08 |
| Nb11 | -104.703 | -0.09 | +2.01 |
| Nb12 | -104.678 | -0.12 | +2.41 |
| Nb13 | -104.334 | -0.46 | +6.30 |
| Nb14 | -105.253 | +0.46 | -5.82 |
| Nb15 | -104.305 | -0.49 | +1.86 |
| Nb16 | -104.353 | -0.44 | +7.75 |
| Nb17 | -105.439 | +0.64 | -17.81 |
| Nb18 | -104.906 | +0.11 | -16.23 |
| Nb19 | -105.301 | +0.50 | -11.78 |
| Nb20 | -104.765 | -0.03 | +1.61 |
| Pt1 | -92.520 | +0.58 | +18.13 |
| Pt2 | -91.758 | -0.19 | +10.19 |
| Pt3 | -90.759 | -1.18 | +9.04 |
| Pt4 | -92.471 | +0.53 | +14.25 |
| Pt5 | -91.643 | -0.30 | +5.94 |
| Pt6 | -92.406 | +0.46 | +3.63 |
| Pt7 | -92.538 | +0.59 | +5.39 |
| Pt8 | -91.909 | -0.03 | +10.41 |
| Pt9 | -90.770 | -1.17 | +9.10 |
| Pt10 | -91.656 | -0.29 | +5.94 |
| Pt11 | -92.383 | +0.44 | +3.55 |
| Pt12 | -92.507 | +0.56 | +6.65 |

The Madelung potentials are Ewald sums over point charges at the other nuclei. A higher one binds electrons more tightly, but it leaves out the atom's own charge and the shapes of its neighbours, so it need not follow small shifts. Their energy, E = ½ Σ qV, is -4.49 eV per atom with the Bader charges.

### Means over the orderings

The weights are scaled to add to one: 0.987 and 0.013. The spread is the weighted standard deviation.

| Element | Bader charge (e) | Spread between orderings (e) | Volume (Å³) |
| --- | --- | --- | --- |
| Sr | +1.290 | 0.000 | 17.36 |
| Nb | +0.605 | 0.002 | 15.68 |
| Pt | -1.439 | 0.004 | 23.79 |

| Pair | Distance (Å) | Least density (e/Å³) | Orderings that have it |
| --- | --- | --- | --- |
| Pt–Pt | 2.828 | 0.367 | F2-1 (Pma2) and F2-4 (Pm) |
| Nb–Pt | 2.846 | 0.321 | F2-1 (Pma2) and F2-4 (Pm) |
| Nb–Nb | 2.997 | 0.262 | F2-1 (Pma2) and F2-4 (Pm) |
| Sr–Pt | 3.198 | 0.145 | F2-1 (Pma2) and F2-4 (Pm) |
| Sr–Nb | 3.705 | 0.071 | F2-1 (Pma2) and F2-4 (Pm) |
| Sr–Sr | 3.465 | 0.057 | F2-1 (Pma2) and F2-4 (Pm) |

## Compression and biaxial strain of SrNb5Pt3, polymorph F2

The elastic constants hold for small strains. These calculations go further, to see how the crystal stiffens under pressure, which of its bonds give way, and what it would cost to hold it to a substrate.

The values are for this polymorph's structure F2-1.

### The set-up

The settings and the unstrained structure are those of the elastic constants: VASP with plane waves up to 600 eV and r²SCAN+rVV10, in a cell of 36 atoms with a 9×9×2 k-mesh. In this calculation the cell at rest has no gap, so every cell's levels are filled by linear tetrahedra, whether or not its distortion opens one. There is no spin polarisation or spin–orbit coupling. Normal stresses first have the finite basis's offset taken off, which the strained cells put at 0.804 GPa, with tension positive, times the unstrained volume over the cell's own. The unstrained cell keeps a stress of -0.037 -0.038 -0.044 0.000 0.000 0.000 GPa, with tension positive and in the order xx, yy, zz, yz, xz, xy. All pressures, stresses and energies here are counted from the unstrained cell's. A relaxation starts from a guess in the open learned potential PET-OMat, as far as that stays near the start, and DFT takes it to forces under 10 meV/Å, or 20 after eight points. One that doesn't get there may end by repeating its best geometry. For each point the listings have VASP's last cycle, its energy in eV and its stress, and then the largest force. The stress is in kbar, in the order xx, yy, zz, xy, yz, zx, and is positive in compression, so a tenth of the mean of the first three is a pressure in GPa. The unstrained cell's last point was:

```
DAV:  14    -0.122505498931E+04   -0.78217E-07   -0.57756E-07 17030   0.263E-03
   1 F= -.12250550E+04 E0= -.12250550E+04  d E =0.000000E+00
  in kB      -7.66990    -7.65486    -7.59749     0.00000     0.00000     0.00000
```

The last point's cell, and its atoms' positions in Å and forces in eV/Å, follow. The atoms are in the order 4 Sr, 20 Nb and 12 Pt.

```
  volume of cell :      668.17
      direct lattice vectors                 reciprocal lattice vectors
     4.677128463  0.000000000  0.000000000     0.213806400  0.000000000  0.000000000
     0.000000000  4.812451521  0.000000000     0.000000000  0.207794301  0.000000000
     0.000000000  0.000000000 29.685169854     0.000000000  0.000000000  0.033686855

 POSITION                                       TOTAL-FORCE (eV/Angst)
 -----------------------------------------------------------------------------------
      3.50785      1.20058      9.62256         0.000000      0.000027      0.002252
      3.50785      1.20291     13.52412        -0.000000      0.000036     -0.000856
      1.16928      3.61187      9.62256         0.000000     -0.000027      0.002252
      1.16928      3.60954     13.52412         0.000000     -0.000036     -0.000856
      3.50785      1.28649      2.75818         0.000000     -0.000076      0.000085
      3.50785      1.28001     29.35351         0.000000      0.000047     -0.000072
      3.50785      3.62415      4.28987         0.000000      0.000296      0.000381
      3.50785      1.19626      5.90974        -0.000000      0.000273     -0.000074
      3.50785      3.63939     27.81726         0.000000      0.000162     -0.000217
      3.50785      1.20528     17.23443         0.000000     -0.000414      0.000516
      3.50785      1.32474     20.37658         0.000000     -0.000032      0.000022
      3.50785      1.50135     23.32187         0.000000      0.000096     -0.000004
      3.50785      1.33032     26.26507        -0.000000     -0.000259     -0.001683
      3.50785      3.62824     18.83453         0.000000     -0.000052     -0.000134
      1.16928      3.52596      2.75818         0.000000      0.000076      0.000085
      1.16928      3.53244     29.35351         0.000000     -0.000047     -0.000072
      1.16928      1.18830      4.28987         0.000000     -0.000296      0.000381
      1.16928      3.61620      5.90974         0.000000     -0.000273     -0.000074
      1.16928      1.17306     27.81726         0.000000     -0.000162     -0.000217
      1.16928      3.60717     17.23443         0.000000      0.000414      0.000516
      1.16928      3.48771     20.37658        -0.000000      0.000032      0.000022
      1.16928      3.31110     23.32187         0.000000     -0.000096     -0.000004
      1.16928      3.48213     26.26507         0.000000      0.000259     -0.001683
      1.16928      1.18421     18.83453         0.000000      0.000052     -0.000134
      3.50785      3.82406      1.20600        -0.000000     -0.000181     -0.000333
      3.50785      3.59575      7.28407        -0.000000      0.000118     -0.000623
      3.50785      3.60605     11.57134         0.000000     -0.000017      0.000647
      3.50785      3.91479     24.73858         0.000000     -0.000054     -0.001101
      3.50785      3.61170     15.84172        -0.000000      0.000089      0.003017
      3.50785      3.91805     21.92019        -0.000000     -0.000446     -0.001824
      1.16928      0.98839      1.20600         0.000000      0.000181     -0.000333
      1.16928      1.21670      7.28407        -0.000000     -0.000118     -0.000623
      1.16928      1.20640     11.57134        -0.000000      0.000017      0.000647
      1.16928      0.89767     24.73858         0.000000      0.000054     -0.001101
      1.16928      1.20075     15.84172        -0.000000     -0.000089      0.003017
      1.16928      0.89440     21.92019         0.000000      0.000446     -0.001824
 -----------------------------------------------------------------------------------
    total drift:                                0.000000     -0.000000     -0.010173
```

### Under pressure

At each pressure the cell and the atoms relax to the least enthalpy, E + PV. The cell keeps its atoms and whatever symmetry it has, so a transition that needs a larger or less symmetric one would not show. Space groups are those found within 0.01 Å.

At a target of 1.00 GPa the points were:

```
point 1
DAV:  33    -0.122504110468E+04    0.93526E-05   -0.21941E-05 19880   0.165E-02
   1 F= -.12250411E+04 E0= -.12250411E+04  d E =0.000000E+00
  in kB       2.55496     2.68483     2.51391     0.00000     0.00000     0.00000
  largest force 10.6 meV/Å
point 2
DAV:  17    -0.122504174756E+04    0.28303E-06   -0.11961E-06 17250   0.400E-03
   1 F= -.12250417E+04 E0= -.12250417E+04  d E =0.000000E+00
  in kB       1.81121     1.88782     1.97272     0.00000     0.00000     0.00000
  largest force 10.9 meV/Å
point 3
DAV:  12    -0.122504152621E+04   -0.33376E-06   -0.34194E-06 20170   0.788E-03
   1 F= -.12250415E+04 E0= -.12250415E+04  d E =0.000000E+00
  in kB       1.93005     2.00309     2.20319     0.00000     0.00000     0.00000
  largest force 4.8 meV/Å
point 4
DAV:  13    -0.122504045661E+04   -0.93787E-06   -0.59923E-06 26240   0.528E-03
   1 F= -.12250405E+04 E0= -.12250405E+04  d E =0.000000E+00
  in kB       2.41832     2.32865     2.65757     0.00000     0.00000     0.00000
  largest force 11.9 meV/Å
point 5
DAV:  64    -0.122500120405E+04   -0.38702E-06   -0.78675E-06 28320   0.697E-03
   1 F= -.12250012E+04 E0= -.12250012E+04  d E =0.000000E+00
  in kB      12.61323    10.28021     7.28414     0.00000     0.00000     0.00000
  largest force 121.8 meV/Å
point 6
DAV:  33    -0.122504045951E+04    0.51731E-05   -0.13073E-05 18780   0.135E-02
   1 F= -.12250405E+04 E0= -.12250405E+04  d E =0.000000E+00
  in kB       3.37291     3.12573     3.09545     0.00000     0.00000     0.00000
  largest force 20.7 meV/Å
point 7
DAV:  19    -0.122504153854E+04   -0.37035E-06   -0.29296E-06 18330   0.467E-03
   1 F= -.12250415E+04 E0= -.12250415E+04  d E =0.000000E+00
  in kB       1.75632     1.80891     1.70874     0.00000     0.00000     0.00000
  largest force 15.3 meV/Å
point 8
DAV:  13    -0.122504117020E+04   -0.97491E-06   -0.76161E-06 22290   0.955E-03
   1 F= -.12250412E+04 E0= -.12250412E+04  d E =0.000000E+00
  in kB       1.99947     2.07819     2.12017     0.00000     0.00000     0.00000
  largest force 6.2 meV/Å
```

The last point's cell, positions and forces are:

```
  volume of cell :      663.85
      direct lattice vectors                 reciprocal lattice vectors
     4.668034684  0.000000000  0.000000000     0.214222916  0.000000000  0.000000000
     0.000000000  4.802068656  0.000000000     0.000000000  0.208243587  0.000000000
     0.000000000  0.000000000 29.614895208     0.000000000  0.000000000  0.033766792

 POSITION                                       TOTAL-FORCE (eV/Angst)
 -----------------------------------------------------------------------------------
      3.50103      1.19802      9.60274         0.000000     -0.000106      0.000568
      3.50103      1.20027     13.48920         0.000000     -0.000155     -0.001181
      1.16701      3.60405      9.60274        -0.000000      0.000106      0.000568
      1.16701      3.60180     13.48920         0.000000      0.000155     -0.001181
      3.50103      1.28365      2.76017        -0.000000      0.000268     -0.002513
      3.50103      1.27715     29.28768        -0.000000      0.000573      0.003647
      3.50103      3.61639      4.29058        -0.000000      0.000610     -0.000281
      3.50103      1.19411      5.90578        -0.000000      0.000569     -0.002169
      3.50103      3.63195     27.75387        -0.000000      0.000876      0.000375
      3.50103      1.20246     17.18358        -0.000000      0.001319     -0.000861
      3.50103      1.32230     20.31890        -0.000000      0.000410      0.001532
      3.50103      1.49881     23.26235         0.000000     -0.001298      0.001739
      3.50103      1.32767     26.20411         0.000000      0.000968     -0.001910
      3.50103      3.62077     18.77903         0.000000      0.000452      0.000020
      1.16701      3.51842      2.76017         0.000000     -0.000268     -0.002513
      1.16701      3.52492     29.28768        -0.000000     -0.000573      0.003647
      1.16701      1.18568      4.29058        -0.000000     -0.000610     -0.000281
      1.16701      3.60796      5.90578         0.000000     -0.000569     -0.002169
      1.16701      1.17012     27.75387         0.000000     -0.000876      0.000375
      1.16701      3.59960     17.18358        -0.000000     -0.001319     -0.000861
      1.16701      3.47977     20.31890        -0.000000     -0.000410      0.001532
      1.16701      3.30325     23.26235         0.000000      0.001298      0.001739
      1.16701      3.47440     26.20411        -0.000000     -0.000968     -0.001910
      1.16701      1.18130     18.77903         0.000000     -0.000452      0.000020
      3.50103      3.81360      1.20968         0.000000     -0.000380     -0.000207
      3.50103      3.58927      7.28439         0.000000     -0.000004     -0.006242
      3.50103      3.59827     11.54398        -0.000000     -0.000053      0.001539
      3.50103      3.90604     24.67813         0.000000      0.000919      0.001453
      3.50103      3.60322     15.78732         0.000000      0.000460      0.002597
      3.50103      3.90911     21.86083         0.000000      0.000516      0.001892
      1.16701      0.98847      1.20968         0.000000      0.000380     -0.000207
      1.16701      1.21279      7.28439        -0.000000      0.000004     -0.006242
      1.16701      1.20380     11.54398        -0.000000      0.000053      0.001539
      1.16701      0.89603     24.67813        -0.000000     -0.000919      0.001453
      1.16701      1.19885     15.78732         0.000000     -0.000460      0.002597
      1.16701      0.89296     21.86083        -0.000000     -0.000516      0.001892
 -----------------------------------------------------------------------------------
    total drift:                               -0.000000      0.000000     -0.006988
```

At a target of 3.00 GPa the points were:

```
point 1
DAV:  33    -0.122493989830E+04    0.27915E-05   -0.16631E-05 19770   0.145E-02
   1 F= -.12249399E+04 E0= -.12249399E+04  d E =0.000000E+00
  in kB      22.00042    22.42258    21.81333     0.00000     0.00000     0.00000
  largest force 21.2 meV/Å
point 2
DAV:  15    -0.122493932440E+04   -0.14306E-05   -0.61031E-06 25700   0.749E-03
   1 F= -.12249393E+04 E0= -.12249393E+04  d E =0.000000E+00
  in kB      21.67152    21.71954    21.93591     0.00000     0.00000     0.00000
  largest force 7.4 meV/Å
point 3
DAV:  16    -0.122493678166E+04   -0.13296E-05   -0.31698E-06 18820   0.745E-03
   1 F= -.12249368E+04 E0= -.12249368E+04  d E =0.000000E+00
  in kB      22.12943    22.13274    22.29650     0.00000     0.00000     0.00000
  largest force 5.6 meV/Å
```

The last point's cell, positions and forces are:

```
  volume of cell :      655.56
      direct lattice vectors                 reciprocal lattice vectors
     4.649907840  0.000000000  0.000000000     0.215058026  0.000000000  0.000000000
     0.000000000  4.782148850  0.000000000     0.000000000  0.209111015  0.000000000
     0.000000000  0.000000000 29.481178895     0.000000000  0.000000000  0.033919946

 POSITION                                       TOTAL-FORCE (eV/Angst)
 -----------------------------------------------------------------------------------
      3.48743      1.19267      9.56500         0.000000     -0.000056     -0.000409
      3.48743      1.19490     13.42289         0.000000     -0.000452     -0.000198
      1.16248      3.58947      9.56500        -0.000000      0.000056     -0.000409
      1.16248      3.58725     13.42289         0.000000      0.000452     -0.000198
      3.48743      1.27805      2.76314        -0.000000      0.001328     -0.000703
      3.48743      1.27132     29.16253        -0.000000      0.003040      0.001970
      3.48743      3.60144      4.29048        -0.000000      0.001171     -0.005317
      3.48743      1.18882      5.89656         0.000000      0.004985      0.002519
      3.48743      3.61753     27.63308        -0.000000      0.003580     -0.000789
      3.48743      1.19645     17.08764         0.000000      0.005292     -0.001103
      3.48743      1.31748     20.21012         0.000000      0.001870      0.002953
      3.48743      1.49392     23.14990        -0.000000     -0.002253      0.000284
      3.48743      1.32243     26.08809        -0.000000      0.003758     -0.003420
      3.48743      3.60624     18.67427         0.000000      0.001773      0.003766
      1.16248      3.50410      2.76314         0.000000     -0.001328     -0.000703
      1.16248      3.51083     29.16253         0.000000     -0.003040      0.001970
      1.16248      1.18071      4.29048         0.000000     -0.001171     -0.005317
      1.16248      3.59332      5.89656         0.000000     -0.004985      0.002519
      1.16248      1.16462     27.63308         0.000000     -0.003580     -0.000789
      1.16248      3.58570     17.08764         0.000000     -0.005292     -0.001103
      1.16248      3.46467     20.21012         0.000000     -0.001870      0.002953
      1.16248      3.28822     23.14990         0.000000      0.002253      0.000284
      1.16248      3.45972     26.08809        -0.000000     -0.003758     -0.003420
      1.16248      1.17591     18.67427        -0.000000     -0.001773      0.003766
      3.48743      3.79319      1.21624        -0.000000      0.000685     -0.001601
      3.48743      3.57413      7.28157         0.000000      0.000706     -0.001643
      3.48743      3.58298     11.49250        -0.000000     -0.000213      0.000621
      3.48743      3.88931     24.56405        -0.000000      0.000519     -0.000978
      3.48743      3.58559     15.68600        -0.000000      0.001517     -0.000080
      3.48743      3.89216     21.74861        -0.000000      0.000146      0.004128
      1.16248      0.98896      1.21624         0.000000     -0.000685     -0.001601
      1.16248      1.20802      7.28157        -0.000000     -0.000706     -0.001643
      1.16248      1.19917     11.49250        -0.000000      0.000213      0.000621
      1.16248      0.89284     24.56405        -0.000000     -0.000519     -0.000978
      1.16248      1.19656     15.68600         0.000000     -0.001517     -0.000080
      1.16248      0.88998     21.74861         0.000000     -0.000146      0.004128
 -----------------------------------------------------------------------------------
    total drift:                                0.000000     -0.000000     -0.008276
```

At a target of 5.00 GPa the points were:

```
point 1
DAV:  33    -0.122475159500E+04    0.10724E-04   -0.22012E-05 21100   0.152E-02
   1 F= -.12247516E+04 E0= -.12247516E+04  d E =0.000000E+00
  in kB      41.25561    41.86938    40.83189     0.00000     0.00000     0.00000
  largest force 30.9 meV/Å
point 2
DAV:  33    -0.122474496157E+04    0.99064E-05   -0.21417E-05 19740   0.167E-02
   1 F= -.12247450E+04 E0= -.12247450E+04  d E =0.000000E+00
  in kB      41.85793    41.92307    42.04853     0.00000     0.00000     0.00000
  largest force 9.8 meV/Å
```

The last point's cell, positions and forces are:

```
  volume of cell :      647.89
      direct lattice vectors                 reciprocal lattice vectors
     4.633584600  0.000000000  0.000000000     0.215815634  0.000000000  0.000000000
     0.000000000  4.763507900  0.000000000     0.000000000  0.209929325  0.000000000
     0.000000000  0.000000000 29.353530200     0.000000000  0.000000000  0.034067453

 POSITION                                       TOTAL-FORCE (eV/Angst)
 -----------------------------------------------------------------------------------
      3.47519      1.18823      9.52835        -0.000000     -0.000379     -0.001422
      3.47519      1.19049     13.35772        -0.000000     -0.000507      0.001530
      1.15840      3.57528      9.52835        -0.000000      0.000379     -0.001422
      1.15840      3.57302     13.35772        -0.000000      0.000507      0.001530
      3.47519      1.27342      2.76516        -0.000000      0.001817      0.008448
      3.47519      1.26658     29.04300         0.000000      0.002086     -0.004201
      3.47519      3.58749      4.28895         0.000000      0.001055     -0.005566
      3.47519      1.18490      5.88702        -0.000000      0.003627      0.001813
      3.47519      3.60416     27.51816        -0.000000      0.003018      0.005931
      3.47519      1.19157     16.99681         0.000000      0.009631      0.001630
      3.47519      1.31302     20.10757         0.000000      0.002076      0.001848
      3.47519      1.48926     23.04357         0.000000     -0.000536      0.000331
      3.47519      1.31757     25.97809         0.000000      0.003305     -0.003691
      3.47519      3.59232     18.57567         0.000000      0.005767     -0.002543
      1.15840      3.49009      2.76516         0.000000     -0.001817      0.008448
      1.15840      3.49693     29.04300         0.000000     -0.002086     -0.004201
      1.15840      1.17602      4.28895         0.000000     -0.001055     -0.005566
      1.15840      3.57860      5.88702         0.000000     -0.003627      0.001813
      1.15840      1.15935     27.51816         0.000000     -0.003018      0.005931
      1.15840      3.57194     16.99681         0.000000     -0.009631      0.001630
      1.15840      3.45049     20.10757         0.000000     -0.002076      0.001848
      1.15840      3.27425     23.04357        -0.000000      0.000536      0.000331
      1.15840      3.44594     25.97809         0.000000     -0.003305     -0.003691
      1.15840      1.17119     18.57567        -0.000000     -0.005767     -0.002543
      3.47519      3.77594      1.22223        -0.000000     -0.003392     -0.003388
      3.47519      3.56218      7.27814        -0.000000      0.000217     -0.000347
      3.47519      3.56964     11.44150         0.000000     -0.000435      0.001031
      3.47519      3.87362     24.45588        -0.000000      0.001527     -0.001033
      3.47519      3.57215     15.58984         0.000000     -0.000979     -0.002067
      3.47519      3.87623     21.64293         0.000000     -0.000986      0.001694
      1.15840      0.98757      1.22223        -0.000000      0.003392     -0.003388
      1.15840      1.20133      7.27814         0.000000     -0.000217     -0.000347
      1.15840      1.19387     11.44150         0.000000      0.000435      0.001031
      1.15840      0.88989     24.45588         0.000000     -0.001527     -0.001033
      1.15840      1.19136     15.58984        -0.000000      0.000979     -0.002067
      1.15840      0.88727     21.64293        -0.000000      0.000986      0.001694
 -----------------------------------------------------------------------------------
    total drift:                                0.000000      0.000000      0.008216
```

Together, the points are:

| pressure (GPa) | volume (Å³/atom) | energy (meV/atom) | a, b, c (Å) | space group | Nb–Nb (Å) | Nb–Pt (Å) | Pt–Pt (Å) | Pt–Sr (Å) | Sr–Sr (Å) |
| --- | --- | --- | --- | --- | --- | --- | --- | --- | --- |
| 0.000 | 18.560 | 0.00 | 4.6771, 4.8125, 29.6852 | Pma2 | 2.9473 | 2.8452 | 3.0806 | 3.0715 | 3.3554 |
| 0.976 | 18.440 | 0.38 | 4.6680, 4.8021, 29.6149 | Pma2 | 2.9417 | 2.8414 | 3.0758 | 3.0630 | 3.3485 |
| 2.998 | 18.210 | 3.28 | 4.6499, 4.7821, 29.4812 | Pma2 | 2.9307 | 2.8335 | 3.0663 | 3.0466 | 3.3351 |
| 4.984 | 17.997 | 8.61 | 4.6336, 4.7635, 29.3535 | Pma2 | 2.9204 | 2.8261 | 3.0571 | 3.0308 | 3.3227 |

By 4.98 GPa the crystal's lengths have changed by -1.02% on average, and its mean bond lengths by -0.91% for Nb–Nb, -0.67% for Nb–Pt, -0.76% for Pt–Pt, -1.33% for Pt–Sr and -0.98% for Sr–Sr. The columns of bonds follow the same pairs of atoms at every pressure, those that at rest are within 1.2 times an atom's nearest distance and under 1 Å longer than the sum of the covalent radii.

The Birch–Murnaghan equation of third order is P = (3K/2)(x⁷ − x⁵)[1 + (3/4)(K′ − 4)(x² − 1)], with x = (V₀/V)^(1/3). With V₀ held at 18.560 Å³/atom, a fit to 4 points gives K = 149.7 ± 1.3 GPa and K′ = 5.07 ± 0.63, where the error bars are the standard errors of the fit. It returns the pressures 0.000 0.985 2.992 4.986 GPa, and misses none by more than 0.009.

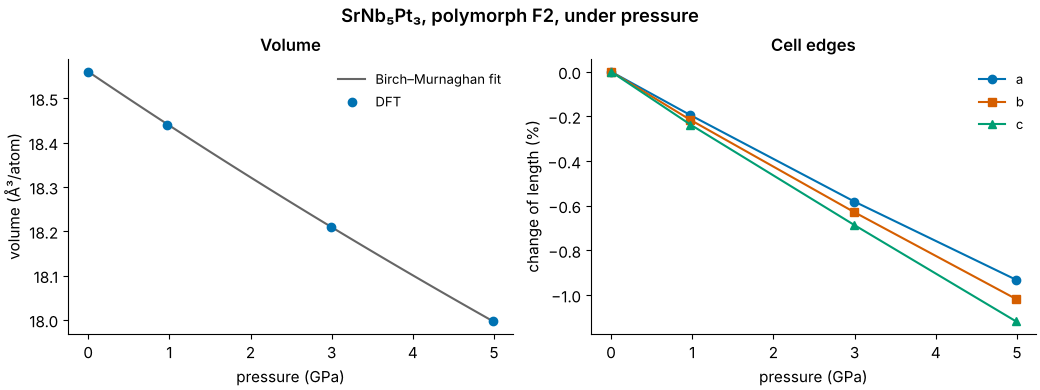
The volume of polymorph F2 against pressure (left), and the change in its cell's edges (right). That is the conventional Pma2 cell of these runs, whose a, b and c at rest are 4.68, 4.81 and 29.69 Å. At 4.98 GPa the volume is 3.0% smaller than at rest.

### As a strained film

The (0 0 1) planes are the lattice's most widely spaced, with the normal (0.00, 0.00, 1.00), and are the one orientation tried for a film. That plane is stretched or squeezed equally in all directions, as a substrate would hold it, with a positive misfit for a stretch, while the atoms, the thickness and the tilt of the cell's third axis relax. The cell is bulk crystal, with no surface or interface.

At a misfit of -2.0% the points were:

```
point 1
DAV:  35    -0.122464106183E+04    0.28793E-05   -0.11780E-05 18330   0.124E-02
   1 F= -.12246411E+04 E0= -.12246411E+04  d E =0.000000E+00
  in kB      36.07963    39.93098   -13.85916     0.00000     0.00000     0.00000
  largest force 170.9 meV/Å
point 2
DAV:  28    -0.122465515052E+04    0.15675E-05   -0.10234E-06 18125   0.343E-03
   1 F= -.12246552E+04 E0= -.12246552E+04  d E =0.000000E+00
  in kB      40.17534    43.04190    -5.82882     0.00000     0.00000     0.00000
  largest force 23.3 meV/Å
point 3
DAV:  13    -0.122465592006E+04    0.72335E-06   -0.32974E-06 23150   0.486E-03
   1 F= -.12246559E+04 E0= -.12246559E+04  d E =0.000000E+00
  in kB      39.35665    42.18537    -6.84422     0.00000     0.00000     0.00000
  largest force 8.2 meV/Å
point 4
DAV:  30    -0.122465484454E+04    0.58420E-06   -0.34167E-06 19905   0.603E-03
   1 F= -.12246548E+04 E0= -.12246548E+04  d E =0.000000E+00
  in kB      37.26940    40.33875   -10.24902     0.00000     0.00000     0.00000
  largest force 27.0 meV/Å
point 5
DAV:  20    -0.122465581444E+04   -0.17383E-05   -0.79268E-06 23640   0.831E-03
   1 F= -.12246558E+04 E0= -.12246558E+04  d E =0.000000E+00
  in kB      38.61981    41.54606    -8.55406     0.00000     0.00000     0.00000
  largest force 6.0 meV/Å
point 6
DAV:  16    -0.122465581094E+04   -0.10884E-05   -0.17974E-05 25620   0.141E-02
   1 F= -.12246558E+04 E0= -.12246558E+04  d E =0.000000E+00
  in kB      38.63834    41.59548    -8.06534     0.00000     0.00000     0.00000
  largest force 4.0 meV/Å
point 7
DAV:  14    -0.122465590593E+04   -0.11937E-05   -0.74377E-06 27040   0.894E-03
   1 F= -.12246559E+04 E0= -.12246559E+04  d E =0.000000E+00
  in kB      38.89094    41.85252    -7.86009     0.00000     0.00000     0.00000
  largest force 4.5 meV/Å
point 8
DAV:  26    -0.122465343897E+04   -0.54113E-06   -0.16806E-06 19610   0.450E-03
   1 F= -.12246534E+04 E0= -.12246534E+04  d E =0.000000E+00
  in kB      40.61948    43.68631    -4.32868     0.00000     0.00000     0.00000
  largest force 44.8 meV/Å
point 9
DAV:  32    -0.122465333327E+04   -0.29411E-05   -0.47082E-05 28770   0.197E-02
   1 F= -.12246533E+04 E0= -.12246533E+04  d E =0.000000E+00
  in kB      40.76504    43.92916    -4.41946     0.00000     0.00000     0.00000
  largest force 33.2 meV/Å
point 10
DAV:  24    -0.122465549149E+04    0.11203E-05   -0.11615E-06 18620   0.418E-03
   1 F= -.12246555E+04 E0= -.12246555E+04  d E =0.000000E+00
  in kB      37.91551    41.24272    -8.13951     0.00000     0.00000     0.00000
  largest force 27.0 meV/Å
point 11
DAV:  18    -0.122465581290E+04   -0.82962E-06   -0.31115E-06 19720   0.658E-03
   1 F= -.12246558E+04 E0= -.12246558E+04  d E =0.000000E+00
  in kB      38.03838    41.39149    -8.21161     0.00000     0.00000     0.00000
  largest force 8.1 meV/Å
```

The last point's cell, positions and forces are:

```
  volume of cell :      655.27
      direct lattice vectors                 reciprocal lattice vectors
     4.583585900  0.000000000  0.000000000     0.218169796  0.000000000  0.000000000
     0.000000000  4.716202500  0.000000000     0.000000000  0.212035001  0.000000000
     0.000000000  0.000000000 30.312773781     0.000000000  0.000000000  0.032989393

 POSITION                                       TOTAL-FORCE (eV/Angst)
 -----------------------------------------------------------------------------------
      3.43769      1.17927      9.79546         0.000000     -0.000079     -0.006251
      3.43769      1.17926     13.82978         0.000000      0.000003      0.008085
      1.14590      3.53693      9.79546         0.000000      0.000079     -0.006251
      1.14590      3.53694     13.82978        -0.000000     -0.000003      0.008085
      3.43769      1.24588      2.83423         0.000000      0.000990     -0.002514
      3.43769      1.24265     29.96729         0.000000     -0.001305      0.003766
      3.43769      3.55014      4.38965         0.000000      0.000385     -0.001616
      3.43769      1.18122      6.02815        -0.000000      0.000202      0.002558
      3.43769      3.56567     28.41725         0.000000      0.001879      0.003287
      3.43769      1.18415     17.59308         0.000000     -0.001274     -0.002819
      3.43769      1.28629     20.78276        -0.000000      0.001250     -0.002245
      3.43769      1.46333     23.81723        -0.000000      0.002465      0.001732
      3.43769      1.28907     26.84748        -0.000000     -0.000835     -0.003406
      3.43769      3.55802     19.21835        -0.000000     -0.001103      0.000537
      1.14590      3.47032      2.83423         0.000000     -0.000990     -0.002514
      1.14590      3.47355     29.96729         0.000000      0.001305      0.003766
      1.14590      1.16607      4.38965         0.000000     -0.000385     -0.001616
      1.14590      3.53498      6.02815         0.000000     -0.000202      0.002558
      1.14590      1.15053     28.41725         0.000000     -0.001879      0.003287
      1.14590      3.53205     17.59308         0.000000      0.001274     -0.002819
      1.14590      3.42992     20.78276        -0.000000     -0.001250     -0.002245
      1.14590      3.25287     23.81723         0.000000     -0.002465      0.001732
      1.14590      3.42713     26.84748        -0.000000      0.000835     -0.003406
      1.14590      1.15818     19.21835        -0.000000      0.001103      0.000537
      3.43769      3.72433      1.24305         0.000000     -0.003955      0.000376
      3.43769      3.54194      7.46720        -0.000000     -0.000863     -0.003993
      3.43769      3.53679     11.81098        -0.000000     -0.000008     -0.001771
      3.43769      3.83215     25.26983        -0.000000     -0.000133     -0.001445
      3.43769      3.53889     16.14605        -0.000000     -0.000873      0.004664
      3.43769      3.83437     22.37110         0.000000      0.000948      0.001056
      1.14590      0.99187      1.24305         0.000000      0.003955      0.000376
      1.14590      1.17426      7.46720         0.000000      0.000863     -0.003993
      1.14590      1.17941     11.81098         0.000000      0.000008     -0.001771
      1.14590      0.88405     25.26983        -0.000000      0.000133     -0.001445
      1.14590      1.17731     16.14605        -0.000000      0.000873      0.004664
      1.14590      0.88184     22.37110         0.000000     -0.000948      0.001056
 -----------------------------------------------------------------------------------
    total drift:                               -0.000000      0.000000     -0.014671
```

At a misfit of +2.0% the points were:

```
point 1
DAV:  33    -0.122464875875E+04    0.67124E-05   -0.78691E-05 33120   0.248E-02
   1 F= -.12246488E+04 E0= -.12246488E+04  d E =0.000000E+00
  in kB     -49.58803   -51.98222    -1.20415     0.00000     0.00000     0.00000
  largest force 117.2 meV/Å
point 2
DAV:  38    -0.122465692608E+04   -0.11883E-05   -0.79868E-07 19440   0.365E-03
   1 F= -.12246569E+04 E0= -.12246569E+04  d E =0.000000E+00
  in kB     -54.56669   -57.40806    -9.35857     0.00000     0.00000     0.00000
  largest force 135.9 meV/Å
point 3
DAV:  19    -0.122466033690E+04    0.67292E-06   -0.94712E-06 28850   0.103E-02
   1 F= -.12246603E+04 E0= -.12246603E+04  d E =0.000000E+00
  in kB     -53.43351   -55.89329    -7.81381     0.00000     0.00000     0.00000
  largest force 20.5 meV/Å
point 4
DAV:  15    -0.122466052355E+04    0.10327E-06   -0.82949E-06 24960   0.104E-02
   1 F= -.12246605E+04 E0= -.12246605E+04  d E =0.000000E+00
  in kB     -53.17536   -55.68610    -7.33152     0.00000     0.00000     0.00000
  largest force 8.4 meV/Å
```

The last point's cell, positions and forces are:

```
  volume of cell :      682.70
      direct lattice vectors                 reciprocal lattice vectors
     4.770671100  0.000000000  0.000000000     0.209614115  0.000000000  0.000000000
     0.000000000  4.908700500  0.000000000     0.000000000  0.203719905  0.000000000
     0.000000000  0.000000000 29.152963783     0.000000000  0.000000000  0.034301830

 POSITION                                       TOTAL-FORCE (eV/Angst)
 -----------------------------------------------------------------------------------
      3.57800      1.21545      9.45628        -0.000000     -0.000699     -0.000167
      3.57800      1.22379     13.27355        -0.000000     -0.001138     -0.000778
      1.19267      3.69325      9.45628        -0.000000      0.000699     -0.000167
      1.19267      3.68491     13.27355        -0.000000      0.001138     -0.000778
      3.57800      1.32845      2.69634         0.000000      0.001332      0.000124
      3.57800      1.31183     28.83832        -0.000000     -0.000412     -0.000218
      3.57800      3.69902      4.20623        -0.000000      0.000640      0.000155
      3.57800      1.19771      5.80693        -0.000000      0.004351      0.000334
      3.57800      3.70749     27.31651        -0.000000      0.000401      0.001449
      3.57800      1.22205     16.92422        -0.000000     -0.006972      0.001408
      3.57800      1.35958     20.02927        -0.000000      0.000488     -0.000768
      3.57800      1.52443     22.90320         0.000000     -0.000459     -0.000831
      3.57800      1.36274     25.77891         0.000000      0.000161      0.000206
      3.57800      3.69598     18.50444        -0.000000     -0.002016      0.000777
      1.19267      3.58025      2.69634        -0.000000     -0.001332      0.000124
      1.19267      3.59687     28.83832         0.000000      0.000412     -0.000218
      1.19267      1.20968      4.20623        -0.000000     -0.000640      0.000155
      1.19267      3.71099      5.80693        -0.000000     -0.004351      0.000334
      1.19267      1.20122     27.31651         0.000000     -0.000401      0.001449
      1.19267      3.68665     16.92422         0.000000      0.006972      0.001408
      1.19267      3.54912     20.02927        -0.000000     -0.000488     -0.000768
      1.19267      3.38427     22.90320         0.000000      0.000459     -0.000831
      1.19267      3.54596     25.77891        -0.000000     -0.000161      0.000206
      1.19267      1.21272     18.50444        -0.000000      0.002016      0.000777
      3.57800      3.91650      1.18107        -0.000000     -0.000835      0.000675
      3.57800      3.60626      7.12636        -0.000000     -0.003158      0.000876
      3.57800      3.66886     11.36326         0.000000      0.000518     -0.000146
      3.57800      3.99041     24.30209         0.000000      0.000196      0.001871
      3.57800      3.67471     15.58094        -0.000000      0.007589     -0.003651
      3.57800      3.99474     21.52823         0.000000      0.001513     -0.001315
      1.19267      0.99220      1.18107        -0.000000      0.000835      0.000675
      1.19267      1.30244      7.12636         0.000000      0.003158      0.000876
      1.19267      1.23984     11.36326         0.000000     -0.000518     -0.000146
      1.19267      0.91829     24.30209         0.000000     -0.000196      0.001871
      1.19267      1.23399     15.58094         0.000000     -0.007589     -0.003651
      1.19267      0.91397     21.52823         0.000000     -0.001513     -0.001315
 -----------------------------------------------------------------------------------
    total drift:                                0.000000      0.000000     -0.002093
```

The stress that the unstrained cell keeps does work on any strain, which would favour one sign. So the strain energy is the energy less V₀ σ₀:ε, where ε is the whole strain of the relaxed cell. Together, the points are:

| misfit (%) | energy (meV/atom) | strain energy (meV/atom) | mean tension in the plane (GPa) | strain along the normal (%) | space group |
| --- | --- | --- | --- | --- | --- |
| -2.0 | 11.09 | 11.02 | -4.754 | 2.11 | Pma2 |
| 0.0 | 0.00 | 0.00 | 0.000 | 0.00 | Pma2 |
| 2.0 | 10.96 | 11.04 | 4.694 | -1.79 | Pma2 |

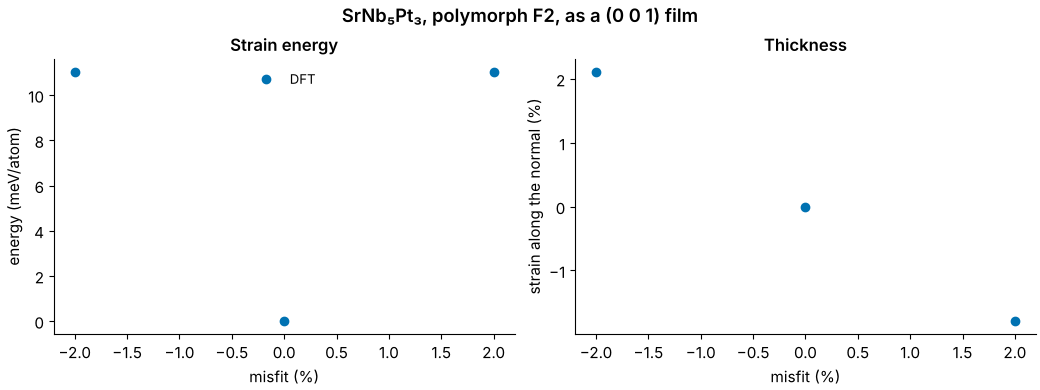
The strain energy of polymorph F2 when its (0 0 1) plane is stretched or squeezed equally in all directions (left), and its strain along the normal (right).

No elastic tensor was obtained for this structure, so its mechanical stability is untested.

### How far to trust it

The error bars are those of the fits, and leave out the functional's error and the effect of temperature. These runs follow this polymorph alone, in its own cell and symmetry, so they would miss most transitions.

## Vibrations at the zone centre, in DFT: polymorph F2 of SrNb5Pt3

The state of this polymorph that was run is F2-1.

### The relaxed cell

Frequencies are curvatures of the energy at its minimum, and a low one moves a lot with a small error in the structure. So the cell and the atoms were relaxed again with the settings that give the forces: r²SCAN+rVV10 in our DFT code, with projector-augmented waves up to 500 eV and a mesh of 8×7×2 k-points through Γ. All the runs here are without spin polarisation or spin–orbit coupling, so what follows holds for the unpolarised crystal only. Our DFT code's steps follow, between which the energy can also shift slightly as the basis follows the cell. The aim was forces under 0.004 eV/Å and stresses under 0.01 GPa.

| Step | Energy above the lowest (meV/atom) | Largest force component (eV/Å) | Pressure (GPa) |
| --- | --- | --- | --- |
| 1 | 0.188 | 0.0633 | -0.454 |
| 2 | 0.059 | 0.0504 | 0.199 |
| 3 | 0.002 | 0.0080 | 0.006 |
| 4 | 0.000 | 0.0017 | 0.000 |

The volume went from 18.573 to 18.531 Å³ per atom. The total energy at rest is -7107.7798 eV per atom, which compares only with runs of the same build and settings. The space group is Pma2 and the point group mm2. The primitive cell that it returned, averaged over that symmetry, has these vectors, as rows in Å. They fix the Cartesian axes x, y and z of every tensor below:

```
 4.6749   0.0000   0.0000
 0.0000   4.8055   0.0000
 0.0000   0.0000  29.6953
```

These are also the axes a, b and c to which the modes' labels refer.

| Atom | Fractional coordinates in the primitive cell |
| --- | --- |
| Sr1 | 0.75000 0.24976 0.32400 |
| Sr2 | 0.75000 0.25002 0.45571 |
| Sr3 | 0.25000 0.75024 0.32400 |
| Sr4 | 0.25000 0.74998 0.45571 |
| Nb1 | 0.75000 0.26785 0.09278 |
| Nb2 | 0.75000 0.26705 0.98882 |
| Nb3 | 0.75000 0.75323 0.14446 |
| Nb4 | 0.75000 0.24881 0.19896 |
| Nb5 | 0.75000 0.75630 0.93701 |
| Nb6 | 0.75000 0.24989 0.58062 |
| Nb7 | 0.75000 0.27553 0.68657 |
| Nb8 | 0.75000 0.31158 0.78562 |
| Nb9 | 0.75000 0.27596 0.88469 |
| Nb10 | 0.75000 0.75385 0.63460 |
| Nb11 | 0.25000 0.73215 0.09278 |
| Nb12 | 0.25000 0.73295 0.98882 |
| Nb13 | 0.25000 0.24677 0.14446 |
| Nb14 | 0.25000 0.75119 0.19896 |
| Nb15 | 0.25000 0.24370 0.93701 |
| Nb16 | 0.25000 0.75011 0.58062 |
| Nb17 | 0.25000 0.72447 0.68657 |
| Nb18 | 0.25000 0.68842 0.78562 |
| Nb19 | 0.25000 0.72404 0.88469 |
| Nb20 | 0.25000 0.24615 0.63460 |
| Pt1 | 0.75000 0.79586 0.04060 |
| Pt2 | 0.75000 0.74824 0.24537 |
| Pt3 | 0.75000 0.74983 0.38981 |
| Pt4 | 0.75000 0.81312 0.83334 |
| Pt5 | 0.75000 0.74992 0.53387 |
| Pt6 | 0.75000 0.81429 0.73848 |
| Pt7 | 0.25000 0.20414 0.04060 |
| Pt8 | 0.25000 0.25176 0.24537 |
| Pt9 | 0.25000 0.25017 0.38981 |
| Pt10 | 0.25000 0.18688 0.83334 |
| Pt11 | 0.25000 0.25008 0.53387 |
| Pt12 | 0.25000 0.18571 0.73848 |

On the 8×7×2 k-mesh, r²SCAN+rVV10 gives this structure no gap. The levels are filled as a metal's, with a Gaussian smearing of 0.1 eV, and the frequencies can depend on both that width and the mesh. The response to an electric field wasn't calculated, as that is done here only for gaps above 0.3 eV.

### Displaced cells and force constants

Each atom that symmetry doesn't relate to an earlier one was moved by 0.015 Å, in as many directions as its site's symmetry needs, and in both senses unless symmetry turns one into the other. That takes 72 cells, where there would be 216 without symmetry. Our DFT code returned these energies in eV (at zero smearing) and forces along x, y and z in eV/Å, with the shifts in Å:

```
at rest; energy -255880.073156
Sr1 0.00000 -0.00096 -0.00014
Sr2 0.00000 -0.00025 -0.00029
Sr3 0.00000 0.00096 -0.00014
Sr4 0.00000 0.00025 -0.00029
Nb1 0.00000 -0.00002 0.00059
Nb2 0.00000 0.00019 -0.00003
Nb3 0.00000 0.00131 -0.00103
Nb4 0.00000 -0.00159 -0.00051
Nb5 0.00000 0.00141 0.00008
Nb6 0.00000 0.00058 0.00041
Nb7 0.00000 0.00047 0.00088
Nb8 0.00000 -0.00064 -0.00054
Nb9 0.00000 0.00065 -0.00080
Nb10 0.00000 0.00171 0.00035
Nb11 0.00000 0.00002 0.00059
Nb12 0.00000 -0.00019 -0.00003
Nb13 0.00000 -0.00131 -0.00103
Nb14 0.00000 0.00159 -0.00051
Nb15 0.00000 -0.00141 0.00008
Nb16 0.00000 -0.00058 0.00041
Nb17 0.00000 -0.00047 0.00088
Nb18 0.00000 0.00064 -0.00054
Nb19 0.00000 -0.00065 -0.00080
Nb20 0.00000 -0.00171 0.00035
Pt1 0.00000 0.00041 0.00022
Pt2 0.00000 0.00035 0.00124
Pt3 0.00000 -0.00004 0.00023
Pt4 0.00000 -0.00058 -0.00120
Pt5 0.00000 -0.00039 -0.00068
Pt6 0.00000 -0.00120 0.00122
Pt7 0.00000 -0.00041 0.00022
Pt8 0.00000 -0.00035 0.00124
Pt9 0.00000 0.00004 0.00023
Pt10 0.00000 0.00058 -0.00120
Pt11 0.00000 0.00039 -0.00068
Pt12 0.00000 0.00120 0.00122

Sr1 moved by 0.01046 0.01075 0.00000; energy -255880.072524
Sr1 -0.05942 -0.05898 -0.00014
Sr2 -0.00082 -0.00091 -0.00031
Sr3 0.02984 0.03341 -0.00018
Sr4 -0.00094 -0.00086 -0.00028
Nb1 0.00010 -0.00009 0.00066
Nb2 0.00007 0.00025 0.00003
Nb3 0.00009 0.00074 -0.00104
Nb4 0.00024 -0.00158 -0.00040
Nb5 -0.00016 0.00137 0.00011
Nb6 0.00009 0.00068 0.00036
Nb7 0.00003 0.00046 0.00086
Nb8 0.00000 -0.00063 -0.00051
Nb9 -0.00005 0.00062 -0.00081
Nb10 0.00000 0.00168 0.00038
Nb11 -0.00011 0.00015 0.00059
Nb12 0.00003 -0.00017 0.00003
Nb13 -0.00053 -0.00127 -0.00116
Nb14 -0.00055 0.00137 -0.00046
Nb15 0.00013 -0.00144 0.00003
Nb16 -0.00003 -0.00056 0.00040
Nb17 0.00006 -0.00045 0.00087
Nb18 0.00000 0.00065 -0.00049
Nb19 -0.00002 -0.00065 -0.00080
Nb20 -0.00003 -0.00173 0.00038
Pt1 0.00008 0.00054 0.00011
Pt2 -0.00051 0.00991 0.00095
Pt3 -0.00140 0.02079 0.00045
Pt4 0.00008 -0.00059 -0.00119
Pt5 0.00011 -0.00044 -0.00066
Pt6 0.00001 -0.00119 0.00119
Pt7 0.00006 -0.00039 0.00017
Pt8 0.01041 -0.00121 0.00110
Pt9 0.02335 -0.00175 0.00049
Pt10 -0.00008 0.00059 -0.00123
Pt11 -0.00007 0.00048 -0.00069
Pt12 -0.00001 0.00120 0.00123

Sr1 moved by -0.01046 -0.01075 0.00000; energy -255880.072544
Sr1 0.05943 0.05706 -0.00064
Sr2 0.00082 0.00041 -0.00029
Sr3 -0.02985 -0.03149 -0.00014
Sr4 0.00095 0.00137 -0.00026
Nb1 -0.00011 0.00004 0.00053
Nb2 -0.00006 0.00013 -0.00009
Nb3 -0.00009 0.00187 -0.00100
Nb4 -0.00023 -0.00160 -0.00050
Nb5 0.00016 0.00146 0.00005
Nb6 -0.00009 0.00048 0.00046
Nb7 -0.00003 0.00048 0.00089
Nb8 0.00000 -0.00065 -0.00057
Nb9 0.00005 0.00067 -0.00079
Nb10 0.00001 0.00174 0.00033
Nb11 0.00011 -0.00011 0.00057
Nb12 -0.00003 -0.00021 -0.00008
Nb13 0.00053 -0.00134 -0.00089
Nb14 0.00054 0.00181 -0.00057
Nb15 -0.00013 -0.00138 0.00012
Nb16 0.00003 -0.00060 0.00042
Nb17 -0.00006 -0.00049 0.00089
Nb18 0.00001 0.00062 -0.00059
Nb19 0.00002 -0.00064 -0.00080
Nb20 0.00003 -0.00169 0.00033
Pt1 -0.00008 0.00028 0.00033
Pt2 0.00051 -0.00921 0.00131
Pt3 0.00140 -0.02088 0.00044
Pt4 -0.00008 -0.00058 -0.00121
Pt5 -0.00011 -0.00033 -0.00071
Pt6 -0.00001 -0.00122 0.00126
Pt7 -0.00005 -0.00043 0.00026
Pt8 -0.01041 0.00051 0.00115
Pt9 -0.02335 0.00183 0.00041
Pt10 0.00008 0.00057 -0.00118
Pt11 0.00007 0.00029 -0.00067
Pt12 0.00001 0.00121 0.00122

Sr1 moved by 0.00000 0.00000 0.01500; energy -255880.072765
Sr1 0.00000 -0.00062 -0.07194
Sr2 0.00000 -0.00020 0.01392
Sr3 0.00000 0.00099 -0.01698
Sr4 0.00000 0.00021 0.00322
Nb1 0.00000 -0.00029 0.00079
Nb2 0.00000 -0.00009 0.00001
Nb3 0.00000 0.00133 -0.00131
Nb4 0.00000 -0.00073 0.02346
Nb5 0.00000 0.00162 0.00026
Nb6 0.00000 0.00049 0.00039
Nb7 0.00000 0.00048 0.00085
Nb8 0.00000 -0.00062 -0.00047
Nb9 0.00000 0.00070 -0.00094
Nb10 0.00000 0.00170 0.00046
Nb11 0.00000 0.00014 0.00010
Nb12 0.00000 -0.00014 -0.00007
Nb13 0.00000 -0.00117 -0.00198
Nb14 0.00000 0.00055 0.00443
Nb15 0.00000 -0.00158 0.00017
Nb16 0.00000 -0.00051 0.00064
Nb17 0.00000 -0.00049 0.00085
Nb18 0.00000 0.00062 -0.00052
Nb19 0.00000 -0.00071 -0.00074
Nb20 0.00000 -0.00168 0.00050
Pt1 0.00000 0.00033 0.00005
Pt2 0.00000 0.00008 0.00536
Pt3 0.00000 -0.00010 0.01703
Pt4 0.00000 -0.00051 -0.00121
Pt5 0.00000 -0.00027 -0.00230
Pt6 0.00000 -0.00119 0.00111
Pt7 0.00000 -0.00007 0.00004
Pt8 0.00000 -0.00033 0.00673
Pt9 0.00000 0.00006 0.02074
Pt10 0.00000 0.00057 -0.00130
Pt11 0.00000 0.00026 -0.00243
Pt12 0.00000 0.00118 0.00111

Sr1 moved by 0.00000 0.00000 -0.01500; energy -255880.072476
Sr1 0.00000 -0.00131 0.07107
Sr2 0.00000 -0.00030 -0.01372
Sr3 0.00000 0.00093 0.01622
Sr4 0.00000 0.00029 -0.00334
Nb1 0.00000 0.00025 0.00039
Nb2 0.00000 0.00048 -0.00009
Nb3 0.00000 0.00128 -0.00073
Nb4 0.00000 -0.00246 -0.02513
Nb5 0.00000 0.00121 -0.00010
Nb6 0.00000 0.00066 0.00045
Nb7 0.00000 0.00046 0.00090
Nb8 0.00000 -0.00065 -0.00060
Nb9 0.00000 0.00059 -0.00066
Nb10 0.00000 0.00171 0.00026
Nb11 0.00000 -0.00010 0.00107
Nb12 0.00000 -0.00025 -0.00001
Nb13 0.00000 -0.00145 -0.00004
Nb14 0.00000 0.00265 -0.00553
Nb15 0.00000 -0.00124 -0.00001
Nb16 0.00000 -0.00064 0.00021
Nb17 0.00000 -0.00045 0.00091
Nb18 0.00000 0.00065 -0.00056
Nb19 0.00000 -0.00058 -0.00087
Nb20 0.00000 -0.00173 0.00022
Pt1 0.00000 0.00050 0.00041
Pt2 0.00000 0.00062 -0.00307
Pt3 0.00000 0.00001 -0.01603
Pt4 0.00000 -0.00065 -0.00120
Pt5 0.00000 -0.00050 0.00081
Pt6 0.00000 -0.00121 0.00133
Pt7 0.00000 -0.00076 0.00042
Pt8 0.00000 -0.00037 -0.00449
Pt9 0.00000 0.00003 -0.01967
Pt10 0.00000 0.00060 -0.00110
Pt11 0.00000 0.00052 0.00095
Pt12 0.00000 0.00122 0.00132

Sr2 moved by 0.01046 0.01075 0.00000; energy -255880.072523
Sr1 -0.00082 -0.00162 -0.00010
Sr2 -0.05968 -0.05843 0.00007
Sr3 -0.00094 -0.00015 -0.00013
Sr4 0.02983 0.03277 -0.00026
Nb1 -0.00001 -0.00005 0.00057
Nb2 0.00002 0.00020 -0.00003
Nb3 -0.00001 0.00129 -0.00106
Nb4 0.00010 -0.00147 -0.00048
Nb5 -0.00002 0.00146 0.00006
Nb6 0.00020 0.00049 0.00044
Nb7 0.00005 0.00048 0.00083
Nb8 -0.00005 -0.00074 -0.00060
Nb9 0.00000 0.00060 -0.00081
Nb10 0.00003 0.00118 0.00020
Nb11 0.00005 0.00006 0.00054
Nb12 0.00001 -0.00018 -0.00002
Nb13 -0.00003 -0.00134 -0.00104
Nb14 0.00000 0.00161 -0.00047
Nb15 -0.00003 -0.00151 0.00011
Nb16 -0.00057 -0.00079 0.00044
Nb17 -0.00006 -0.00043 0.00092
Nb18 -0.00002 0.00069 -0.00056
Nb19 -0.00005 -0.00069 -0.00080
Nb20 -0.00052 -0.00169 0.00044
Pt1 0.00002 0.00042 0.00023
Pt2 0.00008 0.00027 0.00122
Pt3 -0.00139 0.02073 -0.00005
Pt4 0.00003 -0.00054 -0.00121
Pt5 -0.00049 0.00967 -0.00067
Pt6 0.00015 -0.00100 0.00142
Pt7 -0.00002 -0.00041 0.00022
Pt8 -0.00006 -0.00025 0.00125
Pt9 0.02321 -0.00181 -0.00002
Pt10 0.00001 0.00059 -0.00128
Pt11 0.01090 -0.00070 -0.00055
Pt12 0.00009 0.00129 0.00116

Sr2 moved by -0.01046 -0.01075 0.00000; energy -255880.072540
Sr1 0.00082 -0.00030 -0.00017
Sr2 0.05968 0.05793 -0.00017
Sr3 0.00095 0.00208 -0.00019
Sr4 -0.02983 -0.03227 -0.00029
Nb1 0.00000 0.00001 0.00061
Nb2 -0.00002 0.00017 -0.00002
Nb3 0.00001 0.00133 -0.00100
Nb4 -0.00010 -0.00171 -0.00054
Nb5 0.00001 0.00136 0.00009
Nb6 -0.00020 0.00067 0.00027
Nb7 -0.00005 0.00045 0.00091
Nb8 0.00005 -0.00054 -0.00048
Nb9 0.00000 0.00069 -0.00079
Nb10 -0.00003 0.00224 0.00051
Nb11 -0.00005 -0.00002 0.00064
Nb12 -0.00001 -0.00020 -0.00005
Nb13 0.00003 -0.00128 -0.00102
Nb14 0.00000 0.00157 -0.00054
Nb15 0.00003 -0.00131 0.00004
Nb16 0.00057 -0.00037 0.00041
Nb17 0.00006 -0.00051 0.00084
Nb18 0.00002 0.00059 -0.00052
Nb19 0.00005 -0.00060 -0.00080
Nb20 0.00052 -0.00172 0.00027
Pt1 -0.00002 0.00041 0.00020
Pt2 -0.00008 0.00043 0.00127
Pt3 0.00139 -0.02082 0.00008
Pt4 -0.00003 -0.00063 -0.00119
Pt5 0.00050 -0.01045 -0.00046
Pt6 -0.00015 -0.00140 0.00102
Pt7 0.00002 -0.00042 0.00021
Pt8 0.00006 -0.00045 0.00124
Pt9 -0.02321 0.00189 0.00003
Pt10 -0.00001 0.00058 -0.00113
Pt11 -0.01090 0.00147 -0.00057
Pt12 -0.00009 0.00112 0.00129

Sr2 moved by 0.00000 0.00000 0.01500; energy -255880.072458
Sr1 0.00000 -0.00098 0.01329
Sr2 0.00000 -0.00009 -0.07153
Sr3 0.00000 0.00097 0.00291
Sr4 0.00000 0.00023 -0.01677
Nb1 0.00000 -0.00008 0.00062
Nb2 0.00000 0.00023 0.00001
Nb3 0.00000 0.00132 -0.00090
Nb4 0.00000 -0.00146 -0.00066
Nb5 0.00000 0.00150 -0.00009
Nb6 0.00000 -0.00014 0.02564
Nb7 0.00000 0.00048 0.00062
Nb8 0.00000 -0.00051 -0.00039
Nb9 0.00000 0.00047 -0.00063
Nb10 0.00000 0.00173 -0.00041
Nb11 0.00000 0.00007 0.00041
Nb12 0.00000 -0.00028 0.00011
Nb13 0.00000 -0.00138 -0.00083
Nb14 0.00000 0.00149 -0.00039
Nb15 0.00000 -0.00148 0.00003
Nb16 0.00000 0.00000 0.00579
Nb17 0.00000 -0.00013 0.00055
Nb18 0.00000 0.00052 -0.00046
Nb19 0.00000 -0.00054 -0.00083
Nb20 0.00000 -0.00183 -0.00021
Pt1 0.00000 0.00045 0.00017
Pt2 0.00000 0.00025 -0.00016
Pt3 0.00000 -0.00008 0.01637
Pt4 0.00000 -0.00060 -0.00127
Pt5 0.00000 -0.00040 0.00323
Pt6 0.00000 -0.00152 0.00134
Pt7 0.00000 -0.00037 0.00012
Pt8 0.00000 -0.00025 -0.00031
Pt9 0.00000 0.00003 0.01991
Pt10 0.00000 0.00061 -0.00123
Pt11 0.00000 0.00039 0.00509
Pt12 0.00000 0.00137 0.00088

Sr2 moved by 0.00000 0.00000 -0.01500; energy -255880.072782
Sr1 0.00000 -0.00094 -0.01435
Sr2 0.00000 -0.00041 0.07151
Sr3 0.00000 0.00095 -0.00365
Sr4 0.00000 0.00027 0.01666
Nb1 0.00000 0.00004 0.00057
Nb2 0.00000 0.00016 -0.00009
Nb3 0.00000 0.00130 -0.00116
Nb4 0.00000 -0.00173 -0.00035
Nb5 0.00000 0.00132 0.00026
Nb6 0.00000 0.00129 -0.02415
Nb7 0.00000 0.00045 0.00113
Nb8 0.00000 -0.00076 -0.00068
Nb9 0.00000 0.00082 -0.00097
Nb10 0.00000 0.00170 0.00109
Nb11 0.00000 -0.00003 0.00076
Nb12 0.00000 -0.00010 -0.00019
Nb13 0.00000 -0.00124 -0.00124
Nb14 0.00000 0.00170 -0.00063
Nb15 0.00000 -0.00135 0.00013
Nb16 0.00000 -0.00115 -0.00486
Nb17 0.00000 -0.00081 0.00122
Nb18 0.00000 0.00075 -0.00061
Nb19 0.00000 -0.00075 -0.00077
Nb20 0.00000 -0.00159 0.00088
Pt1 0.00000 0.00038 0.00028
Pt2 0.00000 0.00045 0.00275
Pt3 0.00000 0.00000 -0.01644
Pt4 0.00000 -0.00057 -0.00114
Pt5 0.00000 -0.00038 -0.00439
Pt6 0.00000 -0.00088 0.00110
Pt7 0.00000 -0.00046 0.00033
Pt8 0.00000 -0.00045 0.00290
Pt9 0.00000 0.00006 -0.02006
Pt10 0.00000 0.00056 -0.00118
Pt11 0.00000 0.00039 -0.00619
Pt12 0.00000 0.00104 0.00155

Nb1 moved by 0.01046 0.01075 0.00000; energy -255880.072206
Sr1 0.00011 -0.00102 -0.00033
Sr2 -0.00001 -0.00028 -0.00033
Sr3 -0.00011 0.00109 -0.00021
Sr4 0.00005 0.00029 -0.00033
Nb1 -0.08240 -0.09170 -0.02112
Nb2 -0.00154 -0.00243 0.00709
Nb3 0.00860 0.03190 0.00554
Nb4 -0.00835 -0.00786 -0.00726
Nb5 -0.00163 0.00202 -0.00260
Nb6 0.00009 0.00062 0.00038
Nb7 -0.00017 0.00069 0.00086
Nb8 0.00018 -0.00067 -0.00091
Nb9 0.00083 0.00167 -0.00002
Nb10 0.00013 0.00156 0.00052
Nb11 0.02424 0.02740 0.00118
Nb12 0.00720 0.00674 0.00679
Nb13 0.03305 0.00953 -0.00004
Nb14 -0.00580 -0.00214 0.00009
Nb15 0.00190 -0.00195 -0.00203
Nb16 -0.00014 -0.00059 0.00032
Nb17 0.00003 -0.00042 0.00078
Nb18 0.00000 0.00088 -0.00017
Nb19 -0.00116 -0.00223 -0.00103
Nb20 0.00014 -0.00167 0.00038
Pt1 -0.00960 0.03338 0.01067
Pt2 0.00044 0.00012 0.00101
Pt3 0.00000 -0.00010 0.00026
Pt4 0.00002 -0.00013 -0.00114
Pt5 0.00014 -0.00036 -0.00054
Pt6 0.00018 -0.00156 0.00102
Pt7 0.03409 -0.00517 0.00032
Pt8 0.00037 0.00024 0.00159
Pt9 -0.00007 0.00003 0.00026
Pt10 -0.00023 0.00036 -0.00115
Pt11 -0.00009 0.00042 -0.00061
Pt12 -0.00047 0.00136 0.00073

Nb1 moved by -0.01046 -0.01075 0.00000; energy -255880.072268
Sr1 -0.00010 -0.00089 0.00006
Sr2 0.00000 -0.00022 -0.00025
Sr3 0.00011 0.00083 -0.00004
Sr4 -0.00005 0.00021 -0.00025
Nb1 0.08250 0.09214 0.02317
Nb2 0.00132 0.00268 -0.00743
Nb3 -0.00871 -0.02927 -0.00700
Nb4 0.00841 0.00474 0.00628
Nb5 0.00165 0.00070 0.00288
Nb6 -0.00009 0.00056 0.00045
Nb7 0.00018 0.00024 0.00091
Nb8 -0.00015 -0.00060 -0.00014
Nb9 -0.00081 -0.00042 -0.00167
Nb10 -0.00013 0.00185 0.00017
Nb11 -0.02416 -0.02714 0.00008
Nb12 -0.00717 -0.00719 -0.00715
Nb13 -0.03317 -0.01237 -0.00144
Nb14 0.00589 0.00537 -0.00093
Nb15 -0.00186 -0.00067 0.00229
Nb16 0.00014 -0.00058 0.00051
Nb17 -0.00003 -0.00053 0.00100
Nb18 -0.00001 0.00038 -0.00090
Nb19 0.00114 0.00097 -0.00055
Nb20 -0.00015 -0.00174 0.00034
Pt1 0.00996 -0.03340 -0.01127
Pt2 -0.00042 0.00058 0.00148
Pt3 0.00000 0.00002 0.00019
Pt4 -0.00003 -0.00105 -0.00124
Pt5 -0.00014 -0.00042 -0.00083
Pt6 -0.00019 -0.00085 0.00139
Pt7 -0.03440 0.00474 -0.00088
Pt8 -0.00038 -0.00095 0.00087
Pt9 0.00007 0.00005 0.00019
Pt10 0.00022 0.00081 -0.00123
Pt11 0.00010 0.00036 -0.00077
Pt12 0.00047 0.00104 0.00170

Nb1 moved by 0.00000 0.00000 0.01500; energy -255880.072034
Sr1 0.00000 -0.00087 0.00007
Sr2 0.00000 -0.00028 -0.00026
Sr3 0.00000 0.00094 -0.00062
Sr4 0.00000 0.00032 -0.00047
Nb1 0.00000 -0.03029 -0.16560
Nb2 0.00000 -0.00917 0.04282
Nb3 0.00000 0.00400 0.03099
Nb4 0.00000 -0.00436 0.01726
Nb5 0.00000 0.00118 0.00129
Nb6 0.00000 0.00047 0.00014
Nb7 0.00000 0.00049 0.00144
Nb8 0.00000 -0.00103 0.00190
Nb9 0.00000 -0.00192 -0.00443
Nb10 0.00000 0.00190 -0.00004
Nb11 0.00000 -0.00089 -0.00034
Nb12 0.00000 0.00837 0.00008
Nb13 0.00000 -0.00438 0.03445
Nb14 0.00000 0.00278 0.01533
Nb15 0.00000 0.00265 0.00257
Nb16 0.00000 -0.00088 0.00005
Nb17 0.00000 -0.00036 0.00078
Nb18 0.00000 0.00140 0.00087
Nb19 0.00000 -0.00049 -0.00119
Nb20 0.00000 -0.00121 0.00087
Pt1 0.00000 0.02172 0.01245
Pt2 0.00000 0.00026 0.00007
Pt3 0.00000 -0.00008 0.00031
Pt4 0.00000 -0.00093 -0.00238
Pt5 0.00000 -0.00048 -0.00073
Pt6 0.00000 -0.00168 0.00083
Pt7 0.00000 0.01182 0.01466
Pt8 0.00000 -0.00030 -0.00078
Pt9 0.00000 0.00005 0.00034
Pt10 0.00000 -0.00018 -0.00252
Pt11 0.00000 0.00048 -0.00036
Pt12 0.00000 0.00096 0.00014

Nb1 moved by 0.00000 0.00000 -0.01500; energy -255880.071801
Sr1 0.00000 -0.00105 -0.00033
Sr2 0.00000 -0.00022 -0.00032
Sr3 0.00000 0.00098 0.00035
Sr4 0.00000 0.00018 -0.00011
Nb1 0.00000 0.03148 0.16571
Nb2 0.00000 0.00964 -0.04404
Nb3 0.00000 -0.00088 -0.03223
Nb4 0.00000 0.00104 -0.01689
Nb5 0.00000 0.00162 -0.00116
Nb6 0.00000 0.00072 0.00066
Nb7 0.00000 0.00043 0.00043
Nb8 0.00000 -0.00017 -0.00310
Nb9 0.00000 0.00317 0.00286
Nb10 0.00000 0.00150 0.00071
Nb11 0.00000 0.00065 0.00137
Nb12 0.00000 -0.00895 -0.00024
Nb13 0.00000 0.00141 -0.03533
Nb14 0.00000 0.00042 -0.01582
Nb15 0.00000 -0.00550 -0.00247
Nb16 0.00000 -0.00031 0.00080
Nb17 0.00000 -0.00058 0.00102
Nb18 0.00000 -0.00021 -0.00198
Nb19 0.00000 -0.00071 -0.00039
Nb20 0.00000 -0.00218 -0.00016
Pt1 0.00000 -0.02189 -0.01266
Pt2 0.00000 0.00042 0.00230
Pt3 0.00000 -0.00001 0.00014
Pt4 0.00000 -0.00019 0.00002
Pt5 0.00000 -0.00030 -0.00065
Pt6 0.00000 -0.00072 0.00162
Pt7 0.00000 -0.01256 -0.01481
Pt8 0.00000 -0.00036 0.00313
Pt9 0.00000 0.00004 0.00012
Pt10 0.00000 0.00135 0.00020
Pt11 0.00000 0.00030 -0.00101
Pt12 0.00000 0.00143 0.00228

Nb2 moved by 0.01046 0.01075 0.00000; energy -255880.072195
Sr1 0.00007 -0.00090 -0.00034
Sr2 0.00002 -0.00023 -0.00027
Sr3 0.00003 0.00098 -0.00018
Sr4 0.00001 0.00026 -0.00023
Nb1 -0.00152 -0.00265 -0.00603
Nb2 -0.08688 -0.09504 0.02568
Nb3 -0.00208 0.00245 0.00121
Nb4 0.00059 -0.00094 -0.00108
Nb5 0.01175 0.03333 -0.00620
Nb6 -0.00008 0.00071 0.00056
Nb7 -0.00021 0.00074 -0.00023
Nb8 -0.00083 -0.00080 0.00129
Nb9 -0.00996 -0.00694 0.00068
Nb10 -0.00006 0.00131 0.00050
Nb11 0.00720 0.00699 -0.00551
Nb12 0.02384 0.02635 -0.00212
Nb13 0.00114 -0.00279 0.00082
Nb14 -0.00004 0.00109 -0.00016
Nb15 0.03389 0.00932 0.00205
Nb16 0.00021 -0.00043 0.00040
Nb17 -0.00004 -0.00041 0.00016
Nb18 0.00068 0.00119 -0.00052
Nb19 -0.00390 -0.00315 -0.00182
Nb20 0.00028 -0.00181 0.00055
Pt1 -0.01019 0.03619 -0.01061
Pt2 -0.00052 0.00052 0.00156
Pt3 0.00000 -0.00002 0.00025
Pt4 0.00135 -0.00131 -0.00060
Pt5 0.00006 -0.00034 -0.00076
Pt6 -0.00005 -0.00066 0.00115
Pt7 0.03505 -0.00500 -0.00122
Pt8 0.00026 -0.00062 0.00142
Pt9 0.00001 0.00003 0.00027
Pt10 -0.00036 0.00124 -0.00089
Pt11 -0.00007 0.00035 -0.00080
Pt12 0.00037 0.00099 0.00104

Nb2 moved by -0.01046 -0.01075 0.00000; energy -255880.072190
Sr1 -0.00007 -0.00102 0.00007
Sr2 -0.00002 -0.00027 -0.00032
Sr3 -0.00003 0.00094 -0.00010
Sr4 -0.00001 0.00024 -0.00036
Nb1 0.00134 0.00246 0.00746
Nb2 0.08694 0.09598 -0.02675
Nb3 0.00207 0.00013 -0.00333
Nb4 -0.00058 -0.00228 0.00008
Nb5 -0.01188 -0.03051 0.00588
Nb6 0.00008 0.00045 0.00025
Nb7 0.00022 0.00021 0.00200
Nb8 0.00077 -0.00051 -0.00231
Nb9 0.00999 0.00819 -0.00239
Nb10 0.00007 0.00212 0.00021
Nb11 -0.00717 -0.00693 0.00691
Nb12 -0.02363 -0.02646 0.00171
Nb13 -0.00113 0.00035 -0.00295
Nb14 0.00008 0.00204 -0.00091
Nb15 -0.03401 -0.01243 -0.00235
Nb16 -0.00022 -0.00074 0.00043
Nb17 0.00002 -0.00053 0.00160
Nb18 -0.00066 0.00008 -0.00044
Nb19 0.00409 0.00202 0.00007
Nb20 -0.00027 -0.00160 0.00017
Pt1 0.01053 -0.03621 0.01212
Pt2 0.00051 0.00017 0.00091
Pt3 0.00000 -0.00006 0.00021
Pt4 -0.00139 0.00017 -0.00187
Pt5 -0.00005 -0.00044 -0.00059
Pt6 0.00006 -0.00172 0.00130
Pt7 -0.03551 0.00451 0.00272
Pt8 -0.00027 -0.00005 0.00106
Pt9 -0.00001 0.00005 0.00019
Pt10 0.00042 -0.00014 -0.00152
Pt11 0.00008 0.00043 -0.00055
Pt12 -0.00035 0.00138 0.00136

Nb2 moved by 0.00000 0.00000 0.01500; energy -255880.072018
Sr1 0.00000 -0.00088 -0.00008
Sr2 0.00000 -0.00026 -0.00025
Sr3 0.00000 0.00089 -0.00017
Sr4 0.00000 0.00023 -0.00015
Nb1 0.00000 0.01017 0.04462
Nb2 0.00000 0.03726 -0.16272
Nb3 0.00000 0.00279 0.00037
Nb4 0.00000 -0.00180 -0.00345
Nb5 0.00000 0.00202 0.02682
Nb6 0.00000 0.00010 -0.00066
Nb7 0.00000 0.00059 0.00533
Nb8 0.00000 0.00151 -0.00706
Nb9 0.00000 -0.00693 0.01806
Nb10 0.00000 0.00197 -0.00070
Nb11 0.00000 -0.00976 0.00077
Nb12 0.00000 0.00233 0.00345
Nb13 0.00000 -0.00445 0.00175
Nb14 0.00000 0.00317 -0.00175
Nb15 0.00000 -0.00325 0.03014
Nb16 0.00000 -0.00090 0.00146
Nb17 0.00000 -0.00081 0.00057
Nb18 0.00000 0.00031 -0.00270
Nb19 0.00000 -0.00415 0.01481
Nb20 0.00000 -0.00121 0.00023
Pt1 0.00000 -0.02046 0.01315
Pt2 0.00000 0.00035 0.00010
Pt3 0.00000 -0.00007 0.00006
Pt4 0.00000 0.00333 0.00259
Pt5 0.00000 -0.00025 -0.00053
Pt6 0.00000 -0.00284 0.00098
Pt7 0.00000 -0.01332 0.01357
Pt8 0.00000 -0.00046 0.00085
Pt9 0.00000 0.00006 0.00018
Pt10 0.00000 0.00215 -0.00094
Pt11 0.00000 0.00033 -0.00073
Pt12 0.00000 0.00222 0.00201

Nb2 moved by 0.00000 0.00000 -0.01500; energy -255880.071849
Sr1 0.00000 -0.00104 -0.00017
Sr2 0.00000 -0.00024 -0.00035
Sr3 0.00000 0.00104 -0.00010
Sr4 0.00000 0.00027 -0.00044
Nb1 0.00000 -0.01007 -0.04224
Nb2 0.00000 -0.03588 0.16324
Nb3 0.00000 -0.00031 -0.00240
Nb4 0.00000 -0.00131 0.00225
Nb5 0.00000 0.00137 -0.02734
Nb6 0.00000 0.00106 0.00150
Nb7 0.00000 0.00035 -0.00365
Nb8 0.00000 -0.00281 0.00614
Nb9 0.00000 0.00844 -0.02074
Nb10 0.00000 0.00143 0.00139
Nb11 0.00000 0.00968 0.00044
Nb12 0.00000 -0.00301 -0.00371
Nb13 0.00000 0.00183 -0.00370
Nb14 0.00000 0.00003 0.00073
Nb15 0.00000 0.00031 -0.03096
Nb16 0.00000 -0.00025 -0.00065
Nb17 0.00000 -0.00013 0.00116
Nb18 0.00000 0.00086 0.00156
Nb19 0.00000 0.00254 -0.01667
Nb20 0.00000 -0.00220 0.00050
Pt1 0.00000 0.02018 -0.01209
Pt2 0.00000 0.00035 0.00233
Pt3 0.00000 -0.00002 0.00040
Pt4 0.00000 -0.00442 -0.00492
Pt5 0.00000 -0.00056 -0.00084
Pt6 0.00000 0.00046 0.00152
Pt7 0.00000 0.01255 -0.01247
Pt8 0.00000 -0.00023 0.00165
Pt9 0.00000 0.00003 0.00029
Pt10 0.00000 -0.00093 -0.00145
Pt11 0.00000 0.00046 -0.00063
Pt12 0.00000 0.00019 0.00043

Nb3 moved by 0.01046 0.01075 0.00000; energy -255880.071957
Sr1 0.00009 -0.00152 -0.00012
Sr2 -0.00001 -0.00027 -0.00028
Sr3 -0.00053 0.00100 -0.00023
Sr4 -0.00003 0.00022 -0.00024
Nb1 0.00869 0.03053 0.00173
Nb2 -0.00207 0.00138 0.00098
Nb3 -0.11610 -0.11279 -0.00236
Nb4 0.01192 0.02330 0.00272
Nb5 -0.00166 -0.00041 0.00023
Nb6 0.00006 0.00061 0.00020
Nb7 0.00004 0.00043 0.00054
Nb8 -0.00021 -0.00047 -0.00025
Nb9 0.00012 0.00112 -0.00073
Nb10 0.00006 0.00176 0.00068
Nb11 0.03291 0.01095 0.00207
Nb12 0.00118 -0.00177 0.00211
Nb13 0.03405 0.03766 -0.00410
Nb14 0.02772 0.01473 -0.00052
Nb15 -0.00082 -0.00242 0.00012
Nb16 -0.00014 -0.00061 0.00036
Nb17 0.00018 -0.00047 0.00097
Nb18 0.00021 0.00044 0.00006
Nb19 -0.00046 0.00006 -0.00096
Nb20 -0.00014 -0.00193 0.00031
Pt1 0.00306 0.00068 -0.00296
Pt2 -0.00036 -0.00118 0.00107
Pt3 0.00006 -0.00001 0.00019
Pt4 0.00023 -0.00073 -0.00100
Pt5 -0.00008 -0.00052 -0.00040
Pt6 0.00010 -0.00093 0.00095
Pt7 0.00087 -0.00082 -0.00052
Pt8 0.00091 -0.00069 0.00031
Pt9 0.00002 0.00009 0.00019
Pt10 0.00013 0.00073 -0.00157
Pt11 0.00008 0.00057 -0.00073
Pt12 -0.00008 0.00130 0.00120

Nb3 moved by -0.01046 -0.01075 0.00000; energy -255880.071926
Sr1 -0.00008 -0.00039 -0.00015
Sr2 0.00001 -0.00023 -0.00030
Sr3 0.00052 0.00093 -0.00003
Sr4 0.00003 0.00028 -0.00034
Nb1 -0.00861 -0.03064 -0.00175
Nb2 0.00207 -0.00094 -0.00125
Nb3 0.11631 0.11602 0.00056
Nb4 -0.01196 -0.02649 -0.00268
Nb5 0.00156 0.00322 0.00006
Nb6 -0.00005 0.00056 0.00064
Nb7 -0.00003 0.00053 0.00123
Nb8 0.00022 -0.00081 -0.00087
Nb9 -0.00009 0.00016 -0.00082
Nb10 -0.00006 0.00164 0.00002
Nb11 -0.03332 -0.01092 -0.00209
Nb12 -0.00109 0.00136 -0.00239
Nb13 -0.03396 -0.04042 0.00213
Nb14 -0.02774 -0.01176 0.00067
Nb15 0.00088 -0.00039 0.00008
Nb16 0.00013 -0.00057 0.00048
Nb17 -0.00018 -0.00049 0.00079
Nb18 -0.00022 0.00083 -0.00117
Nb19 0.00043 -0.00134 -0.00063
Nb20 0.00014 -0.00147 0.00040
Pt1 -0.00306 -0.00001 0.00393
Pt2 0.00031 0.00184 0.00068
Pt3 -0.00006 -0.00008 0.00029
Pt4 -0.00020 -0.00046 -0.00138
Pt5 0.00009 -0.00026 -0.00098
Pt6 -0.00011 -0.00146 0.00151
Pt7 -0.00083 -0.00004 0.00110
Pt8 -0.00089 0.00002 0.00218
Pt9 -0.00002 0.00000 0.00028
Pt10 -0.00015 0.00044 -0.00078
Pt11 -0.00008 0.00022 -0.00064
Pt12 0.00008 0.00110 0.00123

Nb3 moved by 0.00000 0.00000 0.01500; energy -255880.071597
Sr1 0.00000 -0.00099 -0.00041
Sr2 0.00000 -0.00029 -0.00016
Sr3 0.00000 0.00115 -0.00108
Sr4 0.00000 0.00026 -0.00007
Nb1 0.00000 0.00868 0.03154
Nb2 0.00000 0.00341 0.00130
Nb3 0.00000 -0.00064 -0.21128
Nb4 0.00000 -0.00133 0.02649
Nb5 0.00000 0.00099 0.00666
Nb6 0.00000 0.00092 0.00081
Nb7 0.00000 0.00007 0.00074
Nb8 0.00000 -0.00057 -0.00085
Nb9 0.00000 0.00020 -0.00204
Nb10 0.00000 0.00137 0.00105
Nb11 0.00000 -0.00103 0.03477
Nb12 0.00000 -0.00283 0.00257
Nb13 0.00000 0.00294 -0.01648
Nb14 0.00000 -0.00144 0.03291
Nb15 0.00000 -0.00149 -0.00257
Nb16 0.00000 -0.00055 0.00115
Nb17 0.00000 -0.00035 0.00064
Nb18 0.00000 0.00021 -0.00096
Nb19 0.00000 -0.00134 -0.00052
Nb20 0.00000 -0.00210 -0.00128
Pt1 0.00000 -0.00358 0.03462
Pt2 0.00000 -0.00009 0.05466
Pt3 0.00000 -0.00004 -0.00088
Pt4 0.00000 -0.00072 0.00018
Pt5 0.00000 -0.00032 -0.00042
Pt6 0.00000 -0.00076 0.00076
Pt7 0.00000 -0.00309 0.00421
Pt8 0.00000 -0.00042 0.00481
Pt9 0.00000 0.00003 -0.00017
Pt10 0.00000 0.00200 -0.00176
Pt11 0.00000 0.00031 -0.00168
Pt12 0.00000 0.00142 0.00272

Nb3 moved by 0.00000 0.00000 -0.01500; energy -255880.071563
Sr1 0.00000 -0.00093 0.00017
Sr2 0.00000 -0.00021 -0.00041
Sr3 0.00000 0.00077 0.00086
Sr4 0.00000 0.00024 -0.00049
Nb1 0.00000 -0.00882 -0.03166
Nb2 0.00000 -0.00291 -0.00147
Nb3 0.00000 0.00342 0.20763
Nb4 0.00000 -0.00191 -0.02587
Nb5 0.00000 0.00188 -0.00675
Nb6 0.00000 0.00025 0.00001
Nb7 0.00000 0.00088 0.00105
Nb8 0.00000 -0.00064 -0.00024
Nb9 0.00000 0.00110 0.00034
Nb10 0.00000 0.00201 -0.00033
Nb11 0.00000 0.00093 -0.03497
Nb12 0.00000 0.00242 -0.00287
Nb13 0.00000 -0.00575 0.01468
Nb14 0.00000 0.00461 -0.03204
Nb15 0.00000 -0.00141 0.00295
Nb16 0.00000 -0.00063 -0.00029
Nb17 0.00000 -0.00060 0.00112
Nb18 0.00000 0.00103 -0.00015
Nb19 0.00000 0.00005 -0.00116
Nb20 0.00000 -0.00129 0.00194
Pt1 0.00000 0.00456 -0.03492
Pt2 0.00000 0.00079 -0.05098
Pt3 0.00000 -0.00005 0.00130
Pt4 0.00000 -0.00049 -0.00250
Pt5 0.00000 -0.00046 -0.00097
Pt6 0.00000 -0.00162 0.00172
Pt7 0.00000 0.00234 -0.00344
Pt8 0.00000 -0.00024 -0.00247
Pt9 0.00000 0.00005 0.00064
Pt10 0.00000 -0.00079 -0.00048
Pt11 0.00000 0.00048 0.00030
Pt12 0.00000 0.00095 -0.00026

Nb4 moved by 0.01046 0.01075 0.00000; energy -255880.072100
Sr1 0.00023 -0.00095 0.00034
Sr2 0.00010 -0.00013 -0.00020
Sr3 -0.00055 0.00075 0.00063
Sr4 0.00000 0.00027 -0.00021
Nb1 -0.00831 -0.00635 -0.00127
Nb2 0.00059 0.00087 -0.00025
Nb3 0.01198 0.02621 -0.00118
Nb4 -0.09855 -0.09368 -0.00060
Nb5 0.00068 0.00166 0.00010
Nb6 0.00005 0.00057 0.00043
Nb7 0.00001 0.00043 0.00121
Nb8 0.00007 -0.00062 -0.00070
Nb9 0.00037 0.00056 -0.00131
Nb10 -0.00012 0.00167 0.00013
Nb11 -0.00585 -0.00366 -0.00037
Nb12 -0.00008 -0.00067 -0.00118
Nb13 0.02768 0.01187 0.00081
Nb14 0.02302 0.02211 -0.00066
Nb15 -0.00100 -0.00077 0.00056
Nb16 0.00008 -0.00052 0.00037
Nb17 -0.00016 -0.00057 0.00097
Nb18 -0.00005 0.00060 -0.00112
Nb19 0.00029 -0.00077 -0.00093
Nb20 0.00002 -0.00157 0.00038
Pt1 0.00094 -0.00005 0.00094
Pt2 0.00421 0.03844 0.00188
Pt3 -0.00008 -0.00016 -0.00003
Pt4 -0.00033 -0.00032 -0.00100
Pt5 0.00000 -0.00038 -0.00096
Pt6 0.00003 -0.00132 0.00145
Pt7 -0.00069 0.00061 0.00004
Pt8 0.04529 0.00407 0.00177
Pt9 -0.00016 0.00002 0.00000
Pt10 0.00029 0.00022 -0.00066
Pt11 -0.00003 0.00033 -0.00068
Pt12 0.00002 0.00128 0.00133

Nb4 moved by -0.01046 -0.01075 0.00000; energy -255880.072198
Sr1 -0.00024 -0.00098 -0.00091
Sr2 -0.00010 -0.00037 -0.00039
Sr3 0.00055 0.00118 -0.00087
Sr4 0.00000 0.00023 -0.00037
Nb1 0.00846 0.00625 0.00259
Nb2 -0.00058 -0.00047 0.00010
Nb3 -0.01191 -0.02359 -0.00160
Nb4 0.09853 0.09055 -0.00143
Nb5 -0.00066 0.00111 0.00007
Nb6 -0.00006 0.00060 0.00039
Nb7 -0.00001 0.00050 0.00053
Nb8 -0.00005 -0.00065 -0.00038
Nb9 -0.00038 0.00074 -0.00030
Nb10 0.00012 0.00174 0.00058
Nb11 0.00584 0.00386 0.00132
Nb12 0.00004 0.00028 0.00107
Nb13 -0.02777 -0.01464 -0.00352
Nb14 -0.02310 -0.01892 -0.00046
Nb15 0.00100 -0.00200 -0.00036
Nb16 -0.00008 -0.00064 0.00046
Nb17 0.00015 -0.00038 0.00078
Nb18 0.00002 0.00067 0.00003
Nb19 -0.00028 -0.00051 -0.00067
Nb20 -0.00002 -0.00183 0.00034
Pt1 -0.00096 0.00074 -0.00046
Pt2 -0.00420 -0.03776 0.00193
Pt3 0.00008 0.00007 0.00050
Pt4 0.00035 -0.00085 -0.00138
Pt5 0.00000 -0.00040 -0.00037
Pt6 -0.00003 -0.00109 0.00100
Pt7 0.00067 -0.00136 0.00042
Pt8 -0.04527 -0.00467 0.00217
Pt9 0.00016 0.00007 0.00045
Pt10 -0.00030 0.00095 -0.00172
Pt11 0.00003 0.00045 -0.00066
Pt12 -0.00001 0.00113 0.00112

Nb4 moved by 0.00000 0.00000 0.01500; energy -255880.071841
Sr1 0.00000 -0.00089 0.02438
Sr2 0.00000 -0.00021 -0.00045
Sr3 0.00000 0.00089 0.00476
Sr4 0.00000 0.00021 -0.00017
Nb1 0.00000 -0.00941 0.01705
Nb2 0.00000 -0.00065 -0.00276
Nb3 0.00000 0.00502 0.02457
Nb4 0.00000 -0.00104 -0.15248
Nb5 0.00000 0.00207 0.00140
Nb6 0.00000 0.00059 -0.00043
Nb7 0.00000 0.00056 0.00051
Nb8 0.00000 -0.00057 -0.00096
Nb9 0.00000 0.00139 -0.00070
Nb10 0.00000 0.00154 0.00129
Nb11 0.00000 -0.00072 0.01604
Nb12 0.00000 -0.00072 -0.00138
Nb13 0.00000 -0.00045 0.03083
Nb14 0.00000 0.00170 -0.01142
Nb15 0.00000 -0.00195 -0.00025
Nb16 0.00000 -0.00023 -0.00017
Nb17 0.00000 -0.00077 0.00071
Nb18 0.00000 0.00060 -0.00033
Nb19 0.00000 -0.00098 -0.00151
Nb20 0.00000 -0.00198 0.00079
Pt1 0.00000 0.00393 0.00250
Pt2 0.00000 0.00028 0.02094
Pt3 0.00000 -0.00007 0.00026
Pt4 0.00000 0.00047 -0.00102
Pt5 0.00000 -0.00053 -0.00025
Pt6 0.00000 -0.00104 0.00092
Pt7 0.00000 0.00067 0.00289
Pt8 0.00000 0.00055 0.02477
Pt9 0.00000 0.00009 0.00004
Pt10 0.00000 -0.00003 -0.00175
Pt11 0.00000 0.00045 -0.00070
Pt12 0.00000 0.00126 0.00209

Nb4 moved by 0.00000 0.00000 -0.01500; energy -255880.072180
Sr1 0.00000 -0.00103 -0.02419
Sr2 0.00000 -0.00029 -0.00013
Sr3 0.00000 0.00104 -0.00520
Sr4 0.00000 0.00030 -0.00042
Nb1 0.00000 0.00949 -0.01710
Nb2 0.00000 0.00097 0.00295
Nb3 0.00000 -0.00250 -0.02780
Nb4 0.00000 -0.00220 0.15344
Nb5 0.00000 0.00075 -0.00124
Nb6 0.00000 0.00057 0.00126
Nb7 0.00000 0.00038 0.00129
Nb8 0.00000 -0.00070 -0.00006
Nb9 0.00000 -0.00011 -0.00106
Nb10 0.00000 0.00187 -0.00063
Nb11 0.00000 0.00069 -0.01510
Nb12 0.00000 0.00033 0.00111
Nb13 0.00000 -0.00211 -0.03413
Nb14 0.00000 0.00142 0.01032
Nb15 0.00000 -0.00090 0.00040
Nb16 0.00000 -0.00093 0.00101
Nb17 0.00000 -0.00017 0.00105
Nb18 0.00000 0.00067 -0.00076
Nb19 0.00000 -0.00024 -0.00006
Nb20 0.00000 -0.00143 -0.00006
Pt1 0.00000 -0.00320 -0.00193
Pt2 0.00000 0.00036 -0.01777
Pt3 0.00000 -0.00003 0.00025
Pt4 0.00000 -0.00164 -0.00132
Pt5 0.00000 -0.00024 -0.00112
Pt6 0.00000 -0.00137 0.00154
Pt7 0.00000 -0.00128 -0.00239
Pt8 0.00000 -0.00114 -0.02166
Pt9 0.00000 0.00000 0.00046
Pt10 0.00000 0.00119 -0.00064
Pt11 0.00000 0.00033 -0.00064
Pt12 0.00000 0.00115 0.00035

Nb5 moved by 0.01046 0.01075 0.00000; energy -255880.071834
Sr1 -0.00016 -0.00101 0.00001
Sr2 -0.00002 -0.00020 -0.00023
Sr3 0.00013 0.00093 -0.00001
Sr4 -0.00003 0.00015 -0.00025
Nb1 -0.00161 0.00066 0.00049
Nb2 0.01174 0.03213 0.00079
Nb3 -0.00160 -0.00053 -0.00143
Nb4 0.00067 -0.00132 -0.00005
Nb5 -0.12813 -0.11775 -0.00047
Nb6 0.00006 0.00019 0.00048
Nb7 -0.00026 0.00088 0.00052
Nb8 0.00010 -0.00334 -0.00031
Nb9 0.00924 0.03494 0.00174
Nb10 -0.00020 0.00241 0.00022
Nb11 0.00187 -0.00060 -0.00229
Nb12 0.03388 0.01066 0.00179
Nb13 -0.00086 -0.00233 -0.00101
Nb14 -0.00100 0.00222 -0.00012
Nb15 0.03038 0.03540 -0.00215
Nb16 0.00025 -0.00032 0.00079
Nb17 0.00017 -0.00135 0.00001
Nb18 -0.00226 0.00154 0.00156
Nb19 0.04089 0.00741 -0.00145
Nb20 0.00023 -0.00176 0.00045
Pt1 0.00215 -0.00002 0.00307
Pt2 0.00057 0.00041 0.00120
Pt3 -0.00003 -0.00005 0.00017
Pt4 0.00176 -0.00127 -0.00491
Pt5 0.00005 -0.00029 -0.00094
Pt6 -0.00040 -0.00074 0.00117
Pt7 0.00104 -0.00010 0.00001
Pt8 -0.00045 -0.00033 0.00125
Pt9 0.00003 0.00005 0.00015
Pt10 0.00248 0.00280 -0.00147
Pt11 -0.00011 0.00020 -0.00079
Pt12 -0.00056 0.00034 0.00198

Nb5 moved by -0.01046 -0.01075 0.00000; energy -255880.071861
Sr1 0.00016 -0.00091 -0.00028
Sr2 0.00001 -0.00030 -0.00036
Sr3 -0.00013 0.00099 -0.00026
Sr4 0.00003 0.00035 -0.00034
Nb1 0.00168 -0.00067 0.00080
Nb2 -0.01188 -0.03172 0.00031
Nb3 0.00162 0.00310 -0.00079
Nb4 -0.00067 -0.00187 -0.00099
Nb5 0.12831 0.12159 0.00067
Nb6 -0.00004 0.00098 0.00036
Nb7 0.00026 0.00002 0.00131
Nb8 -0.00005 0.00218 -0.00081
Nb9 -0.00949 -0.03363 -0.00446
Nb10 0.00021 0.00102 0.00045
Nb11 -0.00189 0.00068 0.00354
Nb12 -0.03403 -0.01107 -0.00075
Nb13 0.00084 -0.00030 -0.00107
Nb14 0.00100 0.00098 -0.00087
Nb15 -0.03003 -0.03869 0.00231
Nb16 -0.00025 -0.00086 0.00006
Nb17 -0.00015 0.00041 0.00179
Nb18 0.00217 -0.00037 -0.00268
Nb19 -0.04122 -0.00884 -0.00128
Nb20 -0.00024 -0.00166 0.00025
Pt1 -0.00214 0.00075 -0.00297
Pt2 -0.00059 0.00026 0.00126
Pt3 0.00003 -0.00003 0.00028
Pt4 -0.00164 0.00010 0.00290
Pt5 -0.00004 -0.00050 -0.00042
Pt6 0.00042 -0.00165 0.00122
Pt7 -0.00100 -0.00086 0.00022
Pt8 0.00046 -0.00036 0.00126
Pt9 -0.00003 0.00003 0.00030
Pt10 -0.00232 -0.00180 -0.00082
Pt11 0.00011 0.00059 -0.00058
Pt12 0.00053 0.00205 0.00045

Nb5 moved by 0.00000 0.00000 0.01500; energy -255880.071490
Sr1 0.00000 -0.00092 0.00004
Sr2 0.00000 -0.00027 -0.00047
Sr3 0.00000 0.00102 -0.00006
Sr4 0.00000 0.00020 -0.00034
Nb1 0.00000 -0.00383 0.00185
Nb2 0.00000 -0.00825 0.02750
Nb3 0.00000 0.00147 0.00579
Nb4 0.00000 -0.00154 0.00087
Nb5 0.00000 0.00066 -0.20354
Nb6 0.00000 0.00022 -0.00077
Nb7 0.00000 -0.00040 0.00011
Nb8 0.00000 0.00234 0.00498
Nb9 0.00000 0.01163 0.02600
Nb10 0.00000 0.00186 0.00156
Nb11 0.00000 0.00300 0.00315
Nb12 0.00000 -0.00338 0.03104
Nb13 0.00000 -0.00137 -0.00391
Nb14 0.00000 0.00091 -0.00081
Nb15 0.00000 0.00156 -0.00869
Nb16 0.00000 -0.00047 -0.00051
Nb17 0.00000 0.00085 -0.00107
Nb18 0.00000 -0.00221 0.00908
Nb19 0.00000 0.00073 0.02812
Nb20 0.00000 -0.00199 0.00152
Pt1 0.00000 0.00254 0.03725
Pt2 0.00000 0.00003 0.00231
Pt3 0.00000 -0.00003 0.00022
Pt4 0.00000 -0.00584 0.02785
Pt5 0.00000 -0.00014 -0.00007
Pt6 0.00000 0.00077 0.00277
Pt7 0.00000 0.00328 0.00421
Pt8 0.00000 0.00009 -0.00030
Pt9 0.00000 0.00006 0.00042
Pt10 0.00000 -0.00265 0.00337
Pt11 0.00000 0.00024 -0.00058
Pt12 0.00000 -0.00020 0.00109

Nb5 moved by 0.00000 0.00000 -0.01500; energy -255880.071751
Sr1 0.00000 -0.00101 -0.00032
Sr2 0.00000 -0.00023 -0.00012
Sr3 0.00000 0.00091 -0.00023
Sr4 0.00000 0.00030 -0.00024
Nb1 0.00000 0.00381 -0.00060
Nb2 0.00000 0.00861 -0.02664
Nb3 0.00000 0.00122 -0.00762
Nb4 0.00000 -0.00159 -0.00177
Nb5 0.00000 0.00224 0.20396
Nb6 0.00000 0.00092 0.00158
Nb7 0.00000 0.00126 0.00176
Nb8 0.00000 -0.00347 -0.00594
Nb9 0.00000 -0.01019 -0.02893
Nb10 0.00000 0.00155 -0.00079
Nb11 0.00000 -0.00302 -0.00188
Nb12 0.00000 0.00277 -0.03004
Nb13 0.00000 -0.00131 0.00162
Nb14 0.00000 0.00220 -0.00016
Nb15 0.00000 -0.00466 0.00895
Nb16 0.00000 -0.00066 0.00133
Nb17 0.00000 -0.00176 0.00286
Nb18 0.00000 0.00357 -0.01014
Nb19 0.00000 -0.00231 -0.03104
Nb20 0.00000 -0.00140 -0.00080
Pt1 0.00000 -0.00150 -0.03573
Pt2 0.00000 0.00062 0.00011
Pt3 0.00000 -0.00006 0.00024
Pt4 0.00000 0.00497 -0.03105
Pt5 0.00000 -0.00065 -0.00131
Pt6 0.00000 -0.00320 -0.00060
Pt7 0.00000 -0.00405 -0.00379
Pt8 0.00000 -0.00074 0.00258
Pt9 0.00000 0.00003 0.00005
Pt10 0.00000 0.00374 -0.00587
Pt11 0.00000 0.00054 -0.00083
Pt12 0.00000 0.00254 0.00141

Nb6 moved by 0.01046 0.01075 0.00000; energy -255880.072145
Sr1 0.00009 -0.00086 -0.00020
Sr2 0.00020 -0.00034 -0.00067
Sr3 -0.00003 0.00098 -0.00019
Sr4 -0.00057 0.00004 -0.00073
Nb1 0.00009 0.00001 0.00051
Nb2 -0.00007 0.00032 -0.00036
Nb3 0.00006 0.00134 -0.00078
Nb4 0.00005 -0.00160 -0.00050
Nb5 0.00006 0.00101 -0.00016
Nb6 -0.10075 -0.09363 -0.00171
Nb7 -0.00822 -0.00675 0.00392
Nb8 -0.00059 0.00053 -0.00228
Nb9 -0.00028 0.00050 -0.00025
Nb10 0.01343 0.02749 0.00164
Nb11 -0.00014 0.00001 0.00080
Nb12 0.00021 -0.00003 0.00019
Nb13 -0.00013 -0.00133 -0.00106
Nb14 0.00008 0.00165 -0.00076
Nb15 0.00024 -0.00113 0.00001
Nb16 0.02249 0.02133 0.00134
Nb17 -0.00587 -0.00379 0.00067
Nb18 -0.00014 -0.00014 0.00038
Nb19 0.00017 -0.00061 -0.00079
Nb20 0.02926 0.01281 -0.00134
Pt1 0.00013 0.00035 0.00027
Pt2 -0.00004 0.00036 0.00153
Pt3 -0.00009 -0.00014 0.00040
Pt4 -0.00036 -0.00012 -0.00053
Pt5 0.00370 0.03760 -0.00093
Pt6 0.00106 -0.00188 0.00019
Pt7 -0.00020 -0.00045 0.00023
Pt8 0.00001 -0.00039 0.00121
Pt9 -0.00015 -0.00004 0.00036
Pt10 0.00081 0.00079 -0.00099
Pt11 0.04539 0.00391 -0.00132
Pt12 0.00011 0.00221 0.00192

Nb6 moved by -0.01046 -0.01075 0.00000; energy -255880.072098
Sr1 -0.00009 -0.00106 -0.00007
Sr2 -0.00020 -0.00017 0.00035
Sr3 0.00003 0.00094 -0.00009
Sr4 0.00057 0.00046 0.00010
Nb1 -0.00009 -0.00005 0.00068
Nb2 0.00009 0.00005 0.00032
Nb3 -0.00006 0.00129 -0.00126
Nb4 -0.00005 -0.00157 -0.00051
Nb5 -0.00005 0.00180 0.00033
Nb6 0.10067 0.09478 0.00333
Nb7 0.00830 0.00770 -0.00227
Nb8 0.00052 -0.00180 0.00122
Nb9 0.00029 0.00080 -0.00136
Nb10 -0.01337 -0.02409 -0.00015
Nb11 0.00014 0.00002 0.00039
Nb12 -0.00022 -0.00034 -0.00027
Nb13 0.00013 -0.00129 -0.00101
Nb14 -0.00008 0.00153 -0.00026
Nb15 -0.00026 -0.00167 0.00015
Nb16 -0.02248 -0.02235 -0.00032
Nb17 0.00587 0.00293 0.00124
Nb18 0.00021 0.00141 -0.00148
Nb19 -0.00017 -0.00068 -0.00076
Nb20 -0.02929 -0.01641 0.00276
Pt1 -0.00013 0.00047 0.00016
Pt2 0.00004 0.00034 0.00094
Pt3 0.00009 0.00005 0.00006
Pt4 0.00035 -0.00104 -0.00189
Pt5 -0.00369 -0.03837 -0.00170
Pt6 -0.00110 -0.00057 0.00225
Pt7 0.00020 -0.00038 0.00020
Pt8 -0.00002 -0.00030 0.00125
Pt9 0.00015 0.00012 0.00010
Pt10 -0.00082 0.00038 -0.00143
Pt11 -0.04540 -0.00311 -0.00145
Pt12 -0.00011 0.00019 0.00048

Nb6 moved by 0.00000 0.00000 0.01500; energy -255880.072186
Sr1 0.00000 -0.00103 -0.00017
Sr2 0.00000 -0.00013 0.02431
Sr3 0.00000 0.00098 0.00008
Sr4 0.00000 0.00023 0.00509
Nb1 0.00000 -0.00007 0.00032
Nb2 0.00000 0.00041 -0.00114
Nb3 0.00000 0.00103 -0.00062
Nb4 0.00000 -0.00158 -0.00134
Nb5 0.00000 0.00147 -0.00107
Nb6 0.00000 -0.00299 -0.15621
Nb7 0.00000 0.01043 0.01884
Nb8 0.00000 -0.00211 -0.00442
Nb9 0.00000 0.00085 0.00345
Nb10 0.00000 0.00006 0.02575
Nb11 0.00000 0.00016 0.00024
Nb12 0.00000 -0.00018 0.00105
Nb13 0.00000 -0.00122 -0.00032
Nb14 0.00000 0.00165 -0.00110
Nb15 0.00000 -0.00193 -0.00081
Nb16 0.00000 -0.00172 -0.00954
Nb17 0.00000 0.00162 0.01848
Nb18 0.00000 -0.00079 -0.00278
Nb19 0.00000 -0.00053 -0.00103
Nb20 0.00000 -0.00186 0.03705
Pt1 0.00000 0.00044 0.00069
Pt2 0.00000 0.00039 0.00125
Pt3 0.00000 -0.00003 -0.00003
Pt4 0.00000 0.00038 -0.00143
Pt5 0.00000 -0.00028 0.01515
Pt6 0.00000 -0.00438 0.00382
Pt7 0.00000 -0.00027 0.00088
Pt8 0.00000 -0.00043 0.00145
Pt9 0.00000 0.00002 0.00012
Pt10 0.00000 0.00059 -0.00010
Pt11 0.00000 0.00035 0.02485
Pt12 0.00000 0.00048 -0.00074

Nb6 moved by 0.00000 0.00000 -0.01500; energy -255880.071784
Sr1 0.00000 -0.00089 -0.00010
Sr2 0.00000 -0.00037 -0.02547
Sr3 0.00000 0.00095 -0.00034
Sr4 0.00000 0.00027 -0.00556
Nb1 0.00000 0.00002 0.00084
Nb2 0.00000 -0.00002 0.00102
Nb3 0.00000 0.00163 -0.00142
Nb4 0.00000 -0.00163 0.00035
Nb5 0.00000 0.00130 0.00128
Nb6 0.00000 0.00404 0.15497
Nb7 0.00000 -0.00897 -0.01574
Nb8 0.00000 0.00083 0.00317
Nb9 0.00000 0.00045 -0.00496
Nb10 0.00000 0.00327 -0.02354
Nb11 0.00000 -0.00012 0.00099
Nb12 0.00000 -0.00022 -0.00106
Nb13 0.00000 -0.00140 -0.00175
Nb14 0.00000 0.00152 0.00008
Nb15 0.00000 -0.00091 0.00102
Nb16 0.00000 0.00058 0.01015
Nb17 0.00000 -0.00279 -0.01662
Nb18 0.00000 0.00194 0.00189
Nb19 0.00000 -0.00075 -0.00052
Nb20 0.00000 -0.00161 -0.03534
Pt1 0.00000 0.00042 -0.00028
Pt2 0.00000 0.00029 0.00121
Pt3 0.00000 -0.00005 0.00046
Pt4 0.00000 -0.00157 -0.00106
Pt5 0.00000 -0.00051 -0.01696
Pt6 0.00000 0.00203 -0.00156
Pt7 0.00000 -0.00057 -0.00047
Pt8 0.00000 -0.00025 0.00103
Pt9 0.00000 0.00006 0.00030
Pt10 0.00000 0.00061 -0.00244
Pt11 0.00000 0.00041 -0.02672
Pt12 0.00000 0.00196 0.00317

Nb7 moved by 0.01046 0.01075 0.00000; energy -255880.072061
Sr1 0.00003 -0.00097 -0.00014
Sr2 0.00006 -0.00023 -0.00030
Sr3 0.00006 0.00098 -0.00013
Sr4 -0.00006 0.00030 -0.00056
Nb1 -0.00016 0.00020 0.00061
Nb2 -0.00020 0.00046 0.00002
Nb3 0.00003 0.00126 -0.00131
Nb4 0.00001 -0.00163 -0.00043
Nb5 -0.00025 0.00184 -0.00048
Nb6 -0.00824 -0.00668 0.00715
Nb7 -0.08974 -0.10112 0.02915
Nb8 0.00534 0.00074 -0.00190
Nb9 -0.00091 0.00136 0.00077
Nb10 0.00727 0.03529 -0.00917
Nb11 0.00002 0.00007 0.00051
Nb12 -0.00004 -0.00015 0.00020
Nb13 0.00017 -0.00130 -0.00113
Nb14 -0.00015 0.00149 -0.00030
Nb15 0.00014 -0.00229 -0.00084
Nb16 -0.00587 -0.00387 -0.00134
Nb17 0.02382 0.02592 -0.00014
Nb18 0.00232 0.00552 -0.00506
Nb19 -0.00060 -0.00120 0.00009
Nb20 0.03889 0.00803 0.00059
Pt1 0.00015 0.00044 0.00015
Pt2 0.00002 0.00038 0.00114
Pt3 0.00001 -0.00010 0.00017
Pt4 -0.00001 -0.00238 -0.00123
Pt5 0.00090 -0.00013 0.00060
Pt6 -0.00542 0.03453 -0.01662
Pt7 -0.00005 -0.00063 0.00031
Pt8 0.00005 -0.00028 0.00115
Pt9 -0.00012 0.00005 0.00029
Pt10 0.00158 0.00095 -0.00033
Pt11 0.00024 0.00076 -0.00019
Pt12 0.03073 0.00242 -0.00132

Nb7 moved by -0.01046 -0.01075 0.00000; energy -255880.072196
Sr1 -0.00003 -0.00095 -0.00015
Sr2 -0.00005 -0.00026 -0.00032
Sr3 -0.00006 0.00094 -0.00016
Sr4 0.00006 0.00021 -0.00007
Nb1 0.00018 -0.00024 0.00057
Nb2 0.00023 -0.00006 -0.00015
Nb3 -0.00004 0.00137 -0.00074
Nb4 -0.00001 -0.00156 -0.00056
Nb5 0.00027 0.00098 0.00071
Nb6 0.00828 0.00775 -0.00674
Nb7 0.09037 0.10282 -0.02830
Nb8 -0.00555 -0.00199 0.00100
Nb9 0.00090 0.00000 -0.00240
Nb10 -0.00747 -0.03153 0.00932
Nb11 -0.00003 -0.00004 0.00067
Nb12 0.00003 -0.00028 -0.00028
Nb13 -0.00018 -0.00131 -0.00095
Nb14 0.00016 0.00168 -0.00073
Nb15 -0.00017 -0.00053 0.00104
Nb16 0.00588 0.00284 0.00182
Nb17 -0.02350 -0.02686 0.00214
Nb18 -0.00223 -0.00424 0.00409
Nb19 0.00054 -0.00008 -0.00175
Nb20 -0.03914 -0.01183 -0.00031
Pt1 -0.00016 0.00039 0.00030
Pt2 -0.00002 0.00032 0.00134
Pt3 -0.00001 0.00001 0.00030
Pt4 0.00004 0.00118 -0.00121
Pt5 -0.00089 -0.00059 -0.00190
Pt6 0.00554 -0.03779 0.02024
Pt7 0.00006 -0.00019 0.00013
Pt8 -0.00005 -0.00042 0.00134
Pt9 0.00012 0.00004 0.00017
Pt10 -0.00151 0.00024 -0.00199
Pt11 -0.00026 0.00000 -0.00112
Pt12 -0.03130 -0.00001 0.00464

Nb7 moved by 0.00000 0.00000 0.01500; energy -255880.071887
Sr1 0.00000 -0.00098 -0.00016
Sr2 0.00000 -0.00030 -0.00056
Sr3 0.00000 0.00098 -0.00017
Sr4 0.00000 0.00019 -0.00063
Nb1 0.00000 -0.00006 0.00107
Nb2 0.00000 -0.00137 0.00447
Nb3 0.00000 0.00082 -0.00118
Nb4 0.00000 -0.00111 -0.00088
Nb5 0.00000 0.00081 -0.00071
Nb6 0.00000 0.00475 0.01692
Nb7 0.00000 0.04125 -0.16668
Nb8 0.00000 0.00908 0.04184
Nb9 0.00000 -0.00138 -0.01262
Nb10 0.00000 -0.00431 0.03109
Nb11 0.00000 0.00016 0.00048
Nb12 0.00000 0.00081 -0.00030
Nb13 0.00000 -0.00143 -0.00127
Nb14 0.00000 0.00146 -0.00070
Nb15 0.00000 -0.00016 -0.00193
Nb16 0.00000 -0.00018 0.01766
Nb17 0.00000 0.00083 -0.00712
Nb18 0.00000 -0.01012 0.00546
Nb19 0.00000 -0.00025 -0.00121
Nb20 0.00000 -0.00039 0.03000
Pt1 0.00000 0.00048 0.00069
Pt2 0.00000 0.00022 0.00162
Pt3 0.00000 -0.00005 0.00029
Pt4 0.00000 0.00010 0.00261
Pt5 0.00000 -0.00042 -0.00077
Pt6 0.00000 -0.03081 0.01915
Pt7 0.00000 -0.00031 0.00011
Pt8 0.00000 -0.00013 0.00146
Pt9 0.00000 0.00006 0.00041
Pt10 0.00000 -0.00041 0.00129
Pt11 0.00000 0.00050 -0.00244
Pt12 0.00000 -0.00832 0.02272

Nb7 moved by 0.00000 0.00000 -0.01500; energy -255880.071880
Sr1 0.00000 -0.00094 -0.00012
Sr2 0.00000 -0.00020 -0.00005
Sr3 0.00000 0.00095 -0.00011
Sr4 0.00000 0.00031 0.00004
Nb1 0.00000 0.00002 0.00006
Nb2 0.00000 0.00175 -0.00452
Nb3 0.00000 0.00178 -0.00087
Nb4 0.00000 -0.00207 -0.00009
Nb5 0.00000 0.00192 0.00094
Nb6 0.00000 -0.00389 -0.01765
Nb7 0.00000 -0.03888 0.17027
Nb8 0.00000 -0.01038 -0.04156
Nb9 0.00000 0.00269 0.01073
Nb10 0.00000 0.00855 -0.03123
Nb11 0.00000 -0.00013 0.00072
Nb12 0.00000 -0.00121 0.00029
Nb13 0.00000 -0.00118 -0.00080
Nb14 0.00000 0.00172 -0.00036
Nb15 0.00000 -0.00264 0.00201
Nb16 0.00000 -0.00097 -0.01743
Nb17 0.00000 -0.00234 0.00870
Nb18 0.00000 0.01130 -0.00635
Nb19 0.00000 -0.00099 -0.00041
Nb20 0.00000 -0.00347 -0.03066
Pt1 0.00000 0.00036 -0.00023
Pt2 0.00000 0.00048 0.00088
Pt3 0.00000 -0.00004 0.00017
Pt4 0.00000 -0.00125 -0.00482
Pt5 0.00000 -0.00039 -0.00046
Pt6 0.00000 0.02759 -0.01625
Pt7 0.00000 -0.00050 0.00034
Pt8 0.00000 -0.00056 0.00103
Pt9 0.00000 0.00003 0.00007
Pt10 0.00000 0.00160 -0.00356
Pt11 0.00000 0.00029 0.00116
Pt12 0.00000 0.01069 -0.01987

Nb8 moved by 0.01046 0.01075 0.00000; energy -255880.071935
Sr1 0.00000 -0.00095 -0.00013
Sr2 -0.00005 -0.00035 -0.00021
Sr3 0.00000 0.00097 -0.00013
Sr4 -0.00002 0.00030 -0.00021
Nb1 0.00016 -0.00006 0.00027
Nb2 -0.00086 0.00010 0.00145
Nb3 -0.00021 0.00148 -0.00100
Nb4 0.00006 -0.00158 -0.00046
Nb5 0.00008 -0.00138 0.00209
Nb6 -0.00059 0.00176 -0.00057
Nb7 0.00562 0.00190 0.00734
Nb8 -0.08629 -0.13255 0.00002
Nb9 0.00609 0.00386 -0.00786
Nb10 -0.00059 -0.00005 -0.00109
Nb11 -0.00001 0.00027 0.00003
Nb12 0.00072 0.00035 0.00020
Nb13 0.00022 -0.00150 -0.00073
Nb14 -0.00004 0.00156 -0.00049
Nb15 -0.00213 -0.00051 0.00210
Nb16 -0.00016 -0.00133 0.00141
Nb17 0.00205 0.00433 0.00833
Nb18 0.02171 0.02423 -0.00048
Nb19 0.00157 0.00343 -0.00825
Nb20 -0.00064 -0.00129 -0.00243
Pt1 0.00065 -0.00027 -0.00023
Pt2 -0.00001 0.00034 0.00136
Pt3 -0.00002 -0.00003 0.00022
Pt4 -0.01061 0.04056 0.00376
Pt5 0.00041 -0.00070 -0.00041
Pt6 -0.00993 0.04133 -0.00363
Pt7 -0.00050 0.00021 0.00099
Pt8 0.00005 -0.00027 0.00111
Pt9 0.00002 0.00006 0.00021
Pt10 0.03669 0.00681 -0.00711
Pt11 -0.00026 0.00085 -0.00233
Pt12 0.03679 0.00815 0.00686

Nb8 moved by -0.01046 -0.01075 0.00000; energy -255880.072015
Sr1 0.00000 -0.00097 -0.00015
Sr2 0.00005 -0.00015 -0.00039
Sr3 0.00000 0.00094 -0.00015
Sr4 0.00002 0.00020 -0.00038
Nb1 -0.00016 0.00001 0.00089
Nb2 0.00074 0.00039 -0.00165
Nb3 0.00022 0.00114 -0.00105
Nb4 -0.00006 -0.00161 -0.00055
Nb5 -0.00007 0.00415 -0.00207
Nb6 0.00052 -0.00058 0.00154
Nb7 -0.00527 -0.00083 -0.00660
Nb8 0.08737 0.13054 -0.00099
Nb9 -0.00572 -0.00243 0.00731
Nb10 0.00068 0.00341 0.00192
Nb11 -0.00001 -0.00022 0.00119
Nb12 -0.00062 -0.00076 -0.00019
Nb13 -0.00021 -0.00111 -0.00132
Nb14 0.00003 0.00163 -0.00055
Nb15 0.00230 -0.00243 -0.00204
Nb16 0.00019 0.00023 -0.00056
Nb17 -0.00250 -0.00543 -0.00701
Nb18 -0.02198 -0.02286 -0.00054
Nb19 -0.00200 -0.00485 0.00702
Nb20 0.00074 -0.00221 0.00321
Pt1 -0.00067 0.00111 0.00064
Pt2 0.00001 0.00035 0.00112
Pt3 0.00002 -0.00005 0.00024
Pt4 0.01082 -0.04173 -0.00505
Pt5 -0.00042 -0.00010 -0.00095
Pt6 0.01021 -0.04378 0.00488
Pt7 0.00051 -0.00103 -0.00056
Pt8 -0.00006 -0.00042 0.00138
Pt9 -0.00002 0.00003 0.00025
Pt10 -0.03739 -0.00521 0.00582
Pt11 0.00027 -0.00004 0.00097
Pt12 -0.03753 -0.00533 -0.00563

Nb8 moved by 0.00000 0.00000 0.01500; energy -255880.071958
Sr1 0.00000 -0.00092 -0.00008
Sr2 0.00000 -0.00034 -0.00016
Sr3 0.00000 0.00089 -0.00012
Sr4 0.00000 0.00028 -0.00022
Nb1 0.00000 -0.00057 0.00315
Nb2 0.00000 0.00269 -0.00667
Nb3 0.00000 0.00175 -0.00133
Nb4 0.00000 -0.00182 -0.00096
Nb5 0.00000 0.00173 0.00567
Nb6 0.00000 -0.00188 -0.00340
Nb7 0.00000 -0.00166 0.04206
Nb8 0.00000 0.00053 -0.14465
Nb9 0.00000 0.00327 0.04216
Nb10 0.00000 0.00037 0.00414
Nb11 0.00000 -0.00049 0.00204
Nb12 0.00000 -0.00013 -0.00220
Nb13 0.00000 -0.00217 -0.00146
Nb14 0.00000 0.00239 -0.00028
Nb15 0.00000 -0.00439 0.00977
Nb16 0.00000 -0.00186 -0.00192
Nb17 0.00000 0.00583 0.00665
Nb18 0.00000 0.00064 -0.01769
Nb19 0.00000 -0.00542 0.00346
Nb20 0.00000 0.00173 0.00957
Pt1 0.00000 -0.00003 -0.00121
Pt2 0.00000 0.00055 0.00119
Pt3 0.00000 0.00000 0.00024
Pt4 0.00000 -0.01026 0.01866
Pt5 0.00000 0.00058 -0.00228
Pt6 0.00000 0.00800 0.02101
Pt7 0.00000 0.00099 -0.00089
Pt8 0.00000 -0.00054 0.00090
Pt9 0.00000 0.00001 0.00015
Pt10 0.00000 -0.01288 0.00642
Pt11 0.00000 -0.00007 -0.00123
Pt12 0.00000 0.01321 0.00953

Nb8 moved by 0.00000 0.00000 -0.01500; energy -255880.072181
Sr1 0.00000 -0.00100 -0.00021
Sr2 0.00000 -0.00016 -0.00045
Sr3 0.00000 0.00103 -0.00016
Sr4 0.00000 0.00023 -0.00037
Nb1 0.00000 0.00050 -0.00186
Nb2 0.00000 -0.00233 0.00652
Nb3 0.00000 0.00088 -0.00072
Nb4 0.00000 -0.00136 -0.00006
Nb5 0.00000 0.00103 -0.00525
Nb6 0.00000 0.00301 0.00419
Nb7 0.00000 0.00238 -0.04134
Nb8 0.00000 -0.00089 0.14375
Nb9 0.00000 -0.00217 -0.04272
Nb10 0.00000 0.00305 -0.00358
Nb11 0.00000 0.00052 -0.00081
Nb12 0.00000 -0.00025 0.00206
Nb13 0.00000 -0.00046 -0.00064
Nb14 0.00000 0.00079 -0.00072
Nb15 0.00000 0.00153 -0.00944
Nb16 0.00000 0.00073 0.00275
Nb17 0.00000 -0.00693 -0.00516
Nb18 0.00000 0.00072 0.01658
Nb19 0.00000 0.00404 -0.00485
Nb20 0.00000 -0.00515 -0.00887
Pt1 0.00000 0.00091 0.00157
Pt2 0.00000 0.00012 0.00129
Pt3 0.00000 -0.00009 0.00022
Pt4 0.00000 0.00862 -0.02062
Pt5 0.00000 -0.00137 0.00095
Pt6 0.00000 -0.01084 -0.01909
Pt7 0.00000 -0.00182 0.00129
Pt8 0.00000 -0.00012 0.00156
Pt9 0.00000 0.00008 0.00032
Pt10 0.00000 0.01437 -0.00877
Pt11 0.00000 0.00085 -0.00014
Pt12 0.00000 -0.01045 -0.00725

Nb9 moved by 0.01046 0.01075 0.00000; energy -255880.072096
Sr1 -0.00005 -0.00099 -0.00010
Sr2 0.00000 -0.00029 -0.00042
Sr3 -0.00003 0.00096 -0.00009
Sr4 -0.00005 0.00021 -0.00037
Nb1 0.00083 0.00102 -0.00122
Nb2 -0.00997 -0.00744 -0.00536
Nb3 0.00011 0.00177 -0.00136
Nb4 0.00037 -0.00166 0.00003
Nb5 0.00925 0.03581 0.00815
Nb6 -0.00028 0.00043 0.00058
Nb7 -0.00091 0.00118 -0.00056
Nb8 0.00581 0.00247 0.00136
Nb9 -0.09361 -0.10243 -0.02990
Nb10 -0.00026 0.00201 0.00084
Nb11 -0.00118 -0.00157 0.00051
Nb12 -0.00394 -0.00266 0.00243
Nb13 -0.00044 -0.00060 -0.00054
Nb14 0.00029 0.00145 -0.00026
Nb15 0.04100 0.00648 -0.00080
Nb16 0.00017 -0.00054 0.00034
Nb17 -0.00059 -0.00104 0.00063
Nb18 0.00181 0.00483 0.00283
Nb19 0.02203 0.02655 0.00129
Nb20 0.00044 -0.00204 0.00060
Pt1 0.00149 0.00058 -0.00020
Pt2 0.00011 0.00019 0.00094
Pt3 0.00001 -0.00005 0.00025
Pt4 -0.00576 0.03587 0.01667
Pt5 0.00014 -0.00049 -0.00054
Pt6 -0.00020 -0.00314 0.00092
Pt7 -0.00012 -0.00066 0.00073
Pt8 0.00000 -0.00023 0.00120
Pt9 -0.00002 0.00004 0.00024
Pt10 0.03221 0.00228 0.00163
Pt11 -0.00015 0.00051 -0.00040
Pt12 0.00148 0.00121 -0.00006

Nb9 moved by -0.01046 -0.01075 0.00000; energy -255880.072118
Sr1 0.00005 -0.00093 -0.00018
Sr2 0.00000 -0.00021 -0.00017
Sr3 0.00002 0.00097 -0.00019
Sr4 0.00005 0.00030 -0.00022
Nb1 -0.00080 -0.00107 0.00243
Nb2 0.00999 0.00769 0.00564
Nb3 -0.00010 0.00081 -0.00072
Nb4 -0.00038 -0.00148 -0.00105
Nb5 -0.00949 -0.03275 -0.00750
Nb6 0.00028 0.00073 0.00029
Nb7 0.00090 -0.00018 0.00236
Nb8 -0.00601 -0.00383 -0.00254
Nb9 0.09417 0.10453 0.02940
Nb10 0.00028 0.00140 -0.00019
Nb11 0.00112 0.00163 0.00067
Nb12 0.00405 0.00250 -0.00237
Nb13 0.00045 -0.00200 -0.00153
Nb14 -0.00027 0.00171 -0.00079
Nb15 -0.04112 -0.00979 0.00138
Nb16 -0.00016 -0.00062 0.00050
Nb17 0.00055 0.00008 0.00116
Nb18 -0.00176 -0.00345 -0.00396
Nb19 -0.02182 -0.02772 -0.00290
Nb20 -0.00045 -0.00138 0.00009
Pt1 -0.00147 0.00029 0.00061
Pt2 -0.00012 0.00050 0.00151
Pt3 -0.00001 -0.00003 0.00021
Pt4 0.00593 -0.03786 -0.02032
Pt5 -0.00015 -0.00029 -0.00084
Pt6 0.00025 0.00071 0.00155
Pt7 0.00014 -0.00025 -0.00029
Pt8 0.00002 -0.00045 0.00128
Pt9 0.00002 0.00005 0.00022
Pt10 -0.03285 -0.00106 -0.00494
Pt11 0.00016 0.00028 -0.00096
Pt12 -0.00146 0.00121 0.00237

Nb9 moved by 0.00000 0.00000 0.01500; energy -255880.071967
Sr1 0.00000 -0.00097 -0.00028
Sr2 0.00000 -0.00026 -0.00012
Sr3 0.00000 0.00097 -0.00008
Sr4 0.00000 0.00025 -0.00032
Nb1 0.00000 0.00108 -0.00321
Nb2 0.00000 0.00229 0.01993
Nb3 0.00000 0.00138 -0.00221
Nb4 0.00000 -0.00227 -0.00028
Nb5 0.00000 0.00610 0.02808
Nb6 0.00000 0.00138 0.00460
Nb7 0.00000 0.00267 -0.01060
Nb8 0.00000 -0.01126 0.04126
Nb9 0.00000 -0.04010 -0.16827
Nb10 0.00000 0.00236 -0.00026
Nb11 0.00000 0.00038 0.00022
Nb12 0.00000 0.00102 0.01585
Nb13 0.00000 -0.00110 -0.00072
Nb14 0.00000 0.00177 -0.00124
Nb15 0.00000 -0.00142 0.03043
Nb16 0.00000 -0.00056 0.00014
Nb17 0.00000 -0.00172 0.00048
Nb18 0.00000 0.01128 0.00358
Nb19 0.00000 -0.00383 -0.00553
Nb20 0.00000 -0.00293 -0.00105
Pt1 0.00000 -0.00331 0.00328
Pt2 0.00000 0.00054 0.00079
Pt3 0.00000 -0.00001 0.00022
Pt4 0.00000 0.02800 0.01476
Pt5 0.00000 -0.00108 -0.00056
Pt6 0.00000 -0.00112 0.00514
Pt7 0.00000 -0.00184 0.00235
Pt8 0.00000 -0.00052 0.00183
Pt9 0.00000 0.00000 0.00019
Pt10 0.00000 0.00975 0.01902
Pt11 0.00000 0.00068 -0.00049
Pt12 0.00000 0.00242 0.00306

Nb9 moved by 0.00000 0.00000 -0.01500; energy -255880.071839
Sr1 0.00000 -0.00095 0.00001
Sr2 0.00000 -0.00024 -0.00046
Sr3 0.00000 0.00096 -0.00021
Sr4 0.00000 0.00026 -0.00027
Nb1 0.00000 -0.00122 0.00407
Nb2 0.00000 -0.00200 -0.01886
Nb3 0.00000 0.00124 0.00017
Nb4 0.00000 -0.00086 -0.00064
Nb5 0.00000 -0.00258 -0.02686
Nb6 0.00000 -0.00017 -0.00382
Nb7 0.00000 -0.00176 0.01274
Nb8 0.00000 0.00990 -0.04361
Nb9 0.00000 0.04261 0.16497
Nb10 0.00000 0.00094 0.00092
Nb11 0.00000 -0.00030 0.00103
Nb12 0.00000 -0.00163 -0.01564
Nb13 0.00000 -0.00157 -0.00136
Nb14 0.00000 0.00140 0.00021
Nb15 0.00000 -0.00166 -0.02876
Nb16 0.00000 -0.00060 0.00066
Nb17 0.00000 0.00084 0.00128
Nb18 0.00000 -0.01003 -0.00474
Nb19 0.00000 0.00201 0.00426
Nb20 0.00000 -0.00046 0.00182
Pt1 0.00000 0.00418 -0.00288
Pt2 0.00000 0.00014 0.00168
Pt3 0.00000 -0.00008 0.00024
Pt4 0.00000 -0.02993 -0.01771
Pt5 0.00000 0.00028 -0.00081
Pt6 0.00000 -0.00127 -0.00297
Pt7 0.00000 0.00112 -0.00175
Pt8 0.00000 -0.00016 0.00056
Pt9 0.00000 0.00008 0.00028
Pt10 0.00000 -0.00862 -0.02183
Pt11 0.00000 0.00012 -0.00089
Pt12 0.00000 -0.00001 -0.00084

Nb10 moved by 0.01046 0.01075 0.00000; energy -255880.071884
Sr1 -0.00001 -0.00099 -0.00015
Sr2 0.00003 -0.00078 -0.00029
Sr3 -0.00003 0.00094 -0.00016
Sr4 -0.00052 0.00026 -0.00022
Nb1 0.00013 -0.00016 0.00073
Nb2 -0.00006 -0.00022 0.00016
Nb3 0.00006 0.00137 -0.00125
Nb4 -0.00012 -0.00163 -0.00063
Nb5 -0.00019 0.00211 0.00022
Nb6 0.01340 0.02636 -0.00134
Nb7 0.00731 0.03381 -0.00311
Nb8 -0.00060 -0.00230 -0.00144
Nb9 -0.00027 0.00093 -0.00034
Nb10 -0.12268 -0.11354 0.00280
Nb11 0.00015 0.00004 0.00024
Nb12 0.00027 -0.00030 -0.00039
Nb13 -0.00014 -0.00154 -0.00074
Nb14 0.00002 0.00171 -0.00031
Nb15 0.00022 -0.00146 0.00028
Nb16 0.02922 0.01394 -0.00013
Nb17 0.03883 0.00936 0.00042
Nb18 -0.00071 0.00100 -0.00297
Nb19 0.00044 -0.00097 0.00004
Nb20 0.03297 0.03447 0.00324
Pt1 0.00010 0.00073 0.00030
Pt2 -0.00008 0.00016 0.00097
Pt3 0.00010 -0.00001 0.00030
Pt4 -0.00090 -0.00071 -0.00144
Pt5 -0.00057 -0.00281 -0.00176
Pt6 0.00129 -0.00225 0.00551
Pt7 -0.00012 -0.00045 0.00021
Pt8 0.00007 -0.00016 0.00144
Pt9 0.00000 0.00009 0.00021
Pt10 -0.00052 -0.00038 -0.00194
Pt11 0.00035 0.00035 0.00018
Pt12 0.00257 0.00302 0.00137

Nb10 moved by -0.01046 -0.01075 0.00000; energy -255880.071895
Sr1 0.00000 -0.00093 -0.00014
Sr2 -0.00003 0.00028 -0.00031
Sr3 0.00003 0.00098 -0.00012
Sr4 0.00053 0.00024 -0.00039
Nb1 -0.00013 0.00014 0.00044
Nb2 0.00007 0.00059 -0.00023
Nb3 -0.00007 0.00124 -0.00079
Nb4 0.00012 -0.00156 -0.00039
Nb5 0.00022 0.00072 0.00000
Nb6 -0.01339 -0.02522 0.00096
Nb7 -0.00740 -0.03302 0.00610
Nb8 0.00067 0.00116 0.00048
Nb9 0.00028 0.00032 -0.00135
Nb10 0.12302 0.11794 -0.00235
Nb11 -0.00015 -0.00002 0.00093
Nb12 -0.00028 -0.00009 0.00032
Nb13 0.00014 -0.00108 -0.00132
Nb14 -0.00002 0.00146 -0.00070
Nb15 -0.00025 -0.00136 -0.00014
Nb16 -0.02933 -0.01527 -0.00031
Nb17 -0.03920 -0.01048 0.00263
Nb18 0.00067 0.00009 0.00196
Nb19 -0.00045 -0.00031 -0.00173
Nb20 -0.03298 -0.03822 -0.00258
Pt1 -0.00009 0.00009 0.00014
Pt2 0.00008 0.00053 0.00153
Pt3 -0.00010 -0.00007 0.00015
Pt4 0.00089 -0.00044 -0.00090
Pt5 0.00056 0.00202 0.00106
Pt6 -0.00123 -0.00011 -0.00352
Pt7 0.00011 -0.00035 0.00024
Pt8 -0.00007 -0.00053 0.00106
Pt9 0.00000 -0.00001 0.00024
Pt10 0.00053 0.00155 -0.00047
Pt11 -0.00035 0.00039 -0.00145
Pt12 -0.00241 -0.00070 0.00097

Nb10 moved by 0.00000 0.00000 0.01500; energy -255880.071530
Sr1 0.00000 -0.00093 -0.00005
Sr2 0.00000 -0.00046 -0.00108
Sr3 0.00000 0.00092 -0.00001
Sr4 0.00000 0.00013 -0.00087
Nb1 0.00000 0.00023 0.00021
Nb2 0.00000 0.00039 -0.00105
Nb3 0.00000 0.00174 -0.00031
Nb4 0.00000 -0.00189 0.00044
Nb5 0.00000 0.00125 0.00120
Nb6 0.00000 0.00176 0.02414
Nb7 0.00000 -0.01235 0.03270
Nb8 0.00000 -0.00267 0.00333
Nb9 0.00000 0.00129 -0.00140
Nb10 0.00000 0.00538 -0.20642
Nb11 0.00000 -0.00001 0.00110
Nb12 0.00000 -0.00043 -0.00013
Nb13 0.00000 -0.00124 -0.00265
Nb14 0.00000 0.00156 -0.00010
Nb15 0.00000 -0.00155 0.00123
Nb16 0.00000 0.00233 0.03579
Nb17 0.00000 -0.00124 0.03179
Nb18 0.00000 0.00461 0.00873
Nb19 0.00000 -0.00097 -0.00223
Nb20 0.00000 -0.00594 -0.01390
Pt1 0.00000 0.00044 0.00019
Pt2 0.00000 0.00039 0.00140
Pt3 0.00000 -0.00004 -0.00098
Pt4 0.00000 -0.00258 -0.00040
Pt5 0.00000 -0.00011 0.04988
Pt6 0.00000 0.00458 0.02876
Pt7 0.00000 -0.00053 0.00010
Pt8 0.00000 -0.00031 0.00018
Pt9 0.00000 0.00003 -0.00008
Pt10 0.00000 0.00101 -0.00180
Pt11 0.00000 0.00063 0.00319
Pt12 0.00000 0.00455 0.00912

Nb10 moved by 0.00000 0.00000 -0.01500; energy -255880.071656
Sr1 0.00000 -0.00099 -0.00025
Sr2 0.00000 -0.00003 0.00042
Sr3 0.00000 0.00100 -0.00028
Sr4 0.00000 0.00037 0.00022
Nb1 0.00000 -0.00025 0.00096
Nb2 0.00000 -0.00003 0.00104
Nb3 0.00000 0.00083 -0.00169
Nb4 0.00000 -0.00127 -0.00149
Nb5 0.00000 0.00157 -0.00116
Nb6 0.00000 -0.00073 -0.02515
Nb7 0.00000 0.01344 -0.02961
Nb8 0.00000 0.00153 -0.00441
Nb9 0.00000 -0.00014 -0.00022
Nb10 0.00000 -0.00180 0.20877
Nb11 0.00000 0.00004 0.00007
Nb12 0.00000 0.00010 0.00015
Nb13 0.00000 -0.00136 0.00056
Nb14 0.00000 0.00161 -0.00095
Nb15 0.00000 -0.00126 -0.00110
Nb16 0.00000 -0.00340 -0.03658
Nb17 0.00000 0.00002 -0.02885
Nb18 0.00000 -0.00326 -0.00971
Nb19 0.00000 -0.00026 0.00063
Nb20 0.00000 0.00218 0.01437
Pt1 0.00000 0.00042 0.00026
Pt2 0.00000 0.00027 0.00116
Pt3 0.00000 -0.00005 0.00146
Pt4 0.00000 0.00136 -0.00183
Pt5 0.00000 -0.00060 -0.05244
Pt6 0.00000 -0.00670 -0.02572
Pt7 0.00000 -0.00035 0.00035
Pt8 0.00000 -0.00036 0.00232
Pt9 0.00000 0.00005 0.00051
Pt10 0.00000 0.00016 -0.00084
Pt11 0.00000 0.00012 -0.00439
Pt12 0.00000 -0.00224 -0.00660

Pt1 moved by 0.01046 0.01075 0.00000; energy -255880.072603
Sr1 0.00008 -0.00083 -0.00020
Sr2 0.00002 -0.00024 -0.00026
Sr3 0.00005 0.00098 -0.00038
Sr4 -0.00002 0.00026 -0.00032
Nb1 -0.00975 0.03347 0.01672
Nb2 -0.01031 0.03657 -0.01512
Nb3 0.00304 0.00162 -0.00411
Nb4 0.00092 -0.00198 0.00205
Nb5 0.00212 0.00101 0.00170
Nb6 0.00013 0.00053 0.00042
Nb7 0.00015 0.00048 0.00093
Nb8 0.00064 -0.00132 -0.00087
Nb9 0.00144 0.00077 -0.00354
Nb10 0.00009 0.00203 0.00035
Nb11 0.03415 -0.00469 -0.00743
Nb12 0.03517 -0.00474 0.00852
Nb13 0.00091 -0.00155 0.00109
Nb14 -0.00067 0.00255 -0.00119
Nb15 0.00107 -0.00083 -0.00269
Nb16 -0.00020 -0.00062 0.00031
Nb17 -0.00005 -0.00067 0.00083
Nb18 -0.00047 0.00124 -0.00156
Nb19 -0.00014 -0.00087 0.00018
Nb20 -0.00012 -0.00176 0.00041
Pt1 -0.04824 -0.07577 0.00063
Pt2 -0.00016 0.00031 0.00069
Pt3 0.00001 -0.00004 0.00034
Pt4 -0.00024 -0.00093 -0.00053
Pt5 0.00015 -0.00042 -0.00065
Pt6 0.00028 -0.00180 0.00126
Pt7 -0.00915 0.01562 0.00059
Pt8 -0.00003 -0.00052 0.00173
Pt9 0.00000 0.00005 0.00033
Pt10 -0.00064 -0.00005 -0.00138
Pt11 -0.00018 0.00041 -0.00060
Pt12 -0.00005 0.00177 0.00175

Pt1 moved by -0.01046 -0.01075 0.00000; energy -255880.072410
Sr1 -0.00008 -0.00108 -0.00008
Sr2 -0.00002 -0.00026 -0.00031
Sr3 -0.00006 0.00094 0.00011
Sr4 0.00002 0.00025 -0.00025
Nb1 0.00978 -0.03332 -0.01453
Nb2 0.01039 -0.03585 0.01402
Nb3 -0.00308 0.00092 0.00173
Nb4 -0.00098 -0.00118 -0.00305
Nb5 -0.00216 0.00178 -0.00120
Nb6 -0.00013 0.00065 0.00040
Nb7 -0.00016 0.00043 0.00085
Nb8 -0.00068 0.00005 -0.00020
Nb9 -0.00152 0.00048 0.00183
Nb10 -0.00010 0.00139 0.00034
Nb11 -0.03435 0.00521 0.01005
Nb12 -0.03542 0.00475 -0.01003
Nb13 -0.00080 -0.00076 -0.00280
Nb14 0.00069 0.00057 0.00020
Nb15 -0.00097 -0.00159 0.00256
Nb16 0.00020 -0.00055 0.00052
Nb17 0.00006 -0.00023 0.00097
Nb18 0.00055 0.00000 0.00045
Nb19 0.00011 -0.00046 -0.00194
Nb20 0.00012 -0.00166 0.00029
Pt1 0.04683 0.07281 -0.00011
Pt2 0.00018 0.00044 0.00172
Pt3 -0.00001 -0.00004 0.00011
Pt4 0.00025 -0.00021 -0.00182
Pt5 -0.00015 -0.00036 -0.00071
Pt6 -0.00028 -0.00061 0.00116
Pt7 0.01085 -0.01449 -0.00018
Pt8 0.00002 -0.00022 0.00086
Pt9 0.00000 0.00004 0.00012
Pt10 0.00067 0.00119 -0.00096
Pt11 0.00019 0.00038 -0.00077
Pt12 0.00003 0.00061 0.00069

Pt1 moved by 0.00000 0.00000 0.01500; energy -255880.072024
Sr1 0.00000 -0.00111 -0.00032
Sr2 0.00000 -0.00023 -0.00035
Sr3 0.00000 0.00102 -0.00033
Sr4 0.00000 0.00024 -0.00040
Nb1 0.00000 0.01551 0.01347
Nb2 0.00000 -0.01541 0.01233
Nb3 0.00000 -0.00351 0.03464
Nb4 0.00000 -0.00059 0.00167
Nb5 0.00000 0.00561 0.03563
Nb6 0.00000 0.00066 0.00089
Nb7 0.00000 0.00037 0.00132
Nb8 0.00000 -0.00124 -0.00194
Nb9 0.00000 0.00013 0.00228
Nb10 0.00000 0.00182 0.00032
Nb11 0.00000 -0.00090 0.01569
Nb12 0.00000 0.00247 0.01264
Nb13 0.00000 -0.00017 0.00286
Nb14 0.00000 0.00185 0.00210
Nb15 0.00000 -0.00127 0.00405
Nb16 0.00000 -0.00060 0.00108
Nb17 0.00000 -0.00060 0.00076
Nb18 0.00000 -0.00043 -0.00166
Nb19 0.00000 -0.00139 0.00135
Nb20 0.00000 -0.00171 0.00023
Pt1 0.00000 0.00051 -0.14071
Pt2 0.00000 0.00039 0.00284
Pt3 0.00000 -0.00004 0.00023
Pt4 0.00000 -0.00089 0.00070
Pt5 0.00000 -0.00035 -0.00130
Pt6 0.00000 -0.00119 0.00173
Pt7 0.00000 -0.00090 -0.00229
Pt8 0.00000 -0.00035 0.00170
Pt9 0.00000 0.00002 0.00031
Pt10 0.00000 0.00077 -0.00166
Pt11 0.00000 0.00034 -0.00089
Pt12 0.00000 0.00116 0.00101

Pt1 moved by 0.00000 0.00000 -0.01500; energy -255880.072175
Sr1 0.00000 -0.00081 0.00004
Sr2 0.00000 -0.00027 -0.00024
Sr3 0.00000 0.00090 0.00005
Sr4 0.00000 0.00026 -0.00019
Nb1 0.00000 -0.01511 -0.01162
Nb2 0.00000 0.01632 -0.01289
Nb3 0.00000 0.00610 -0.03489
Nb4 0.00000 -0.00255 -0.00275
Nb5 0.00000 -0.00283 -0.03735
Nb6 0.00000 0.00050 -0.00007
Nb7 0.00000 0.00058 0.00041
Nb8 0.00000 -0.00002 0.00084
Nb9 0.00000 0.00125 -0.00388
Nb10 0.00000 0.00160 0.00041
Nb11 0.00000 0.00077 -0.01376
Nb12 0.00000 -0.00302 -0.01340
Nb13 0.00000 -0.00242 -0.00480
Nb14 0.00000 0.00132 -0.00318
Nb15 0.00000 -0.00157 -0.00395
Nb16 0.00000 -0.00055 -0.00027
Nb17 0.00000 -0.00035 0.00099
Nb18 0.00000 0.00173 0.00053
Nb19 0.00000 0.00004 -0.00274
Nb20 0.00000 -0.00174 0.00048
Pt1 0.00000 -0.00053 0.14084
Pt2 0.00000 0.00027 -0.00028
Pt3 0.00000 -0.00005 0.00022
Pt4 0.00000 -0.00023 -0.00308
Pt5 0.00000 -0.00045 -0.00003
Pt6 0.00000 -0.00121 0.00069
Pt7 0.00000 0.00018 0.00273
Pt8 0.00000 -0.00031 0.00076
Pt9 0.00000 0.00007 0.00014
Pt10 0.00000 0.00043 -0.00078
Pt11 0.00000 0.00045 -0.00045
Pt12 0.00000 0.00126 0.00148

Pt2 moved by 0.01046 0.01075 0.00000; energy -255880.072754
Sr1 -0.00051 0.00860 -0.00024
Sr2 0.00008 -0.00033 -0.00036
Sr3 0.01041 0.00010 -0.00005
Sr4 -0.00006 0.00035 -0.00036
Nb1 0.00044 -0.00024 0.00047
Nb2 -0.00052 0.00036 -0.00001
Nb3 -0.00034 -0.00019 -0.00123
Nb4 0.00420 0.03649 -0.00090
Nb5 0.00058 0.00149 -0.00012
Nb6 -0.00004 0.00059 0.00045
Nb7 0.00002 0.00050 0.00078
Nb8 -0.00001 -0.00064 -0.00039
Nb9 0.00012 0.00049 -0.00067
Nb10 -0.00008 0.00152 0.00040
Nb11 0.00037 0.00060 0.00050
Nb12 0.00027 -0.00047 0.00007
Nb13 0.00090 -0.00166 -0.00103
Nb14 0.04530 0.00597 -0.00161
Nb15 -0.00045 -0.00140 -0.00022
Nb16 0.00002 -0.00063 0.00048
Nb17 0.00005 -0.00040 0.00072
Nb18 0.00006 0.00071 -0.00039
Nb19 -0.00002 -0.00054 -0.00067
Nb20 0.00007 -0.00153 0.00033
Pt1 -0.00016 0.00033 0.00025
Pt2 -0.05101 -0.03677 0.00286
Pt3 0.00022 0.00005 0.00034
Pt4 -0.00055 -0.00069 -0.00122
Pt5 0.00006 -0.00043 -0.00063
Pt6 0.00005 -0.00108 0.00112
Pt7 -0.00003 -0.00056 0.00022
Pt8 -0.00957 -0.01267 0.00172
Pt9 -0.00013 -0.00007 0.00031
Pt10 0.00041 0.00070 -0.00136
Pt11 -0.00005 0.00043 -0.00070
Pt12 -0.00007 0.00098 0.00114

Pt2 moved by -0.01046 -0.01075 0.00000; energy -255880.072628
Sr1 0.00051 -0.01052 0.00014
Sr2 -0.00008 -0.00017 -0.00022
Sr3 -0.01041 0.00182 -0.00002
Sr4 0.00006 0.00015 -0.00022
Nb1 -0.00042 0.00022 0.00058
Nb2 0.00051 0.00001 -0.00001
Nb3 0.00034 0.00284 -0.00060
Nb4 -0.00422 -0.03972 -0.00084
Nb5 -0.00057 0.00134 0.00030
Nb6 0.00004 0.00057 0.00038
Nb7 -0.00002 0.00044 0.00097
Nb8 0.00002 -0.00063 -0.00069
Nb9 -0.00012 0.00080 -0.00095
Nb10 0.00008 0.00189 0.00032
Nb11 -0.00039 -0.00060 0.00055
Nb12 -0.00027 0.00010 -0.00009
Nb13 -0.00090 -0.00095 -0.00116
Nb14 -0.04527 -0.00277 -0.00039
Nb15 0.00045 -0.00143 0.00037
Nb16 -0.00002 -0.00053 0.00034
Nb17 -0.00005 -0.00054 0.00102
Nb18 -0.00006 0.00056 -0.00069
Nb19 0.00000 -0.00076 -0.00093
Nb20 -0.00007 -0.00190 0.00037
Pt1 0.00018 0.00046 0.00016
Pt2 0.05097 0.03750 0.00123
Pt3 -0.00022 -0.00014 0.00013
Pt4 0.00055 -0.00047 -0.00120
Pt5 -0.00005 -0.00035 -0.00071
Pt6 -0.00006 -0.00132 0.00133
Pt7 0.00002 -0.00026 0.00019
Pt8 0.00958 0.01196 0.00056
Pt9 0.00013 0.00016 0.00018
Pt10 -0.00040 0.00048 -0.00107
Pt11 0.00006 0.00035 -0.00066
Pt12 0.00007 0.00142 0.00132

Pt2 moved by 0.00000 0.00000 0.01500; energy -255880.072356
Sr1 0.00000 -0.00121 0.00418
Sr2 0.00000 -0.00028 -0.00173
Sr3 0.00000 0.00099 0.00561
Sr4 0.00000 0.00025 -0.00187
Nb1 0.00000 -0.00034 -0.00050
Nb2 0.00000 0.00065 -0.00109
Nb3 0.00000 0.00157 0.05079
Nb4 0.00000 -0.00161 0.01841
Nb5 0.00000 0.00137 0.00113
Nb6 0.00000 0.00098 0.00042
Nb7 0.00000 0.00033 0.00125
Nb8 0.00000 -0.00046 -0.00059
Nb9 0.00000 0.00024 -0.00128
Nb10 0.00000 0.00133 0.00046
Nb11 0.00000 -0.00048 -0.00131
Nb12 0.00000 -0.00043 -0.00043
Nb13 0.00000 -0.00003 0.00255
Nb14 0.00000 0.00188 0.02225
Nb15 0.00000 -0.00143 -0.00132
Nb16 0.00000 -0.00056 0.00063
Nb17 0.00000 -0.00034 0.00109
Nb18 0.00000 0.00082 -0.00086
Nb19 0.00000 -0.00058 -0.00020
Nb20 0.00000 -0.00197 -0.00071
Pt1 0.00000 -0.00029 0.00184
Pt2 0.00000 0.00146 -0.10472
Pt3 0.00000 0.00000 0.00700
Pt4 0.00000 -0.00069 -0.00077
Pt5 0.00000 -0.00040 0.00277
Pt6 0.00000 -0.00106 0.00052
Pt7 0.00000 -0.00104 0.00064
Pt8 0.00000 -0.00114 -0.00632
Pt9 0.00000 0.00000 0.00188
Pt10 0.00000 0.00076 -0.00098
Pt11 0.00000 0.00038 -0.00031
Pt12 0.00000 0.00133 0.00157

Pt2 moved by 0.00000 0.00000 -0.01500; energy -255880.072340
Sr1 0.00000 -0.00071 -0.00425
Sr2 0.00000 -0.00022 0.00118
Sr3 0.00000 0.00092 -0.00561
Sr4 0.00000 0.00026 0.00133
Nb1 0.00000 0.00031 0.00174
Nb2 0.00000 -0.00026 0.00113
Nb3 0.00000 0.00102 -0.05486
Nb4 0.00000 -0.00154 -0.02031
Nb5 0.00000 0.00145 -0.00107
Nb6 0.00000 0.00016 0.00039
Nb7 0.00000 0.00062 0.00052
Nb8 0.00000 -0.00080 -0.00049
Nb9 0.00000 0.00103 -0.00040
Nb10 0.00000 0.00211 0.00022
Nb11 0.00000 0.00053 0.00260
Nb12 0.00000 0.00007 0.00037
Nb13 0.00000 -0.00263 -0.00473
Nb14 0.00000 0.00133 -0.02419
Nb15 0.00000 -0.00144 0.00157
Nb16 0.00000 -0.00061 0.00021
Nb17 0.00000 -0.00060 0.00067
Nb18 0.00000 0.00044 -0.00021
Nb19 0.00000 -0.00069 -0.00146
Nb20 0.00000 -0.00144 0.00143
Pt1 0.00000 0.00115 -0.00127
Pt2 0.00000 -0.00081 0.11044
Pt3 0.00000 -0.00009 -0.00665
Pt4 0.00000 -0.00047 -0.00165
Pt5 0.00000 -0.00037 -0.00414
Pt6 0.00000 -0.00136 0.00198
Pt7 0.00000 0.00018 -0.00030
Pt8 0.00000 0.00048 0.00875
Pt9 0.00000 0.00009 -0.00138
Pt10 0.00000 0.00041 -0.00137
Pt11 0.00000 0.00040 -0.00104
Pt12 0.00000 0.00109 0.00084

Pt3 moved by 0.01046 0.01075 0.00000; energy -255880.072761
Sr1 -0.00141 0.01988 -0.00045
Sr2 -0.00139 0.02052 -0.00005
Sr3 0.02335 -0.00083 -0.00043
Sr4 0.02321 -0.00160 0.00000
Nb1 -0.00001 -0.00008 0.00056
Nb2 0.00000 0.00021 -0.00005
Nb3 0.00006 0.00134 -0.00103
Nb4 -0.00008 -0.00171 -0.00051
Nb5 -0.00003 0.00140 0.00009
Nb6 -0.00009 0.00049 0.00042
Nb7 0.00001 0.00042 0.00087
Nb8 -0.00002 -0.00063 -0.00051
Nb9 0.00001 0.00064 -0.00077
Nb10 0.00010 0.00174 0.00037
Nb11 -0.00007 0.00001 0.00058
Nb12 0.00001 -0.00020 -0.00004
Nb13 0.00002 -0.00126 -0.00103
Nb14 -0.00016 0.00157 -0.00054
Nb15 0.00003 -0.00140 0.00007
Nb16 -0.00015 -0.00066 0.00042
Nb17 -0.00012 -0.00047 0.00086
Nb18 0.00002 0.00065 -0.00051
Nb19 -0.00002 -0.00065 -0.00077
Nb20 0.00000 -0.00166 0.00036
Pt1 0.00001 0.00041 0.00022
Pt2 0.00022 0.00044 0.00130
Pt3 -0.04092 -0.03480 0.00030
Pt4 0.00000 -0.00061 -0.00124
Pt5 0.00022 -0.00027 -0.00071
Pt6 0.00002 -0.00121 0.00123
Pt7 0.00000 -0.00041 0.00023
Pt8 -0.00013 -0.00047 0.00126
Pt9 -0.00256 -0.00288 0.00022
Pt10 0.00000 0.00061 -0.00124
Pt11 -0.00013 0.00028 -0.00069
Pt12 -0.00001 0.00120 0.00122

Pt3 moved by -0.01046 -0.01075 0.00000; energy -255880.072750
Sr1 0.00140 -0.02180 -0.00037
Sr2 0.00139 -0.02102 0.00001
Sr3 -0.02334 0.00275 -0.00041
Sr4 -0.02320 0.00210 -0.00002
Nb1 0.00000 0.00004 0.00062
Nb2 0.00000 0.00017 -0.00002
Nb3 -0.00006 0.00127 -0.00104
Nb4 0.00008 -0.00148 -0.00049
Nb5 0.00003 0.00142 0.00007
Nb6 0.00009 0.00067 0.00040
Nb7 -0.00001 0.00052 0.00088
Nb8 0.00002 -0.00065 -0.00057
Nb9 -0.00001 0.00066 -0.00083
Nb10 -0.00010 0.00168 0.00036
Nb11 0.00007 0.00003 0.00059
Nb12 -0.00001 -0.00018 -0.00002
Nb13 -0.00002 -0.00136 -0.00104
Nb14 0.00016 0.00162 -0.00047
Nb15 -0.00003 -0.00142 0.00009
Nb16 0.00015 -0.00050 0.00039
Nb17 0.00012 -0.00047 0.00089
Nb18 -0.00002 0.00062 -0.00057
Nb19 0.00003 -0.00064 -0.00083
Nb20 0.00000 -0.00175 0.00035
Pt1 -0.00001 0.00041 0.00021
Pt2 -0.00022 0.00025 0.00123
Pt3 0.04092 0.03472 0.00016
Pt4 0.00000 -0.00055 -0.00116
Pt5 -0.00022 -0.00050 -0.00069
Pt6 -0.00002 -0.00119 0.00122
Pt7 0.00000 -0.00042 0.00020
Pt8 0.00013 -0.00023 0.00120
Pt9 0.00256 0.00297 0.00024
Pt10 0.00000 0.00056 -0.00116
Pt11 0.00013 0.00049 -0.00065
Pt12 0.00000 0.00121 0.00123

Pt3 moved by 0.00000 0.00000 0.01500; energy -255880.072543
Sr1 0.00000 -0.00096 0.01622
Sr2 0.00000 -0.00034 0.01628
Sr3 0.00000 0.00091 0.01986
Sr4 0.00000 0.00028 0.01989
Nb1 0.00000 0.00003 0.00067
Nb2 0.00000 0.00021 -0.00020
Nb3 0.00000 0.00125 -0.00211
Nb4 0.00000 -0.00195 -0.00049
Nb5 0.00000 0.00134 0.00007
Nb6 0.00000 0.00082 0.00016
Nb7 0.00000 0.00038 0.00094
Nb8 0.00000 -0.00065 -0.00054
Nb9 0.00000 0.00067 -0.00081
Nb10 0.00000 0.00182 -0.00088
Nb11 0.00000 -0.00003 0.00070
Nb12 0.00000 -0.00024 -0.00009
Nb13 0.00000 -0.00125 -0.00143
Nb14 0.00000 0.00190 -0.00071
Nb15 0.00000 -0.00131 0.00026
Nb16 0.00000 -0.00076 0.00031
Nb17 0.00000 -0.00056 0.00105
Nb18 0.00000 0.00067 -0.00063
Nb19 0.00000 -0.00066 -0.00084
Nb20 0.00000 -0.00168 0.00005
Pt1 0.00000 0.00057 0.00022
Pt2 0.00000 0.00050 0.00804
Pt3 0.00000 0.00006 -0.08348
Pt4 0.00000 -0.00057 -0.00123
Pt5 0.00000 -0.00051 0.00612
Pt6 0.00000 -0.00115 0.00122
Pt7 0.00000 -0.00056 0.00031
Pt8 0.00000 -0.00044 0.00283
Pt9 0.00000 0.00005 -0.00298
Pt10 0.00000 0.00053 -0.00118
Pt11 0.00000 0.00043 0.00117
Pt12 0.00000 0.00123 0.00123

Pt3 moved by 0.00000 0.00000 -0.01500; energy -255880.072521
Sr1 0.00000 -0.00096 -0.01683
Sr2 0.00000 -0.00016 -0.01653
Sr3 0.00000 0.00102 -0.02055
Sr4 0.00000 0.00022 -0.02007
Nb1 0.00000 -0.00008 0.00051
Nb2 0.00000 0.00016 0.00014
Nb3 0.00000 0.00137 0.00008
Nb4 0.00000 -0.00121 -0.00050
Nb5 0.00000 0.00149 0.00009
Nb6 0.00000 0.00035 0.00065
Nb7 0.00000 0.00056 0.00081
Nb8 0.00000 -0.00062 -0.00055
Nb9 0.00000 0.00062 -0.00079
Nb10 0.00000 0.00160 0.00156
Nb11 0.00000 0.00007 0.00047
Nb12 0.00000 -0.00014 0.00003
Nb13 0.00000 -0.00137 -0.00062
Nb14 0.00000 0.00127 -0.00029
Nb15 0.00000 -0.00151 -0.00011
Nb16 0.00000 -0.00040 0.00050
Nb17 0.00000 -0.00038 0.00071
Nb18 0.00000 0.00061 -0.00046
Nb19 0.00000 -0.00063 -0.00076
Nb20 0.00000 -0.00173 0.00064
Pt1 0.00000 0.00024 0.00021
Pt2 0.00000 0.00020 -0.00560
Pt3 0.00000 -0.00015 0.08394
Pt4 0.00000 -0.00059 -0.00117
Pt5 0.00000 -0.00026 -0.00744
Pt6 0.00000 -0.00126 0.00122
Pt7 0.00000 -0.00026 0.00013
Pt8 0.00000 -0.00026 -0.00043
Pt9 0.00000 0.00003 0.00344
Pt10 0.00000 0.00063 -0.00122
Pt11 0.00000 0.00035 -0.00243
Pt12 0.00000 0.00118 0.00122

Pt4 moved by 0.01046 0.01075 0.00000; energy -255880.072140
Sr1 0.00008 -0.00096 -0.00009
Sr2 0.00003 -0.00021 -0.00031
Sr3 -0.00008 0.00097 -0.00013
Sr4 0.00001 0.00026 -0.00031
Nb1 0.00002 0.00044 0.00032
Nb2 0.00134 -0.00056 0.00283
Nb3 0.00022 0.00116 -0.00111
Nb4 -0.00034 -0.00133 0.00026
Nb5 0.00166 0.00070 -0.00401
Nb6 -0.00037 0.00103 0.00114
Nb7 -0.00002 -0.00133 0.00130
Nb8 -0.01046 0.04046 -0.00766
Nb9 -0.00572 0.03789 0.02045
Nb10 -0.00091 0.00161 -0.00108
Nb11 -0.00024 -0.00020 0.00114
Nb12 -0.00042 0.00049 -0.00103
Nb13 0.00013 -0.00116 -0.00205
Nb14 0.00029 0.00122 -0.00006
Nb15 0.00249 0.00092 0.00238
Nb16 0.00082 -0.00039 0.00042
Nb17 0.00153 -0.00011 0.00156
Nb18 0.03651 0.00684 0.00840
Nb19 0.03226 0.00105 -0.00667
Nb20 -0.00051 -0.00265 0.00006
Pt1 -0.00022 0.00006 -0.00005
Pt2 -0.00055 0.00024 0.00117
Pt3 0.00000 -0.00007 0.00023
Pt4 -0.07703 -0.12241 -0.01858
Pt5 -0.00009 -0.00036 -0.00090
Pt6 0.00261 0.00160 0.00004
Pt7 -0.00064 -0.00104 0.00011
Pt8 0.00040 -0.00024 0.00110
Pt9 0.00000 0.00007 0.00026
Pt10 0.01566 0.02718 0.00285
Pt11 0.00022 0.00046 -0.00037
Pt12 0.00129 0.00837 -0.00161

Pt4 moved by -0.01046 -0.01075 0.00000; energy -255880.072061
Sr1 -0.00008 -0.00096 -0.00019
Sr2 -0.00003 -0.00030 -0.00029
Sr3 0.00008 0.00095 -0.00015
Sr4 -0.00001 0.00025 -0.00028
Nb1 -0.00003 -0.00048 0.00085
Nb2 -0.00140 0.00092 -0.00273
Nb3 -0.00021 0.00144 -0.00095
Nb4 0.00034 -0.00186 -0.00125
Nb5 -0.00174 0.00208 0.00374
Nb6 0.00034 0.00011 -0.00026
Nb7 0.00004 0.00223 0.00033
Nb8 0.01097 -0.04185 0.00588
Nb9 0.00595 -0.03586 -0.02108
Nb10 0.00088 0.00187 0.00174
Nb11 0.00022 0.00024 0.00004
Nb12 0.00037 -0.00088 0.00118
Nb13 -0.00015 -0.00145 -0.00005
Nb14 -0.00029 0.00196 -0.00093
Nb15 -0.00230 -0.00369 -0.00220
Nb16 -0.00081 -0.00080 0.00041
Nb17 -0.00155 -0.00082 0.00012
Nb18 -0.03758 -0.00518 -0.01113
Nb19 -0.03282 -0.00229 0.00650
Nb20 0.00054 -0.00071 0.00067
Pt1 0.00027 0.00078 0.00042
Pt2 0.00055 0.00046 0.00132
Pt3 0.00000 -0.00001 0.00022
Pt4 0.07631 0.11901 0.01665
Pt5 0.00009 -0.00043 -0.00046
Pt6 -0.00250 -0.00408 0.00230
Pt7 0.00066 0.00019 0.00035
Pt8 -0.00040 -0.00046 0.00135
Pt9 0.00000 0.00002 0.00019
Pt10 -0.01432 -0.02478 -0.00520
Pt11 -0.00022 0.00033 -0.00095
Pt12 -0.00115 -0.00594 0.00382

Pt4 moved by 0.00000 0.00000 0.01500; energy -255880.071928
Sr1 0.00000 -0.00094 -0.00014
Sr2 0.00000 -0.00026 -0.00036
Sr3 0.00000 0.00100 -0.00024
Sr4 0.00000 0.00035 -0.00031
Nb1 0.00000 0.00004 -0.00058
Nb2 0.00000 0.00108 0.00371
Nb3 0.00000 0.00159 0.00035
Nb4 0.00000 -0.00133 -0.00031
Nb5 0.00000 -0.00411 0.03037
Nb6 0.00000 0.00151 0.00020
Nb7 0.00000 0.00047 0.00458
Nb8 0.00000 0.00547 0.01884
Nb9 0.00000 0.02665 0.01570
Nb10 0.00000 0.00131 0.00101
Nb11 0.00000 -0.00003 -0.00078
Nb12 0.00000 -0.00065 0.00020
Nb13 0.00000 -0.00076 -0.00174
Nb14 0.00000 0.00083 -0.00104
Nb15 0.00000 -0.00097 0.00472
Nb16 0.00000 -0.00088 0.00154
Nb17 0.00000 -0.00165 0.00331
Nb18 0.00000 0.00985 0.00669
Nb19 0.00000 -0.00525 0.01989
Nb20 0.00000 -0.00066 -0.00010
Pt1 0.00000 0.00137 0.00211
Pt2 0.00000 0.00034 0.00166
Pt3 0.00000 -0.00009 0.00020
Pt4 0.00000 -0.02538 -0.15655
Pt5 0.00000 -0.00089 0.00026
Pt6 0.00000 -0.00131 0.04807
Pt7 0.00000 -0.00012 -0.00022
Pt8 0.00000 -0.00015 0.00141
Pt9 0.00000 0.00010 0.00025
Pt10 0.00000 -0.00495 -0.00413
Pt11 0.00000 0.00066 -0.00115
Pt12 0.00000 -0.00224 0.00261

Pt4 moved by 0.00000 0.00000 -0.01500; energy -255880.072034
Sr1 0.00000 -0.00098 -0.00013
Sr2 0.00000 -0.00024 -0.00023
Sr3 0.00000 0.00092 -0.00004
Sr4 0.00000 0.00015 -0.00027
Nb1 0.00000 -0.00009 0.00182
Nb2 0.00000 -0.00070 -0.00380
Nb3 0.00000 0.00106 -0.00234
Nb4 0.00000 -0.00186 -0.00061
Nb5 0.00000 0.00679 -0.02854
Nb6 0.00000 -0.00039 0.00057
Nb7 0.00000 0.00050 -0.00284
Nb8 0.00000 -0.00679 -0.02044
Nb9 0.00000 -0.02496 -0.01676
Nb10 0.00000 0.00206 -0.00042
Nb11 0.00000 0.00008 0.00194
Nb12 0.00000 0.00023 -0.00030
Nb13 0.00000 -0.00186 -0.00046
Nb14 0.00000 0.00231 0.00007
Nb15 0.00000 -0.00187 -0.00452
Nb16 0.00000 -0.00027 -0.00080
Nb17 0.00000 0.00066 -0.00153
Nb18 0.00000 -0.00819 -0.00849
Nb19 0.00000 0.00391 -0.02096
Nb20 0.00000 -0.00271 0.00085
Pt1 0.00000 -0.00044 -0.00167
Pt2 0.00000 0.00037 0.00077
Pt3 0.00000 0.00001 0.00025
Pt4 0.00000 0.02375 0.15692
Pt5 0.00000 0.00010 -0.00163
Pt6 0.00000 -0.00144 -0.04959
Pt7 0.00000 -0.00071 0.00066
Pt8 0.00000 -0.00056 0.00102
Pt9 0.00000 -0.00001 0.00020
Pt10 0.00000 0.00628 0.00166
Pt11 0.00000 0.00011 -0.00015
Pt12 0.00000 0.00479 -0.00020

Pt5 moved by 0.01046 0.01075 0.00000; energy -255880.072719
Sr1 0.00011 -0.00102 -0.00006
Sr2 -0.00050 0.00981 -0.00041
Sr3 -0.00007 0.00106 -0.00005
Sr4 0.01090 -0.00083 -0.00041
Nb1 0.00014 0.00000 0.00053
Nb2 0.00006 0.00024 0.00008
Nb3 -0.00009 0.00118 -0.00097
Nb4 0.00000 -0.00158 -0.00061
Nb5 0.00004 0.00153 0.00027
Nb6 0.00368 0.03856 0.00089
Nb7 0.00091 0.00071 0.00090
Nb8 0.00040 -0.00095 0.00016
Nb9 0.00015 0.00055 -0.00128
Nb10 -0.00057 -0.00067 0.00041
Nb11 -0.00009 0.00005 0.00052
Nb12 -0.00008 -0.00024 0.00002
Nb13 0.00008 -0.00114 -0.00096
Nb14 -0.00003 0.00153 -0.00055
Nb15 -0.00011 -0.00161 0.00019
Nb16 0.04542 0.00295 0.00091
Nb17 0.00023 -0.00011 0.00086
Nb18 -0.00026 0.00107 -0.00021
Nb19 -0.00015 -0.00053 -0.00099
Nb20 0.00036 -0.00172 0.00022
Pt1 0.00015 0.00038 0.00025
Pt2 0.00006 0.00031 0.00122
Pt3 0.00022 0.00007 0.00014
Pt4 -0.00009 -0.00054 -0.00158
Pt5 -0.05141 -0.03674 -0.00174
Pt6 0.00013 -0.00115 0.00114
Pt7 -0.00018 -0.00040 0.00024
Pt8 -0.00006 -0.00030 0.00125
Pt9 -0.00013 -0.00006 0.00019
Pt10 0.00022 0.00065 -0.00143
Pt11 -0.00879 -0.01170 -0.00071
Pt12 -0.00065 0.00066 0.00156

Pt5 moved by -0.01046 -0.01075 0.00000; energy -255880.072667
Sr1 -0.00011 -0.00090 -0.00022
Sr2 0.00050 -0.01031 -0.00039
Sr3 0.00007 0.00086 -0.00024
Sr4 -0.01090 0.00134 -0.00041
Nb1 -0.00014 -0.00005 0.00066
Nb2 -0.00005 0.00014 -0.00014
Nb3 0.00009 0.00144 -0.00108
Nb4 0.00000 -0.00159 -0.00040
Nb5 -0.00005 0.00131 -0.00010
Nb6 -0.00372 -0.03743 0.00072
Nb7 -0.00088 0.00025 0.00093
Nb8 -0.00043 -0.00035 -0.00123
Nb9 -0.00015 0.00075 -0.00030
Nb10 0.00056 0.00416 0.00006
Nb11 0.00009 -0.00001 0.00065
Nb12 0.00007 -0.00016 -0.00007
Nb13 -0.00008 -0.00149 -0.00109
Nb14 0.00003 0.00165 -0.00046
Nb15 0.00010 -0.00121 -0.00003
Nb16 -0.04539 -0.00408 0.00086
Nb17 -0.00027 -0.00087 0.00101
Nb18 0.00028 0.00018 -0.00087
Nb19 0.00016 -0.00076 -0.00059
Nb20 -0.00034 -0.00168 0.00059
Pt1 -0.00015 0.00044 0.00018
Pt2 -0.00005 0.00038 0.00125
Pt3 -0.00022 -0.00016 0.00032
Pt4 0.00009 -0.00062 -0.00086
Pt5 0.05138 0.03592 -0.00113
Pt6 -0.00008 -0.00125 0.00133
Pt7 0.00019 -0.00042 0.00017
Pt8 0.00006 -0.00039 0.00124
Pt9 0.00013 0.00015 0.00025
Pt10 -0.00022 0.00052 -0.00103
Pt11 0.00881 0.01250 -0.00044
Pt12 0.00062 0.00175 0.00089

Pt5 moved by 0.00000 0.00000 0.01500; energy -255880.072396
Sr1 0.00000 -0.00093 -0.00171
Sr2 0.00000 -0.00040 0.00341
Sr3 0.00000 0.00098 -0.00184
Sr4 0.00000 0.00024 0.00519
Nb1 0.00000 0.00019 0.00055
Nb2 0.00000 0.00007 0.00011
Nb3 0.00000 0.00172 -0.00073
Nb4 0.00000 -0.00201 -0.00007
Nb5 0.00000 0.00104 0.00071
Nb6 0.00000 0.00114 0.01682
Nb7 0.00000 0.00225 0.00073
Nb8 0.00000 -0.00027 -0.00215
Nb9 0.00000 0.00084 -0.00065
Nb10 0.00000 -0.00027 0.05251
Nb11 0.00000 -0.00009 0.00093
Nb12 0.00000 -0.00002 -0.00009
Nb13 0.00000 -0.00125 -0.00204
Nb14 0.00000 0.00161 -0.00053
Nb15 0.00000 -0.00126 0.00022
Nb16 0.00000 -0.00066 0.02666
Nb17 0.00000 -0.00112 -0.00100
Nb18 0.00000 0.00294 -0.00105
Nb19 0.00000 -0.00104 -0.00057
Nb20 0.00000 -0.00287 0.00424
Pt1 0.00000 0.00047 -0.00043
Pt2 0.00000 0.00040 0.00469
Pt3 0.00000 -0.00006 0.00706
Pt4 0.00000 -0.00088 -0.00026
Pt5 0.00000 -0.00084 -0.10787
Pt6 0.00000 -0.00077 0.00190
Pt7 0.00000 -0.00053 -0.00001
Pt8 0.00000 -0.00032 0.00159
Pt9 0.00000 0.00007 0.00201
Pt10 0.00000 0.00019 -0.00176
Pt11 0.00000 0.00059 -0.00898
Pt12 0.00000 0.00087 0.00237

Pt5 moved by 0.00000 0.00000 -0.01500; energy -255880.072339
Sr1 0.00000 -0.00099 0.00140
Sr2 0.00000 -0.00010 -0.00422
Sr3 0.00000 0.00095 0.00153
Sr4 0.00000 0.00026 -0.00609
Nb1 0.00000 -0.00022 0.00063
Nb2 0.00000 0.00031 -0.00021
Nb3 0.00000 0.00092 -0.00129
Nb4 0.00000 -0.00118 -0.00094
Nb5 0.00000 0.00177 -0.00053
Nb6 0.00000 0.00007 -0.01530
Nb7 0.00000 -0.00124 0.00103
Nb8 0.00000 -0.00102 0.00108
Nb9 0.00000 0.00042 -0.00090
Nb10 0.00000 0.00366 -0.04980
Nb11 0.00000 0.00013 0.00028
Nb12 0.00000 -0.00037 0.00002
Nb13 0.00000 -0.00138 -0.00006
Nb14 0.00000 0.00157 -0.00047
Nb15 0.00000 -0.00156 -0.00003
Nb16 0.00000 -0.00048 -0.02493
Nb17 0.00000 0.00016 0.00259
Nb18 0.00000 -0.00166 0.00003
Nb19 0.00000 -0.00025 -0.00098
Nb20 0.00000 -0.00059 -0.00334
Pt1 0.00000 0.00038 0.00083
Pt2 0.00000 0.00029 -0.00221
Pt3 0.00000 -0.00002 -0.00650
Pt4 0.00000 -0.00027 -0.00215
Pt5 0.00000 0.00001 0.10338
Pt6 0.00000 -0.00161 0.00028
Pt7 0.00000 -0.00030 0.00044
Pt8 0.00000 -0.00037 0.00087
Pt9 0.00000 0.00001 -0.00159
Pt10 0.00000 0.00100 -0.00076
Pt11 0.00000 0.00022 0.00773
Pt12 0.00000 0.00151 0.00017

Pt6 moved by 0.01046 0.01075 0.00000; energy -255880.072072
Sr1 0.00001 -0.00095 -0.00014
Sr2 0.00015 -0.00005 -0.00053
Sr3 -0.00001 0.00095 -0.00013
Sr4 0.00008 0.00034 -0.00042
Nb1 0.00019 -0.00038 0.00024
Nb2 -0.00006 0.00073 -0.00124
Nb3 0.00011 0.00158 -0.00071
Nb4 0.00003 -0.00171 -0.00038
Nb5 -0.00043 0.00191 0.00152
Nb6 0.00102 -0.00007 -0.00197
Nb7 -0.00536 0.03701 -0.02052
Nb8 -0.00980 0.04189 0.00661
Nb9 -0.00022 -0.00130 -0.00069
Nb10 0.00123 0.00061 0.00463
Nb11 -0.00047 0.00019 0.00076
Nb12 0.00036 -0.00041 -0.00079
Nb13 -0.00008 -0.00121 -0.00120
Nb14 0.00001 0.00166 -0.00055
Nb15 -0.00054 -0.00226 0.00106
Nb16 0.00009 0.00043 0.00085
Nb17 0.03075 0.00075 0.00701
Nb18 0.03660 0.00756 -0.00815
Nb19 0.00147 -0.00064 -0.00162
Nb20 0.00258 0.00017 -0.00212
Pt1 0.00027 -0.00020 0.00023
Pt2 0.00006 0.00047 0.00135
Pt3 0.00002 -0.00005 0.00027
Pt4 0.00260 0.00224 -0.00111
Pt5 0.00011 -0.00034 -0.00033
Pt6 -0.07800 -0.12468 0.01870
Pt7 -0.00003 0.00017 0.00025
Pt8 -0.00007 -0.00057 0.00115
Pt9 -0.00001 0.00004 0.00022
Pt10 0.00129 0.00775 0.00138
Pt11 -0.00062 -0.00016 -0.00048
Pt12 0.01666 0.02852 -0.00316

Pt6 moved by -0.01046 -0.01075 0.00000; energy -255880.072093
Sr1 -0.00001 -0.00097 -0.00015
Sr2 -0.00014 -0.00045 -0.00007
Sr3 0.00001 0.00097 -0.00016
Sr4 -0.00009 0.00016 -0.00019
Nb1 -0.00018 0.00034 0.00093
Nb2 0.00005 -0.00033 0.00112
Nb3 -0.00011 0.00105 -0.00133
Nb4 -0.00003 -0.00148 -0.00062
Nb5 0.00039 0.00099 -0.00132
Nb6 -0.00113 0.00124 0.00264
Nb7 0.00558 -0.03532 0.02135
Nb8 0.01034 -0.04324 -0.00690
Nb9 0.00023 0.00255 -0.00080
Nb10 -0.00128 0.00275 -0.00345
Nb11 0.00046 -0.00013 0.00042
Nb12 -0.00036 -0.00002 0.00066
Nb13 0.00008 -0.00142 -0.00086
Nb14 -0.00001 0.00152 -0.00047
Nb15 0.00056 -0.00055 -0.00090
Nb16 -0.00013 -0.00159 -0.00021
Nb17 -0.03129 -0.00167 -0.00663
Nb18 -0.03774 -0.00592 0.00881
Nb19 -0.00147 -0.00065 0.00012
Nb20 -0.00239 -0.00355 0.00275
Pt1 -0.00028 0.00099 0.00021
Pt2 -0.00005 0.00023 0.00114
Pt3 -0.00002 -0.00004 0.00019
Pt4 -0.00251 -0.00344 -0.00120
Pt5 -0.00010 -0.00044 -0.00094
Pt6 0.07722 0.12001 -0.01687
Pt7 0.00004 -0.00098 0.00018
Pt8 0.00007 -0.00013 0.00132
Pt9 0.00001 0.00005 0.00025
Pt10 -0.00115 -0.00656 -0.00366
Pt11 0.00065 0.00093 -0.00094
Pt12 -0.01521 -0.02490 0.00557

Pt6 moved by 0.00000 0.00000 0.01500; energy -255880.072051
Sr1 0.00000 -0.00101 -0.00025
Sr2 0.00000 0.00003 -0.00019
Sr3 0.00000 0.00096 -0.00025
Sr4 0.00000 0.00034 -0.00064
Nb1 0.00000 -0.00027 0.00019
Nb2 0.00000 0.00007 -0.00025
Nb3 0.00000 0.00091 -0.00155
Nb4 0.00000 -0.00126 -0.00080
Nb5 0.00000 0.00136 0.00180
Nb6 0.00000 -0.00084 0.00304
Nb7 0.00000 -0.02503 0.01834
Nb8 0.00000 -0.00654 0.01977
Nb9 0.00000 0.00023 0.00325
Nb10 0.00000 0.00792 0.02682
Nb11 0.00000 0.00069 -0.00048
Nb12 0.00000 0.00003 0.00081
Nb13 0.00000 -0.00130 0.00048
Nb14 0.00000 0.00143 0.00038
Nb15 0.00000 -0.00246 -0.00006
Nb16 0.00000 -0.00158 -0.00149
Nb17 0.00000 0.00362 0.02182
Nb18 0.00000 -0.00788 0.00819
Nb19 0.00000 0.00104 0.00116
Nb20 0.00000 -0.00197 0.00822
Pt1 0.00000 0.00050 0.00076
Pt2 0.00000 0.00019 0.00049
Pt3 0.00000 -0.00004 0.00023
Pt4 0.00000 -0.00237 0.04960
Pt5 0.00000 -0.00052 0.00015
Pt6 0.00000 0.02335 -0.15917
Pt7 0.00000 -0.00116 -0.00005
Pt8 0.00000 -0.00022 0.00160
Pt9 0.00000 0.00005 0.00024
Pt10 0.00000 0.00444 0.00018
Pt11 0.00000 -0.00006 0.00042
Pt12 0.00000 0.00736 -0.00278

Pt6 moved by 0.00000 0.00000 -0.01500; energy -255880.071880
Sr1 0.00000 -0.00091 -0.00003
Sr2 0.00000 -0.00053 -0.00043
Sr3 0.00000 0.00097 -0.00003
Sr4 0.00000 0.00016 0.00003
Nb1 0.00000 0.00025 0.00098
Nb2 0.00000 0.00028 0.00028
Nb3 0.00000 0.00169 -0.00059
Nb4 0.00000 -0.00189 -0.00018
Nb5 0.00000 0.00142 -0.00157
Nb6 0.00000 0.00203 -0.00234
Nb7 0.00000 0.02640 -0.01705
Nb8 0.00000 0.00531 -0.02033
Nb9 0.00000 0.00109 -0.00486
Nb10 0.00000 -0.00468 -0.02767
Nb11 0.00000 -0.00065 0.00166
Nb12 0.00000 -0.00042 -0.00078
Nb13 0.00000 -0.00134 -0.00250
Nb14 0.00000 0.00174 -0.00136
Nb15 0.00000 -0.00033 0.00026
Nb16 0.00000 0.00043 0.00243
Nb17 0.00000 -0.00469 -0.02076
Nb18 0.00000 0.00954 -0.00858
Nb19 0.00000 -0.00235 -0.00275
Nb20 0.00000 -0.00142 -0.00751
Pt1 0.00000 0.00036 -0.00029
Pt2 0.00000 0.00049 0.00194
Pt3 0.00000 -0.00005 0.00023
Pt4 0.00000 0.00080 -0.04805
Pt5 0.00000 -0.00027 -0.00148
Pt6 0.00000 -0.02626 0.15895
Pt7 0.00000 0.00032 0.00042
Pt8 0.00000 -0.00047 0.00087
Pt9 0.00000 0.00004 0.00023
Pt10 0.00000 -0.00313 -0.00262
Pt11 0.00000 0.00088 -0.00180
Pt12 0.00000 -0.00481 0.00527
```

The force constants are Φ(iα, jβ) = −ΔF(jβ)/Δu(iα), with the forces at rest taken off. In the first cell the force on Sr1 changes by -0.08302 eV/Å along its shift, so its spring that way is 0.08302/0.015 = 5.535 eV/Å² from this one sense. The two senses are averaged, and symmetry supplies the other atoms.

An exact Φ is symmetric, and each row sums to zero over the atoms, since moving the whole crystal costs nothing. The raw one is asymmetric by 0.00013 eV/Å² in root mean square and 0.0014 at most, and its sums miss zero by up to 0.00028. Both faults were taken out. That repair, weighted by the masses and applied to a mode's eigenvector, measures the mode's noise, which is taken as no less than the root-mean-square asymmetry divided by the mode's mean mass, weighted by the squared displacements. For the lowest mode its size is 3.53e-06 eV/Å²/amu, which is worth 521.47 × √3.53e-06 = 1.0 cm⁻¹. A mode whose frequency is under its own noise can't be told from zero.

Each site's own block of Φ gives the springs that hold it when all other atoms stand still, and the frequencies at which it would rattle alone:

| Site | Atoms | Principal springs (eV/Å²) | Lone frequencies (cm⁻¹) |
| --- | --- | --- | --- |
| Sr1 | 2 | 4.77 5.40 5.68 | 122 129 133 |
| Sr2 | 2 | 4.77 5.41 5.71 | 122 130 133 |
| Nb1 | 2 | 7.39 7.88 12.20 | 147 152 189 |
| Nb2 | 2 | 7.24 8.31 12.51 | 146 156 191 |
| Nb3 | 2 | 10.64 11.11 13.97 | 176 180 202 |
| Nb4 | 2 | 8.57 9.42 10.20 | 158 166 173 |
| Nb5 | 2 | 11.13 12.26 13.58 | 180 189 199 |
| Nb6 | 2 | 8.73 9.63 10.41 | 160 168 175 |
| Nb7 | 2 | 7.55 8.61 13.17 | 149 159 196 |
| Nb8 | 2 | 8.30 9.61 12.24 | 156 168 189 |
| Nb9 | 2 | 7.51 8.98 13.22 | 148 162 197 |
| Nb10 | 2 | 10.75 11.75 13.86 | 177 185 201 |
| Pt1 | 2 | 4.54 6.91 9.39 | 80 98 114 |
| Pt2 | 2 | 3.45 4.88 7.17 | 69 82 100 |
| Pt3 | 2 | 3.23 3.91 5.58 | 67 74 88 |
| Pt4 | 2 | 7.33 9.15 12.52 | 101 113 132 |
| Pt5 | 2 | 3.38 4.91 7.04 | 69 83 99 |
| Pt6 | 2 | 7.42 9.29 12.69 | 102 114 133 |

### The modes

Dividing Φ by the square roots of the two masses gives the dynamical matrix, whose eigenvalues are the squared frequencies. Three are the crystal's rigid translations, which leaves 105 optical modes. The matrix was first split by the point group's representations, so that each mode has a label however close two frequencies lie. By symmetry the optical modes are 18A2, allowed in Raman spectra alone; 35A1 + 17B1 + 35B2, allowed in both Raman and infrared spectra.

For the highest mode the eigenvalue is 0.2203 eV/Å²/amu, and 521.47 × √0.2203 = 244.8 cm⁻¹. The number of atoms that take part is the inverse of the sum of the squares of their shares of the kinetic energy.

| Mode | cm⁻¹ | THz | Symmetry | Allowed in | Atoms taking part | Kinetic energy and motion |
| --- | --- | --- | --- | --- | --- | --- |
| 1 | 11.7 | 0.35 | A2 | Raman | 2.7 | Pt 86% |
| 2 | 21.2 | 0.64 | B2 | Raman and infrared | 20.7 | Pt 55%, Nb 38% |
| 3 | 22.7 | 0.68 | B1 | Raman and infrared | 18.4 | Pt 57%, Nb 32% |
| 4 | 23.5 | 0.70 | B2 | Raman and infrared | 17.3 | Pt 54%, Nb 32% |
| 5 | 24.8 | 0.74 | B1 | Raman and infrared | 18.8 | Pt 51%, Nb 40% |
| 6 | 36.8 | 1.10 | A1 | Raman and infrared | 5.1 | Pt 93% |
| 7 | 40.0 | 1.20 | A1 | Raman and infrared | 4.0 | Pt 94% |
| 8 | 41.1 | 1.23 | B2 | Raman and infrared | 15.0 | Pt 68%, Nb 26% |
| 9 | 43.0 | 1.29 | B2 | Raman and infrared | 13.8 | Pt 61%, Nb 33% |
| 10 | 43.9 | 1.32 | B1 | Raman and infrared | 18.1 | Pt 65%, Nb 32% |
| 11 | 45.3 | 1.36 | B1 | Raman and infrared | 14.4 | Pt 59%, Nb 30% |
| 12 | 48.2 | 1.45 | A1 | Raman and infrared | 20.4 | Pt 56%, Nb 40% |
| 13 | 50.0 | 1.50 | A2 | Raman | 5.8 | Pt 90% |
| 14 | 52.2 | 1.57 | A1 | Raman and infrared | 10.3 | Pt 63%, Nb 19%, Sr 18% |
| 15 | 52.6 | 1.58 | A1 | Raman and infrared | 3.4 | Pt 93% |
| 16 | 57.4 | 1.72 | A2 | Raman | 4.7 | Pt 93% |
| 17 | 58.6 | 1.76 | A2 | Raman | 6.7 | Pt 75%, Nb 25% |
| 18 | 62.3 | 1.87 | A2 | Raman | 6.6 | Pt 94% |
| 19 | 63.9 | 1.92 | B2 | Raman and infrared | 19.4 | Nb 56%, Pt 43% |
| 20 | 66.1 | 1.98 | B1 | Raman and infrared | 15.8 | Pt 57%, Nb 42% |
| 21 | 74.5 | 2.23 | B2 | Raman and infrared | 21.5 | Nb 50%, Pt 39% |
| 22 | 80.7 | 2.42 | B2 | Raman and infrared | 12.1 | Pt 63%, Sr 23% |
| 23 | 82.0 | 2.46 | A1 | Raman and infrared | 12.9 | Pt 75%, Nb 22% |
| 24 | 85.0 | 2.55 | B2 | Raman and infrared | 12.8 | Sr 49%, Pt 37% |
| 25 | 85.3 | 2.56 | A1 | Raman and infrared | 2.9 | Pt 84%, Nb 16% |
| 26 | 85.7 | 2.57 | B2 | Raman and infrared | 11.3 | Pt 77%, Sr 16% |
| 27 | 88.4 | 2.65 | B2 | Raman and infrared | 10.6 | Pt 70%, Nb 20% |
| 28 | 89.1 | 2.67 | B1 | Raman and infrared | 12.2 | Sr 51%, Nb 41% |
| 29 | 91.0 | 2.73 | B2 | Raman and infrared | 12.1 | Pt 87% |
| 30 | 93.7 | 2.81 | B2 | Raman and infrared | 6.3 | Sr 75%, Pt 21% |
| 31 | 95.2 | 2.85 | B1 | Raman and infrared | 15.0 | Sr 41%, Nb 40%, Pt 19% |
| 32 | 95.6 | 2.87 | A1 | Raman and infrared | 11.5 | Pt 82%, Nb 16% |
| 33 | 96.1 | 2.88 | B2 | Raman and infrared | 20.5 | Pt 48%, Nb 48% |
| 34 | 100.6 | 3.02 | A2 | Raman | 5.0 | Pt 88% |
| 35 | 104.6 | 3.14 | B2 | Raman and infrared | 8.4 | Pt 57%, Nb 38% |
| 36 | 107.2 | 3.22 | B1 | Raman and infrared | 15.0 | Nb 56%, Pt 41% |
| 37 | 109.2 | 3.27 | B2 | Raman and infrared | 8.4 | Sr 55%, Pt 36% |
| 38 | 112.0 | 3.36 | B2 | Raman and infrared | 5.6 | Sr 84% |
| 39 | 112.4 | 3.37 | B1 | Raman and infrared | 15.2 | Pt 56%, Nb 42% |
| 40 | 112.7 | 3.38 | B2 | Raman and infrared | 7.9 | Pt 61%, Nb 28% |
| 41 | 118.9 | 3.56 | B1 | Raman and infrared | 7.0 | Sr 60%, Pt 35% |
| 42 | 119.3 | 3.58 | A1 | Raman and infrared | 8.8 | Pt 74%, Nb 25% |
| 43 | 121.2 | 3.63 | B2 | Raman and infrared | 12.4 | Pt 57%, Nb 42% |
| 44 | 123.4 | 3.70 | A1 | Raman and infrared | 10.8 | Pt 75%, Nb 24% |
| 45 | 125.5 | 3.76 | A1 | Raman and infrared | 4.9 | Pt 87% |
| 46 | 127.5 | 3.82 | B2 | Raman and infrared | 12.6 | Nb 59%, Pt 40% |
| 47 | 131.6 | 3.95 | B1 | Raman and infrared | 6.0 | Nb 81%, Pt 19% |
| 48 | 132.4 | 3.97 | A1 | Raman and infrared | 15.6 | Pt 41%, Sr 38%, Nb 21% |
| 49 | 134.2 | 4.02 | B2 | Raman and infrared | 9.8 | Nb 75%, Pt 24% |
| 50 | 137.3 | 4.12 | B2 | Raman and infrared | 12.7 | Pt 56%, Nb 44% |
| 51 | 137.6 | 4.12 | A1 | Raman and infrared | 14.0 | Pt 44%, Nb 44% |
| 52 | 139.2 | 4.17 | A1 | Raman and infrared | 18.1 | Pt 35%, Nb 34%, Sr 31% |
| 53 | 141.6 | 4.24 | B1 | Raman and infrared | 7.5 | Nb 71%, Pt 27% |
| 54 | 144.8 | 4.34 | B1 | Raman and infrared | 9.1 | Nb 71%, Pt 28% |
| 55 | 148.0 | 4.44 | B2 | Raman and infrared | 11.6 | Nb 86% |
| 56 | 148.0 | 4.44 | A1 | Raman and infrared | 11.2 | Nb 45%, Pt 34%, Sr 22% |
| 57 | 148.7 | 4.46 | A1 | Raman and infrared | 9.6 | Sr 44%, Nb 42% |
| 58 | 148.7 | 4.46 | B1 | Raman and infrared | 4.0 | Nb 82%, Pt 18% |
| 59 | 161.0 | 4.83 | A2 | Raman | 5.2 | Nb 100% |
| 60 | 162.5 | 4.87 | A1 | Raman and infrared | 4.1 | Sr 98% |
| 61 | 162.7 | 4.88 | B2 | Raman and infrared | 13.3 | Nb 95% |
| 62 | 163.5 | 4.90 | A2 | Raman | 4.1 | Sr 98% |
| 63 | 165.7 | 4.97 | A1 | Raman and infrared | 9.0 | Nb 89% |
| 64 | 166.6 | 4.99 | A1 | Raman and infrared | 4.7 | Sr 91% |
| 65 | 167.6 | 5.02 | A2 | Raman | 7.3 | Nb 95% |
| 66 | 168.9 | 5.06 | B2 | Raman and infrared | 2.6 | Nb 95% |
| 67 | 169.4 | 5.08 | A2 | Raman | 5.4 | Sr 86% |
| 68 | 170.5 | 5.11 | A2 | Raman | 9.6 | Nb 86% |
| 69 | 171.5 | 5.14 | B2 | Raman and infrared | 6.2 | Nb 94% |
| 70 | 171.7 | 5.15 | A1 | Raman and infrared | 8.8 | Nb 92% |
| 71 | 175.5 | 5.26 | B2 | Raman and infrared | 10.6 | Nb 97% |
| 72 | 176.1 | 5.28 | A1 | Raman and infrared | 7.3 | Nb 91% |
| 73 | 177.3 | 5.32 | A1 | Raman and infrared | 9.2 | Nb 92% |
| 74 | 178.8 | 5.36 | A1 | Raman and infrared | 17.5 | Nb 87% |
| 75 | 181.6 | 5.44 | A2 | Raman | 8.2 | Nb 92% |
| 76 | 183.1 | 5.49 | A1 | Raman and infrared | 7.5 | Nb 89% |
| 77 | 188.7 | 5.66 | A2 | Raman | 4.8 | Nb 93% |
| 78 | 189.0 | 5.67 | A1 | Raman and infrared | 17.6 | Nb 89% |
| 79 | 189.0 | 5.67 | B2 | Raman and infrared | 16.2 | Nb 98% |
| 80 | 189.8 | 5.69 | A2 | Raman | 9.9 | Nb 90% |
| 81 | 191.6 | 5.74 | A1 | Raman and infrared | 16.1 | Nb 87% |
| 82 | 191.8 | 5.75 | B2 | Raman and infrared | 5.9 | Nb 85%, Pt 15% |
| 83 | 193.2 | 5.79 | B2 | Raman and infrared | 11.3 | Nb 95% |
| 84 | 194.2 | 5.82 | A2 | Raman | 4.5 | Nb 77%, Pt 23% |
| 85 | 196.8 | 5.90 | B2 | Raman and infrared | 5.5 | Nb 92% |
| 86 | 199.3 | 5.97 | B2 | Raman and infrared | 3.2 | Nb 94% |
| 87 | 200.1 | 6.00 | B1 | Raman and infrared | 5.8 | Nb 97% |
| 88 | 202.3 | 6.06 | B2 | Raman and infrared | 5.1 | Nb 97% |
| 89 | 203.7 | 6.11 | A1 | Raman and infrared | 13.3 | Nb 93% |
| 90 | 206.7 | 6.20 | B2 | Raman and infrared | 11.8 | Nb 91% |
| 91 | 207.8 | 6.23 | B1 | Raman and infrared | 6.0 | Nb 98% |
| 92 | 210.4 | 6.31 | A1 | Raman and infrared | 7.0 | Nb 98% |
| 93 | 211.4 | 6.34 | B1 | Raman and infrared | 5.3 | Nb 99% |
| 94 | 212.3 | 6.37 | A1 | Raman and infrared | 7.6 | Nb 98% |
| 95 | 213.0 | 6.39 | B2 | Raman and infrared | 9.7 | Nb 94% |
| 96 | 217.0 | 6.51 | A2 | Raman | 4.1 | Nb 99% |
| 97 | 217.7 | 6.53 | A1 | Raman and infrared | 7.4 | Nb 95% |
| 98 | 219.6 | 6.58 | B2 | Raman and infrared | 12.3 | Nb 95% |
| 99 | 221.5 | 6.64 | A1 | Raman and infrared | 12.9 | Nb 95% |
| 100 | 223.5 | 6.70 | A2 | Raman | 3.9 | Nb 99% |
| 101 | 227.2 | 6.81 | A1 | Raman and infrared | 11.0 | Nb 98% |
| 102 | 227.5 | 6.82 | A2 | Raman | 4.4 | Nb 99% |
| 103 | 237.6 | 7.12 | A1 | Raman and infrared | 5.6 | Nb 97% |
| 104 | 241.7 | 7.25 | A1 | Raman and infrared | 8.9 | Nb 97% |
| 105 | 244.8 | 7.34 | A1 | Raman and infrared | 11.6 | Nb 98% |

The eigenvectors of the lowest and highest modes follow, weighted by mass and of unit length, with one partner of any degenerate set:

| Atom | 12 cm⁻¹ (A2) | 21 cm⁻¹ (B2) | 23 cm⁻¹ (B1) | 242 cm⁻¹ (A1) | 245 cm⁻¹ (A1) |
| --- | --- | --- | --- | --- | --- |
| Sr1 | 0.001 0.000 0.000 | 0.000 0.171 0.000 | -0.203 0.000 0.000 | 0.000 -0.001 -0.015 | 0.000 0.000 -0.014 |
| Sr2 | 0.000 0.000 0.000 | 0.000 0.067 -0.001 | -0.122 0.000 0.000 | 0.000 0.000 0.020 | 0.000 0.000 -0.006 |
| Sr3 | -0.001 0.000 0.000 | 0.000 0.171 0.000 | -0.203 0.000 0.000 | 0.000 0.001 -0.015 | 0.000 0.000 -0.014 |
| Sr4 | 0.000 0.000 0.000 | 0.000 0.067 0.001 | -0.122 0.000 0.000 | 0.000 0.000 0.020 | 0.000 0.000 -0.006 |
| Nb1 | -0.183 0.000 0.000 | 0.000 0.117 -0.012 | -0.042 0.000 0.000 | 0.000 0.112 0.180 | 0.000 0.177 0.279 |
| Nb2 | -0.181 0.000 0.000 | 0.000 0.012 -0.013 | 0.042 0.000 0.000 | 0.000 0.084 -0.088 | 0.000 0.170 -0.212 |
| Nb3 | 0.040 0.000 0.000 | 0.000 0.165 0.005 | -0.124 0.000 0.000 | 0.000 -0.075 -0.258 | 0.000 -0.092 -0.354 |
| Nb4 | 0.006 0.000 0.000 | 0.000 0.205 0.000 | -0.199 0.000 0.000 | 0.000 0.022 0.063 | 0.000 0.023 0.086 |
| Nb5 | 0.031 0.000 0.000 | 0.000 -0.059 0.002 | 0.102 0.000 0.000 | 0.000 -0.018 0.049 | 0.000 -0.057 0.140 |
| Nb6 | 0.001 0.000 0.000 | 0.000 -0.104 -0.003 | 0.047 0.000 0.000 | 0.000 0.035 -0.095 | 0.000 -0.021 0.050 |
| Nb7 | 0.007 0.000 0.000 | 0.000 -0.170 0.001 | 0.155 0.000 0.000 | 0.000 0.223 -0.304 | 0.000 -0.132 0.209 |
| Nb8 | 0.023 0.000 0.000 | 0.000 -0.166 -0.007 | 0.173 0.000 0.000 | 0.000 0.151 0.058 | 0.000 -0.065 -0.106 |
| Nb9 | 0.012 0.000 0.000 | 0.000 -0.119 -0.012 | 0.146 0.000 0.000 | 0.000 -0.011 -0.017 | 0.000 0.045 0.060 |
| Nb10 | 0.000 0.000 0.000 | 0.000 -0.145 0.002 | 0.108 0.000 0.000 | 0.000 -0.147 0.381 | 0.000 0.081 -0.226 |
| Nb11 | 0.183 0.000 0.000 | 0.000 0.117 0.012 | -0.042 0.000 0.000 | 0.000 -0.112 0.180 | 0.000 -0.177 0.279 |
| Nb12 | 0.181 0.000 0.000 | 0.000 0.012 0.013 | 0.042 0.000 0.000 | 0.000 -0.084 -0.088 | 0.000 -0.170 -0.212 |
| Nb13 | -0.040 0.000 0.000 | 0.000 0.165 -0.005 | -0.124 0.000 0.000 | 0.000 0.075 -0.258 | 0.000 0.092 -0.354 |
| Nb14 | -0.006 0.000 0.000 | 0.000 0.205 0.000 | -0.199 0.000 0.000 | 0.000 -0.022 0.063 | 0.000 -0.023 0.086 |
| Nb15 | -0.031 0.000 0.000 | 0.000 -0.059 -0.002 | 0.102 0.000 0.000 | 0.000 0.018 0.049 | 0.000 0.057 0.140 |
| Nb16 | -0.001 0.000 0.000 | 0.000 -0.104 0.003 | 0.047 0.000 0.000 | 0.000 -0.035 -0.095 | 0.000 0.021 0.050 |
| Nb17 | -0.007 0.000 0.000 | 0.000 -0.170 -0.001 | 0.155 0.000 0.000 | 0.000 -0.223 -0.304 | 0.000 0.132 0.209 |
| Nb18 | -0.023 0.000 0.000 | 0.000 -0.166 0.007 | 0.173 0.000 0.000 | 0.000 -0.151 0.058 | 0.000 0.065 -0.106 |
| Nb19 | -0.012 0.000 0.000 | 0.000 -0.119 0.012 | 0.146 0.000 0.000 | 0.000 0.011 -0.017 | 0.000 -0.045 0.060 |
| Nb20 | 0.000 0.000 0.000 | 0.000 -0.145 -0.002 | 0.108 0.000 0.000 | 0.000 0.147 0.381 | 0.000 -0.081 -0.226 |
| Pt1 | 0.655 0.000 0.000 | 0.000 0.104 0.018 | -0.002 0.000 0.000 | 0.000 -0.038 0.014 | 0.000 -0.067 0.014 |
| Pt2 | -0.007 0.000 0.000 | 0.000 0.313 0.006 | -0.308 0.000 0.000 | 0.000 -0.003 0.037 | 0.000 -0.002 0.045 |
| Pt3 | -0.001 0.000 0.000 | 0.000 0.197 0.001 | -0.268 0.000 0.000 | 0.000 0.000 0.000 | 0.000 0.000 -0.002 |
| Pt4 | -0.028 0.000 0.000 | 0.000 -0.229 0.008 | 0.242 0.000 0.000 | 0.000 -0.017 -0.001 | 0.000 -0.004 -0.016 |
| Pt5 | 0.003 0.000 0.000 | 0.000 -0.110 0.002 | 0.028 0.000 0.000 | 0.000 -0.005 -0.052 | 0.000 0.003 0.028 |
| Pt6 | -0.020 0.000 0.000 | 0.000 -0.253 -0.001 | 0.245 0.000 0.000 | 0.000 -0.091 0.019 | 0.000 0.046 -0.003 |
| Pt7 | -0.655 0.000 0.000 | 0.000 0.104 -0.018 | -0.002 0.000 0.000 | 0.000 0.038 0.014 | 0.000 0.067 0.014 |
| Pt8 | 0.007 0.000 0.000 | 0.000 0.313 -0.006 | -0.308 0.000 0.000 | 0.000 0.003 0.037 | 0.000 0.002 0.045 |
| Pt9 | 0.001 0.000 0.000 | 0.000 0.197 -0.001 | -0.268 0.000 0.000 | 0.000 0.000 0.000 | 0.000 0.000 -0.002 |
| Pt10 | 0.028 0.000 0.000 | 0.000 -0.229 -0.008 | 0.242 0.000 0.000 | 0.000 0.017 -0.001 | 0.000 0.004 -0.016 |
| Pt11 | -0.003 0.000 0.000 | 0.000 -0.110 -0.002 | 0.028 0.000 0.000 | 0.000 0.005 -0.052 | 0.000 -0.003 0.028 |
| Pt12 | 0.020 0.000 0.000 | 0.000 -0.253 0.001 | 0.245 0.000 0.000 | 0.000 0.091 0.019 | 0.000 -0.046 -0.003 |

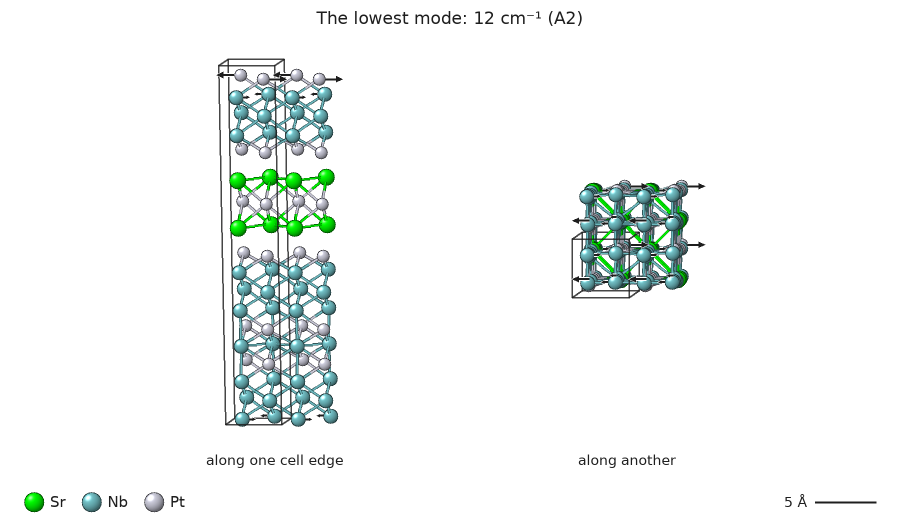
The lowest mode of polymorph F2 of SrNb5Pt3, at 12 cm⁻¹ (A2). Its kinetic energy and motion: Pt 86%. The arrows give the atoms' displacements, much enlarged and seen along two edges of the cell. Those under 15% of the largest are left out.

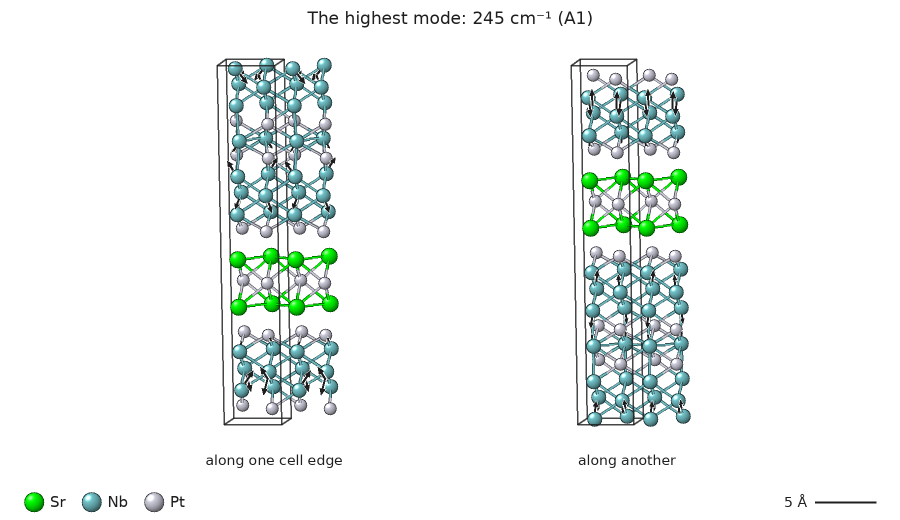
The highest mode of polymorph F2 of SrNb5Pt3, at 245 cm⁻¹ (A1). Its kinetic energy and motion: Nb 98%. The arrows give the atoms' displacements, much enlarged and seen along two edges of the cell. Those under 15% of the largest are left out.

### Convergence and error bars

To test the settings, a mode was frozen in, by 0.03 Å for the atom that moves most, in both senses. The table has its normal coordinate Q in Å √amu, and the returned forces projected on it, in eV/(Å √amu). The frequency is 521.47 times the root of (F₋ − F₊)/2Q.

| Mode | k-mesh | Cutoff (eV) | Q | F₊ | F₋ | cm⁻¹ |
| --- | --- | --- | --- | --- | --- | --- |
| 12 cm⁻¹ (A2) | 8×7×2 | 500 | 0.63964 | -0.000723 | 0.000723 | 17.53 |
| 12 cm⁻¹ (A2) | 11×11×2 | 500 | 0.63964 | -0.000918 | 0.000918 | 19.76 |
| 12 cm⁻¹ (A2) | 8×7×2 | 650 | 0.63964 | -0.000739 | 0.000739 | 17.72 |
| 245 cm⁻¹ (A1) | 8×7×2 | 500 | 0.79022 | -0.173701 | 0.174327 | 244.71 |
| 245 cm⁻¹ (A1) | 11×11×2 | 500 | 0.79022 | -0.171695 | 0.174636 | 244.11 |
| 245 cm⁻¹ (A1) | 8×7×2 | 650 | 0.79022 | -0.174002 | 0.174268 | 244.79 |

So the mode at 12 cm⁻¹ (A2) moves by 2.22 for the finer mesh, 0.19 for the higher cutoff, 5.83 for freezing the mode in place of single atoms and 0.04 for the noise in the force constants, which add in quadrature to ±6.3 cm⁻¹.

So the mode at 245 cm⁻¹ (A1) moves by 0.60 for the finer mesh, 0.08 for the higher cutoff, 0.05 for freezing the mode in place of single atoms and 0.01 for the noise in the force constants, which add in quadrature to ±0.7 cm⁻¹.

The error bars are numerical, and rounded up. They leave out the functional's own error, which is usually the larger, and all effects of temperature.

### Against the learned potential

The search for structures calculated the same modes in its learned interatomic potential, which is neither PET-MAD nor PET-OMat, and returned the frequencies in the last column.

| Place | DFT (cm⁻¹) | Potential (cm⁻¹) |
| --- | --- | --- |
| 1 | 12 | 23 |
| 2 | 21 | 25 |
| 3 | 23 | 25 |
| 4 | 23 | 26 |
| 5 | 25 | 29 |
| 6 | 37 | 32 |
| 7 | 40 | 37 |
| 8 | 41 | 40 |
| 9 | 43 | 44 |
| 10 | 44 | 44 |
| 11 | 45 | 46 |
| 12 | 48 | 47 |
| 13 | 50 | 48 |
| 14 | 52 | 50 |
| 15 | 53 | 52 |
| 16 | 57 | 54 |
| 17 | 59 | 55 |
| 18 | 62 | 57 |
| 19 | 64 | 68 |
| 20 | 66 | 70 |
| 21 | 75 | 77 |
| 22 | 81 | 81 |
| 23 | 82 | 83 |
| 24 | 85 | 85 |
| 25 | 85 | 86 |
| 26 | 86 | 89 |
| 27 | 88 | 93 |
| 28 | 89 | 93 |
| 29 | 91 | 93 |
| 30 | 94 | 95 |
| 31 | 95 | 98 |
| 32 | 96 | 101 |
| 33 | 96 | 101 |
| 34 | 101 | 101 |
| 35 | 105 | 109 |
| 36 | 107 | 111 |
| 37 | 109 | 113 |
| 38 | 112 | 116 |
| 39 | 112 | 118 |
| 40 | 113 | 118 |
| 41 | 119 | 120 |
| 42 | 119 | 122 |
| 43 | 121 | 123 |
| 44 | 123 | 124 |
| 45 | 125 | 126 |
| 46 | 128 | 129 |
| 47 | 132 | 134 |
| 48 | 132 | 138 |
| 49 | 134 | 139 |
| 50 | 137 | 140 |
| 51 | 138 | 140 |
| 52 | 139 | 141 |
| 53 | 142 | 146 |
| 54 | 145 | 147 |
| 55 | 148 | 151 |
| 56 | 148 | 152 |
| 57 | 149 | 154 |
| 58 | 149 | 156 |
| 59 | 161 | 161 |
| 60 | 163 | 165 |
| 61 | 163 | 167 |
| 62 | 164 | 167 |
| 63 | 166 | 168 |
| 64 | 167 | 169 |
| 65 | 168 | 171 |
| 66 | 169 | 172 |
| 67 | 169 | 172 |
| 68 | 170 | 173 |
| 69 | 172 | 175 |
| 70 | 172 | 175 |
| 71 | 175 | 177 |
| 72 | 176 | 177 |
| 73 | 177 | 178 |
| 74 | 179 | 183 |
| 75 | 182 | 183 |
| 76 | 183 | 185 |
| 77 | 189 | 187 |
| 78 | 189 | 190 |
| 79 | 189 | 192 |
| 80 | 190 | 192 |
| 81 | 192 | 193 |
| 82 | 192 | 193 |
| 83 | 193 | 196 |
| 84 | 194 | 198 |
| 85 | 197 | 198 |
| 86 | 199 | 201 |
| 87 | 200 | 201 |
| 88 | 202 | 204 |
| 89 | 204 | 206 |
| 90 | 207 | 210 |
| 91 | 208 | 213 |
| 92 | 210 | 214 |
| 93 | 211 | 215 |
| 94 | 212 | 216 |
| 95 | 213 | 218 |
| 96 | 217 | 219 |
| 97 | 218 | 222 |
| 98 | 220 | 225 |
| 99 | 221 | 225 |
| 100 | 223 | 226 |
| 101 | 227 | 228 |
| 102 | 228 | 236 |
| 103 | 238 | 239 |
| 104 | 242 | 244 |
| 105 | 245 | 244 |

Paired in order of frequency, the learned potential's 105 optical modes differ from DFT's by 3 cm⁻¹ in root mean square, and by 11 at most. Above 100 cm⁻¹ the potential is 1.7% higher at the median. Its lowest is 23 cm⁻¹ and its highest 244. Each method is on its own relaxed cell.

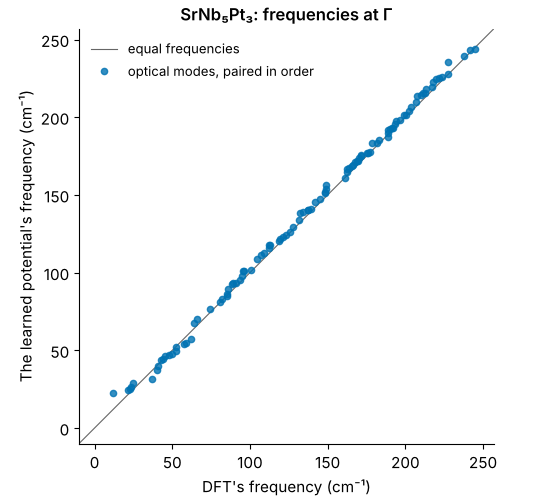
The optical frequencies at Γ of polymorph F2 of SrNb5Pt3, in the learned potential against DFT, paired in order of frequency and not by symmetry. An imaginary frequency is drawn as negative.


```
Our DFT code, r²SCAN+rVV10, a relaxation of the cell and the atoms: 36 atoms (Pma2 at rest), 8×7×2 k-points, 500 eV, 14 s on one NVIDIA H100 GPU
Our DFT code, r²SCAN+rVV10, the forces and stress at rest: 36 atoms (Pma2 at rest), 8×7×2 k-points, 500 eV, 6 s on one NVIDIA H100 GPU
Our DFT code, r²SCAN+rVV10, the forces of a displaced cell: 36 atoms (Pma2 at rest), 8×7×2 k-points, 500 eV, 6 s (median of 72 runs) on one NVIDIA H100 GPU
Our DFT code, r²SCAN+rVV10, the forces of a frozen mode: 36 atoms (Pma2 at rest), 8×7×2 k-points, 500 eV, 6 s (median of 4 runs) on one NVIDIA H100 GPU
Our DFT code, r²SCAN+rVV10, the forces of a frozen mode: 36 atoms (Pma2 at rest), 11×11×2 k-points, 500 eV, 9 s (median of 4 runs) on one NVIDIA H100 GPU
Our DFT code, r²SCAN+rVV10, the forces of a frozen mode: 36 atoms (Pma2 at rest), 8×7×2 k-points, 650 eV, 8 s (median of 4 runs) on one NVIDIA H100 GPU
```

### Limits

Only Γ was calculated, so these modes say nothing of distortions that enlarge the cell. They are harmonic, at 0 K.

## The vibrations under pressure: polymorph F2 of SrNb5Pt3

The state of this polymorph that was run is F2-1.

The modes are from r²SCAN+rVV10, in our DFT code. The log of the vibrations tells of the occupations.

Pressure shortens bonds and usually raises their frequencies, and a mode that falls instead may point to a coming distortion. The elastic constants and the atoms' shifts under strain, from strained cells, gave the cell and the atoms for a small pressure of each sign. Each of those cells then had its force constants calculated as the relaxed one had, by displacements of 0.015 Å in r²SCAN+rVV10, in our DFT code.

The relaxed cell was strained in each of the six ways, in both senses, with the atoms held at their fractional places. The stress in GPa, positive in tension, and the forces in eV/Å are from r²SCAN+rVV10 on a mesh of 9×8×2 k-points. Shears are engineering strains, and tensors are listed as xx, yy, zz, yz, xz and xy. Our DFT code returned:

```
strain xx +1%
stress 2.5518 1.2683 1.3034 0.0000 0.0000 0.0000
Sr1 0.00000 -0.00134 0.03467
Sr2 0.00000 -0.00011 -0.03007
Sr3 0.00000 0.00134 0.03467
Sr4 0.00000 0.00011 -0.03007
Nb1 0.00000 0.01474 -0.00031
Nb2 0.00000 -0.01112 0.01853
Nb3 0.00000 -0.00117 -0.00894
Nb4 0.00000 0.00514 0.03512
Nb5 0.00000 0.00274 0.00709
Nb6 0.00000 0.00681 0.00059
Nb7 0.00000 0.01547 -0.00781
Nb8 0.00000 -0.05599 -0.00217
Nb9 0.00000 0.03565 -0.02406
Nb10 0.00000 0.00297 -0.00053
Nb11 0.00000 -0.01474 -0.00031
Nb12 0.00000 0.01112 0.01853
Nb13 0.00000 0.00117 -0.00894
Nb14 0.00000 -0.00514 0.03512
Nb15 0.00000 -0.00274 0.00709
Nb16 0.00000 -0.00681 0.00059
Nb17 0.00000 -0.01547 -0.00781
Nb18 0.00000 0.05599 -0.00217
Nb19 0.00000 -0.03565 -0.02406
Nb20 0.00000 -0.00297 -0.00053
Pt1 0.00000 -0.00110 -0.01211
Pt2 0.00000 -0.00299 -0.10539
Pt3 0.00000 -0.00161 0.00014
Pt4 0.00000 -0.01174 -0.01869
Pt5 0.00000 0.00435 0.07868
Pt6 0.00000 -0.03432 0.03526
Pt7 0.00000 0.00110 -0.01211
Pt8 0.00000 0.00299 -0.10539
Pt9 0.00000 0.00161 0.00014
Pt10 0.00000 0.01174 -0.01869
Pt11 0.00000 -0.00435 0.07868
Pt12 0.00000 0.03432 0.03526

strain xx -1%
stress -2.6787 -1.3397 -1.4695 0.0000 0.0000 0.0000
Sr1 0.00000 -0.00110 -0.03519
Sr2 0.00000 -0.00003 0.03704
Sr3 0.00000 0.00110 -0.03519
Sr4 0.00000 0.00003 0.03704
Nb1 0.00000 -0.00612 0.02850
Nb2 0.00000 -0.02095 -0.04163
Nb3 0.00000 0.00909 -0.00903
Nb4 0.00000 -0.00229 -0.02838
Nb5 0.00000 0.01630 0.02286
Nb6 0.00000 0.00709 0.05588
Nb7 0.00000 -0.02414 -0.04832
Nb8 0.00000 0.09978 0.00792
Nb9 0.00000 -0.00781 0.03917
Nb10 0.00000 0.01521 -0.00660
Nb11 0.00000 0.00612 0.02850
Nb12 0.00000 0.02095 -0.04163
Nb13 0.00000 -0.00909 -0.00903
Nb14 0.00000 0.00229 -0.02838
Nb15 0.00000 -0.01630 0.02286
Nb16 0.00000 -0.00709 0.05588
Nb17 0.00000 0.02414 -0.04832
Nb18 0.00000 -0.09978 0.00792
Nb19 0.00000 0.00781 0.03917
Nb20 0.00000 -0.01521 -0.00660
Pt1 0.00000 0.01235 -0.00726
Pt2 0.00000 -0.00619 0.11026
Pt3 0.00000 -0.00143 0.00061
Pt4 0.00000 0.03952 0.01543
Pt5 0.00000 0.00143 -0.12328
Pt6 0.00000 0.01676 -0.01797
Pt7 0.00000 -0.01235 -0.00726
Pt8 0.00000 0.00619 0.11026
Pt9 0.00000 0.00143 0.00061
Pt10 0.00000 -0.03952 0.01543
Pt11 0.00000 -0.00143 -0.12328
Pt12 0.00000 -0.01676 -0.01797

strain yy +1%
stress 1.2927 2.5261 1.1983 0.0000 0.0000 0.0000
Sr1 0.00000 -0.00053 0.02556
Sr2 0.00000 0.00016 -0.02150
Sr3 0.00000 0.00053 0.02556
Sr4 0.00000 -0.00016 -0.02150
Nb1 0.00000 -0.01251 -0.01633
Nb2 0.00000 -0.03496 0.02017
Nb3 0.00000 0.00065 -0.00231
Nb4 0.00000 -0.00808 0.04061
Nb5 0.00000 -0.01979 0.02002
Nb6 0.00000 -0.00193 -0.00080
Nb7 0.00000 -0.02537 0.01372
Nb8 0.00000 0.03516 -0.00256
Nb9 0.00000 -0.00766 -0.03595
Nb10 0.00000 -0.01172 -0.01459
Nb11 0.00000 0.01251 -0.01633
Nb12 0.00000 0.03496 0.02017
Nb13 0.00000 -0.00065 -0.00231
Nb14 0.00000 0.00808 0.04061
Nb15 0.00000 0.01979 0.02002
Nb16 0.00000 0.00193 -0.00080
Nb17 0.00000 0.02537 0.01372
Nb18 0.00000 -0.03516 -0.00256
Nb19 0.00000 0.00766 -0.03595
Nb20 0.00000 0.01172 -0.01459
Pt1 0.00000 0.07367 -0.01424
Pt2 0.00000 -0.01158 -0.09452
Pt3 0.00000 -0.00149 0.00006
Pt4 0.00000 0.06385 -0.00253
Pt5 0.00000 0.00138 0.07084
Pt6 0.00000 0.04632 0.01432
Pt7 0.00000 -0.07367 -0.01424
Pt8 0.00000 0.01158 -0.09452
Pt9 0.00000 0.00149 0.00006
Pt10 0.00000 -0.06385 -0.00253
Pt11 0.00000 -0.00138 0.07084
Pt12 0.00000 -0.04632 0.01432

strain yy -1%
stress -1.3154 -2.6996 -1.3588 0.0000 0.0000 0.0000
Sr1 0.00000 -0.00188 -0.02668
Sr2 0.00000 -0.00025 0.02979
Sr3 0.00000 0.00188 -0.02668
Sr4 0.00000 0.00025 0.02979
Nb1 0.00000 0.02275 0.04659
Nb2 0.00000 0.00533 -0.04555
Nb3 0.00000 0.00854 -0.01674
Nb4 0.00000 0.01099 -0.03380
Nb5 0.00000 0.03732 0.00941
Nb6 0.00000 0.01634 0.05731
Nb7 0.00000 0.02157 -0.06927
Nb8 0.00000 0.00887 0.00742
Nb9 0.00000 0.03737 0.05186
Nb10 0.00000 0.02965 0.00793
Nb11 0.00000 -0.02275 0.04659
Nb12 0.00000 -0.00533 -0.04555
Nb13 0.00000 -0.00854 -0.01674
Nb14 0.00000 -0.01099 -0.03380
Nb15 0.00000 -0.03732 0.00941
Nb16 0.00000 -0.01634 0.05731
Nb17 0.00000 -0.02157 -0.06927
Nb18 0.00000 -0.00887 0.00742
Nb19 0.00000 -0.03737 0.05186
Nb20 0.00000 -0.02965 0.00793
Pt1 0.00000 -0.06646 -0.00396
Pt2 0.00000 0.00291 0.09870
Pt3 0.00000 -0.00156 0.00033
Pt4 0.00000 -0.03638 0.00383
Pt5 0.00000 0.00500 -0.11521
Pt6 0.00000 -0.06294 -0.00196
Pt7 0.00000 0.06646 -0.00396
Pt8 0.00000 -0.00291 0.09870
Pt9 0.00000 0.00156 0.00033
Pt10 0.00000 0.03638 0.00383
Pt11 0.00000 -0.00500 -0.11521
Pt12 0.00000 0.06294 -0.00196

strain zz +1%
stress 1.3760 1.2402 2.5917 0.0000 0.0000 0.0000
Sr1 0.00000 -0.00050 -0.00259
Sr2 0.00000 -0.00074 0.00587
Sr3 0.00000 0.00050 -0.00259
Sr4 0.00000 0.00074 0.00587
Nb1 0.00000 -0.03875 0.03012
Nb2 0.00000 -0.04838 -0.04102
Nb3 0.00000 -0.00179 -0.01988
Nb4 0.00000 0.01181 -0.01830
Nb5 0.00000 0.01093 0.02068
Nb6 0.00000 0.01799 0.04217
Nb7 0.00000 -0.04813 -0.02923
Nb8 0.00000 -0.01097 0.00913
Nb9 0.00000 -0.03484 0.01965
Nb10 0.00000 0.01326 0.00271
Nb11 0.00000 0.03875 0.03012
Nb12 0.00000 0.04838 -0.04102
Nb13 0.00000 0.00179 -0.01988
Nb14 0.00000 -0.01181 -0.01830
Nb15 0.00000 -0.01093 0.02068
Nb16 0.00000 -0.01799 0.04217
Nb17 0.00000 0.04813 -0.02923
Nb18 0.00000 0.01097 0.00913
Nb19 0.00000 0.03484 0.01965
Nb20 0.00000 -0.01326 0.00271
Pt1 0.00000 0.04195 -0.00648
Pt2 0.00000 0.00056 -0.09154
Pt3 0.00000 -0.00155 -0.00100
Pt4 0.00000 0.04142 -0.02641
Pt5 0.00000 0.00325 0.07761
Pt6 0.00000 0.02057 0.02850
Pt7 0.00000 -0.04195 -0.00648
Pt8 0.00000 -0.00056 -0.09154
Pt9 0.00000 0.00155 -0.00100
Pt10 0.00000 -0.04142 -0.02641
Pt11 0.00000 -0.00325 0.07761
Pt12 0.00000 -0.02057 0.02850

strain zz -1%
stress -1.3927 -1.3152 -2.8343 0.0000 0.0000 0.0000
Sr1 0.00000 -0.00216 0.00512
Sr2 0.00000 0.00058 -0.00119
Sr3 0.00000 0.00216 0.00512
Sr4 0.00000 -0.00058 -0.00119
Nb1 0.00000 0.05023 -0.00636
Nb2 0.00000 0.01954 0.02384
Nb3 0.00000 0.01034 0.00271
Nb4 0.00000 -0.00687 0.03078
Nb5 0.00000 0.00646 0.00863
Nb6 0.00000 -0.00424 0.00594
Nb7 0.00000 0.04446 -0.01894
Nb8 0.00000 0.05407 -0.00481
Nb9 0.00000 0.06513 -0.00699
Nb10 0.00000 0.00434 -0.01125
Nb11 0.00000 -0.05023 -0.00636
Nb12 0.00000 -0.01954 0.02384
Nb13 0.00000 -0.01034 0.00271
Nb14 0.00000 0.00687 0.03078
Nb15 0.00000 -0.00646 0.00863
Nb16 0.00000 0.00424 0.00594
Nb17 0.00000 -0.04446 -0.01894
Nb18 0.00000 -0.05407 -0.00481
Nb19 0.00000 -0.06513 -0.00699
Nb20 0.00000 -0.00434 -0.01125
Pt1 0.00000 -0.02809 -0.01230
Pt2 0.00000 -0.00894 0.09632
Pt3 0.00000 -0.00148 0.00130
Pt4 0.00000 -0.00794 0.03595
Pt5 0.00000 0.00314 -0.12454
Pt6 0.00000 -0.03195 -0.02421
Pt7 0.00000 0.02809 -0.01230
Pt8 0.00000 0.00894 0.09632
Pt9 0.00000 0.00148 0.00130
Pt10 0.00000 0.00794 0.03595
Pt11 0.00000 -0.00314 -0.12454
Pt12 0.00000 0.03195 -0.02421

strain yz +2%
stress -0.0149 -0.0858 -0.0620 1.1626 0.0000 0.0000
Sr1 0.00000 0.02249 0.00209
Sr2 0.00000 -0.02347 0.00290
Sr3 0.00000 0.02492 -0.00080
Sr4 0.00000 -0.02331 0.00314
Nb1 0.00000 -0.03942 -0.05194
Nb2 0.00000 0.02918 -0.07377
Nb3 0.00000 0.00436 -0.00498
Nb4 0.00000 0.04125 0.01716
Nb5 0.00000 0.00206 0.01451
Nb6 0.00000 -0.01742 0.04110
Nb7 0.00000 0.06369 -0.13674
Nb8 0.00000 0.02054 -0.08699
Nb9 0.00000 -0.04430 -0.08291
Nb10 0.00000 0.01075 0.00583
Nb11 0.00000 -0.05255 0.08216
Nb12 0.00000 0.05309 0.04823
Nb13 0.00000 -0.00519 -0.01539
Nb14 0.00000 0.03302 -0.00274
Nb15 0.00000 -0.01976 0.01704
Nb16 0.00000 -0.03674 0.01198
Nb17 0.00000 0.06554 0.08090
Nb18 0.00000 -0.02042 0.09208
Nb19 0.00000 -0.08099 0.09680
Nb20 0.00000 -0.00796 -0.01143
Pt1 0.00000 0.00475 0.04414
Pt2 0.00000 -0.06383 0.00102
Pt3 0.00000 -0.00185 0.00047
Pt4 0.00000 -0.04657 0.02361
Pt5 0.00000 0.06043 -0.00356
Pt6 0.00000 0.03734 0.01197
Pt7 0.00000 0.01242 -0.06550
Pt8 0.00000 -0.05713 -0.00640
Pt9 0.00000 0.00129 0.00003
Pt10 0.00000 -0.06402 -0.01854
Pt11 0.00000 0.05323 -0.03282
Pt12 0.00000 0.06458 -0.00265

strain yz -2%
stress -0.0149 -0.0858 -0.0620 -1.1626 0.0000 0.0000
Sr1 0.00000 -0.02492 -0.00080
Sr2 0.00000 0.02331 0.00314
Sr3 0.00000 -0.02249 0.00209
Sr4 0.00000 0.02347 0.00290
Nb1 0.00000 0.05255 0.08216
Nb2 0.00000 -0.05309 0.04823
Nb3 0.00000 0.00519 -0.01539
Nb4 0.00000 -0.03302 -0.00274
Nb5 0.00000 0.01976 0.01704
Nb6 0.00000 0.03674 0.01198
Nb7 0.00000 -0.06554 0.08090
Nb8 0.00000 0.02042 0.09208
Nb9 0.00000 0.08099 0.09680
Nb10 0.00000 0.00796 -0.01143
Nb11 0.00000 0.03942 -0.05194
Nb12 0.00000 -0.02918 -0.07377
Nb13 0.00000 -0.00436 -0.00498
Nb14 0.00000 -0.04125 0.01716
Nb15 0.00000 -0.00206 0.01451
Nb16 0.00000 0.01742 0.04110
Nb17 0.00000 -0.06369 -0.13674
Nb18 0.00000 -0.02054 -0.08699
Nb19 0.00000 0.04430 -0.08291
Nb20 0.00000 -0.01075 0.00583
Pt1 0.00000 -0.01242 -0.06550
Pt2 0.00000 0.05713 -0.00640
Pt3 0.00000 -0.00129 0.00003
Pt4 0.00000 0.06402 -0.01854
Pt5 0.00000 -0.05323 -0.03282
Pt6 0.00000 -0.06458 -0.00265
Pt7 0.00000 -0.00475 0.04414
Pt8 0.00000 0.06383 0.00102
Pt9 0.00000 0.00185 0.00047
Pt10 0.00000 0.04657 0.02361
Pt11 0.00000 -0.06043 -0.00356
Pt12 0.00000 -0.03734 0.01197

strain xz +2%
stress -0.0714 -0.0412 -0.0621 0.0000 1.1894 0.0000
Sr1 0.03102 -0.00121 0.00000
Sr2 -0.02910 0.00003 0.00356
Sr3 0.03102 0.00121 0.00000
Sr4 -0.02910 -0.00003 0.00356
Nb1 -0.05657 0.00445 0.01397
Nb2 0.03584 -0.01567 -0.01175
Nb3 0.01020 0.00264 -0.00975
Nb4 0.07585 0.00121 0.00613
Nb5 -0.02215 0.00731 0.01554
Nb6 -0.06643 0.00524 0.02501
Nb7 0.05216 -0.00062 -0.02665
Nb8 0.00574 0.01758 0.00254
Nb9 -0.03462 0.01604 0.00684
Nb10 0.01145 0.00802 -0.00207
Nb11 -0.05657 -0.00445 0.01397
Nb12 0.03584 0.01567 -0.01175
Nb13 0.01020 -0.00264 -0.00975
Nb14 0.07585 -0.00121 0.00613
Nb15 -0.02215 -0.00731 0.01554
Nb16 -0.06643 -0.00524 0.02501
Nb17 0.05216 0.00062 -0.02665
Nb18 0.00574 -0.01758 0.00254
Nb19 -0.03462 -0.01604 0.00684
Nb20 0.01145 -0.00802 -0.00207
Pt1 0.00037 -0.00081 -0.00988
Pt2 -0.09298 -0.00429 -0.00210
Pt3 -0.00035 -0.00158 0.00033
Pt4 0.00435 0.01381 0.00055
Pt5 0.08973 0.00315 -0.01852
Pt6 -0.01451 -0.00806 0.00625
Pt7 0.00037 0.00081 -0.00988
Pt8 -0.09298 0.00429 -0.00210
Pt9 -0.00035 0.00158 0.00033
Pt10 0.00435 -0.01381 0.00055
Pt11 0.08973 -0.00315 -0.01852
Pt12 -0.01451 0.00806 0.00625

strain xz -2%
stress -0.0714 -0.0412 -0.0621 0.0000 -1.1894 0.0000
Sr1 -0.03102 -0.00121 0.00000
Sr2 0.02910 0.00003 0.00356
Sr3 -0.03102 0.00121 0.00000
Sr4 0.02910 -0.00003 0.00356
Nb1 0.05657 0.00445 0.01397
Nb2 -0.03584 -0.01567 -0.01175
Nb3 -0.01020 0.00264 -0.00975
Nb4 -0.07585 0.00121 0.00613
Nb5 0.02215 0.00731 0.01554
Nb6 0.06643 0.00524 0.02501
Nb7 -0.05216 -0.00062 -0.02665
Nb8 -0.00574 0.01758 0.00254
Nb9 0.03462 0.01604 0.00684
Nb10 -0.01145 0.00802 -0.00207
Nb11 0.05657 -0.00445 0.01397
Nb12 -0.03584 0.01567 -0.01175
Nb13 -0.01020 -0.00264 -0.00975
Nb14 -0.07585 -0.00121 0.00613
Nb15 0.02215 -0.00731 0.01554
Nb16 0.06643 -0.00524 0.02501
Nb17 -0.05216 0.00062 -0.02665
Nb18 -0.00574 -0.01758 0.00254
Nb19 0.03462 -0.01604 0.00684
Nb20 -0.01145 -0.00802 -0.00207
Pt1 -0.00037 -0.00081 -0.00988
Pt2 0.09298 -0.00429 -0.00210
Pt3 0.00035 -0.00158 0.00033
Pt4 -0.00435 0.01381 0.00055
Pt5 -0.08973 0.00315 -0.01852
Pt6 0.01451 -0.00806 0.00625
Pt7 -0.00037 0.00081 -0.00988
Pt8 0.09298 0.00429 -0.00210
Pt9 0.00035 0.00158 0.00033
Pt10 -0.00435 -0.01381 0.00055
Pt11 -0.08973 -0.00315 -0.01852
Pt12 0.01451 0.00806 0.00625

strain xy +2%
stress 0.0105 -0.0115 -0.0716 0.0000 0.0000 0.8436
Sr1 -0.00201 -0.00144 -0.01615
Sr2 -0.00097 0.00000 0.01944
Sr3 0.00201 0.00144 -0.01615
Sr4 0.00097 0.00000 0.01944
Nb1 -0.02152 0.00057 0.00045
Nb2 0.01185 -0.01751 -0.00503
Nb3 0.00560 0.00671 -0.00950
Nb4 0.00775 0.00386 0.01433
Nb5 0.04562 0.01327 0.01525
Nb6 0.00590 0.00508 0.01554
Nb7 -0.01731 -0.00445 -0.01539
Nb8 -0.04866 0.01690 0.00390
Nb9 -0.00558 0.01444 0.00025
Nb10 0.01268 0.01072 -0.00137
Nb11 0.02152 -0.00057 0.00045
Nb12 -0.01185 0.01751 -0.00503
Nb13 -0.00560 -0.00671 -0.00950
Nb14 -0.00775 -0.00386 0.01433
Nb15 -0.04562 -0.01327 0.01525
Nb16 -0.00590 -0.00508 0.01554
Nb17 0.01731 0.00445 -0.01539
Nb18 0.04866 -0.01690 0.00390
Nb19 0.00558 -0.01444 0.00025
Nb20 -0.01268 -0.01072 -0.00137
Pt1 -0.02645 -0.00615 -0.00732
Pt2 0.01027 -0.00523 0.00261
Pt3 -0.00019 -0.00167 0.00019
Pt4 -0.04869 0.00404 0.00233
Pt5 -0.00053 0.00254 -0.02119
Pt6 -0.04984 -0.01456 0.00166
Pt7 0.02645 0.00615 -0.00732
Pt8 -0.01027 0.00523 0.00261
Pt9 0.00019 0.00167 0.00019
Pt10 0.04869 -0.00404 0.00233
Pt11 0.00053 -0.00254 -0.02119
Pt12 0.04984 0.01456 0.00166

strain xy -2%
stress 0.0105 -0.0115 -0.0716 0.0000 0.0000 -0.8436
Sr1 0.00201 -0.00144 -0.01615
Sr2 0.00097 0.00000 0.01944
Sr3 -0.00201 0.00144 -0.01615
Sr4 -0.00097 0.00000 0.01944
Nb1 0.02152 0.00057 0.00045
Nb2 -0.01185 -0.01751 -0.00502
Nb3 -0.00560 0.00671 -0.00950
Nb4 -0.00775 0.00386 0.01433
Nb5 -0.04562 0.01327 0.01525
Nb6 -0.00590 0.00508 0.01554
Nb7 0.01731 -0.00445 -0.01538
Nb8 0.04866 0.01690 0.00390
Nb9 0.00558 0.01444 0.00025
Nb10 -0.01268 0.01072 -0.00137
Nb11 -0.02152 -0.00057 0.00045
Nb12 0.01185 0.01751 -0.00502
Nb13 0.00560 -0.00671 -0.00950
Nb14 0.00775 -0.00386 0.01433
Nb15 0.04562 -0.01327 0.01525
Nb16 0.00590 -0.00508 0.01554
Nb17 -0.01731 0.00445 -0.01538
Nb18 -0.04866 -0.01690 0.00390
Nb19 -0.00558 -0.01444 0.00025
Nb20 0.01268 -0.01072 -0.00137
Pt1 0.02645 -0.00615 -0.00732
Pt2 -0.01027 -0.00523 0.00261
Pt3 0.00019 -0.00167 0.00018
Pt4 0.04869 0.00404 0.00233
Pt5 0.00053 0.00254 -0.02119
Pt6 0.04984 -0.01456 0.00166
Pt7 -0.02645 0.00615 -0.00732
Pt8 0.01027 0.00523 0.00261
Pt9 -0.00019 0.00167 0.00018
Pt10 -0.04869 -0.00404 0.00233
Pt11 -0.00053 -0.00254 -0.02119
Pt12 -0.04984 0.01456 0.00166
```

### The squeezed cell

Its vectors, as rows in Å, are:

```
 4.6572   0.0000   0.0000
 0.0000   4.7860   0.0000
 0.0000   0.0000  29.5714
```

It returned this stress in GPa, positive in tension:

```
-1.8688   0.0000   0.0000
 0.0000  -1.8621   0.0000
 0.0000   0.0000  -1.8581
```

So its pressure is +1.8634 GPa from the relaxed cell's -0.0004, at a volume -1.20% from it. The largest force left on an atom is 2.8 meV/Å. Its displaced cells returned these forces in eV/Å, with the shifts in Å:

```
at rest
Sr1 0.00000 -0.00086 0.00243
Sr2 0.00000 -0.00028 -0.00272
Sr3 0.00000 0.00086 0.00243
Sr4 0.00000 0.00028 -0.00272
Nb1 0.00000 -0.00190 0.00161
Nb2 0.00000 -0.00092 -0.00139
Nb3 0.00000 0.00114 -0.00200
Nb4 0.00000 -0.00087 -0.00145
Nb5 0.00000 0.00087 -0.00025
Nb6 0.00000 0.00084 0.00073
Nb7 0.00000 0.00027 0.00116
Nb8 0.00000 -0.00269 0.00061
Nb9 0.00000 -0.00192 0.00014
Nb10 0.00000 0.00195 0.00104
Nb11 0.00000 0.00190 0.00161
Nb12 0.00000 0.00092 -0.00139
Nb13 0.00000 -0.00114 -0.00200
Nb14 0.00000 0.00087 -0.00145
Nb15 0.00000 -0.00087 -0.00025
Nb16 0.00000 -0.00084 0.00073
Nb17 0.00000 -0.00027 0.00116
Nb18 0.00000 0.00269 0.00061
Nb19 0.00000 0.00192 0.00014
Nb20 0.00000 -0.00195 0.00104
Pt1 0.00000 0.00006 0.00077
Pt2 0.00000 0.00044 -0.00205
Pt3 0.00000 0.00009 0.00014
Pt4 0.00000 -0.00202 -0.00194
Pt5 0.00000 -0.00036 0.00259
Pt6 0.00000 -0.00141 0.00060
Pt7 0.00000 -0.00006 0.00077
Pt8 0.00000 -0.00044 -0.00205
Pt9 0.00000 -0.00009 0.00014
Pt10 0.00000 0.00202 -0.00194
Pt11 0.00000 0.00036 0.00259
Pt12 0.00000 0.00141 0.00060

Sr1 moved by 0.01046 0.01075 0.00000
Sr1 -0.06182 -0.06106 0.00237
Sr2 -0.00093 -0.00105 -0.00275
Sr3 0.03015 0.03361 0.00239
Sr4 -0.00092 -0.00079 -0.00271
Nb1 0.00010 -0.00195 0.00167
Nb2 0.00007 -0.00086 -0.00134
Nb3 0.00012 0.00056 -0.00199
Nb4 0.00013 -0.00095 -0.00134
Nb5 -0.00017 0.00082 -0.00021
Nb6 0.00009 0.00096 0.00067
Nb7 0.00003 0.00026 0.00114
Nb8 0.00000 -0.00268 0.00064
Nb9 -0.00006 -0.00196 0.00014
Nb10 0.00000 0.00191 0.00107
Nb11 -0.00011 0.00202 0.00161
Nb12 0.00002 0.00094 -0.00134
Nb13 -0.00054 -0.00108 -0.00213
Nb14 -0.00060 0.00061 -0.00141
Nb15 0.00013 -0.00090 -0.00029
Nb16 -0.00003 -0.00082 0.00072
Nb17 0.00006 -0.00025 0.00114
Nb18 0.00000 0.00271 0.00066
Nb19 -0.00002 0.00192 0.00014
Nb20 -0.00003 -0.00197 0.00107
Pt1 0.00008 0.00019 0.00065
Pt2 -0.00085 0.01138 -0.00231
Pt3 -0.00167 0.02230 0.00037
Pt4 0.00009 -0.00202 -0.00193
Pt5 0.00011 -0.00041 0.00261
Pt6 0.00001 -0.00140 0.00056
Pt7 0.00007 -0.00004 0.00073
Pt8 0.01185 -0.00168 -0.00220
Pt9 0.02479 -0.00218 0.00041
Pt10 -0.00009 0.00203 -0.00198
Pt11 -0.00007 0.00045 0.00257
Pt12 -0.00001 0.00140 0.00060

Sr1 moved by -0.01046 -0.01075 0.00000
Sr1 0.06182 0.05933 0.00197
Sr2 0.00093 0.00050 -0.00271
Sr3 -0.03015 -0.03189 0.00243
Sr4 0.00092 0.00135 -0.00269
Nb1 -0.00010 -0.00184 0.00156
Nb2 -0.00007 -0.00099 -0.00144
Nb3 -0.00012 0.00171 -0.00200
Nb4 -0.00013 -0.00079 -0.00144
Nb5 0.00017 0.00093 -0.00028
Nb6 -0.00010 0.00073 0.00078
Nb7 -0.00003 0.00028 0.00117
Nb8 0.00000 -0.00270 0.00058
Nb9 0.00006 -0.00189 0.00015
Nb10 0.00000 0.00199 0.00102
Nb11 0.00011 0.00177 0.00160
Nb12 -0.00003 0.00091 -0.00144
Nb13 0.00054 -0.00119 -0.00186
Nb14 0.00059 0.00113 -0.00151
Nb15 -0.00013 -0.00084 -0.00021
Nb16 0.00003 -0.00086 0.00074
Nb17 -0.00006 -0.00030 0.00117
Nb18 0.00000 0.00268 0.00055
Nb19 0.00002 0.00193 0.00014
Nb20 0.00003 -0.00193 0.00101
Pt1 -0.00007 -0.00007 0.00087
Pt2 0.00085 -0.01051 -0.00203
Pt3 0.00167 -0.02211 0.00037
Pt4 -0.00008 -0.00202 -0.00196
Pt5 -0.00011 -0.00031 0.00256
Pt6 -0.00001 -0.00142 0.00064
Pt7 -0.00007 -0.00008 0.00080
Pt8 -0.01185 0.00081 -0.00215
Pt9 -0.02479 0.00200 0.00035
Pt10 0.00009 0.00201 -0.00192
Pt11 0.00007 0.00027 0.00260
Pt12 0.00001 0.00141 0.00060

Sr1 moved by 0.00000 0.00000 0.01500
Sr1 0.00000 -0.00058 -0.07517
Sr2 0.00000 -0.00022 0.01148
Sr3 0.00000 0.00089 -0.01455
Sr4 0.00000 0.00023 0.00044
Nb1 0.00000 -0.00218 0.00169
Nb2 0.00000 -0.00122 -0.00136
Nb3 0.00000 0.00121 -0.00237
Nb4 0.00000 -0.00003 0.02400
Nb5 0.00000 0.00106 -0.00006
Nb6 0.00000 0.00076 0.00067
Nb7 0.00000 0.00028 0.00113
Nb8 0.00000 -0.00268 0.00066
Nb9 0.00000 -0.00186 0.00001
Nb10 0.00000 0.00194 0.00114
Nb11 0.00000 0.00202 0.00110
Nb12 0.00000 0.00098 -0.00143
Nb13 0.00000 -0.00102 -0.00307
Nb14 0.00000 -0.00015 0.00406
Nb15 0.00000 -0.00103 -0.00014
Nb16 0.00000 -0.00078 0.00095
Nb17 0.00000 -0.00029 0.00112
Nb18 0.00000 0.00268 0.00063
Nb19 0.00000 0.00185 0.00023
Nb20 0.00000 -0.00192 0.00117
Pt1 0.00000 -0.00006 0.00055
Pt2 0.00000 0.00018 0.00300
Pt3 0.00000 0.00003 0.01810
Pt4 0.00000 -0.00194 -0.00196
Pt5 0.00000 -0.00024 0.00109
Pt6 0.00000 -0.00140 0.00049
Pt7 0.00000 0.00032 0.00055
Pt8 0.00000 -0.00037 0.00453
Pt9 0.00000 -0.00008 0.02193
Pt10 0.00000 0.00199 -0.00207
Pt11 0.00000 0.00023 0.00096
Pt12 0.00000 0.00139 0.00050

Sr1 moved by 0.00000 0.00000 -0.01500
Sr1 0.00000 -0.00114 0.07954
Sr2 0.00000 -0.00032 -0.01617
Sr3 0.00000 0.00084 0.01897
Sr4 0.00000 0.00032 -0.00547
Nb1 0.00000 -0.00161 0.00154
Nb2 0.00000 -0.00063 -0.00144
Nb3 0.00000 0.00106 -0.00162
Nb4 0.00000 -0.00172 -0.02759
Nb5 0.00000 0.00068 -0.00044
Nb6 0.00000 0.00092 0.00080
Nb7 0.00000 0.00026 0.00119
Nb8 0.00000 -0.00270 0.00056
Nb9 0.00000 -0.00199 0.00027
Nb10 0.00000 0.00196 0.00095
Nb11 0.00000 0.00177 0.00211
Nb12 0.00000 0.00087 -0.00138
Nb13 0.00000 -0.00126 -0.00089
Nb14 0.00000 0.00190 -0.00705
Nb15 0.00000 -0.00071 -0.00036
Nb16 0.00000 -0.00090 0.00052
Nb17 0.00000 -0.00026 0.00120
Nb18 0.00000 0.00270 0.00059
Nb19 0.00000 0.00200 0.00005
Nb20 0.00000 -0.00198 0.00092
Pt1 0.00000 0.00018 0.00101
Pt2 0.00000 0.00070 -0.00732
Pt3 0.00000 0.00016 -0.01727
Pt4 0.00000 -0.00210 -0.00193
Pt5 0.00000 -0.00048 0.00397
Pt6 0.00000 -0.00142 0.00070
Pt7 0.00000 -0.00044 0.00100
Pt8 0.00000 -0.00051 -0.00891
Pt9 0.00000 -0.00011 -0.02103
Pt10 0.00000 0.00205 -0.00182
Pt11 0.00000 0.00050 0.00411
Pt12 0.00000 0.00143 0.00069

Sr2 moved by 0.01046 0.01075 0.00000
Sr1 -0.00093 -0.00164 0.00248
Sr2 -0.06211 -0.06067 -0.00234
Sr3 -0.00092 -0.00021 0.00244
Sr4 0.03013 0.03311 -0.00269
Nb1 0.00000 -0.00192 0.00159
Nb2 0.00001 -0.00091 -0.00139
Nb3 0.00000 0.00111 -0.00202
Nb4 0.00010 -0.00075 -0.00142
Nb5 -0.00002 0.00092 -0.00027
Nb6 0.00008 0.00066 0.00075
Nb7 0.00006 0.00029 0.00112
Nb8 -0.00004 -0.00280 0.00054
Nb9 0.00000 -0.00197 0.00013
Nb10 0.00006 0.00141 0.00088
Nb11 0.00005 0.00194 0.00156
Nb12 0.00001 0.00093 -0.00137
Nb13 -0.00004 -0.00117 -0.00202
Nb14 0.00000 0.00089 -0.00141
Nb15 -0.00003 -0.00097 -0.00021
Nb16 -0.00062 -0.00111 0.00075
Nb17 -0.00006 -0.00023 0.00120
Nb18 -0.00003 0.00274 0.00059
Nb19 -0.00005 0.00188 0.00014
Nb20 -0.00052 -0.00191 0.00113
Pt1 0.00002 0.00006 0.00078
Pt2 0.00008 0.00037 -0.00206
Pt3 -0.00165 0.02225 -0.00015
Pt4 0.00003 -0.00197 -0.00195
Pt5 -0.00082 0.01113 0.00259
Pt6 0.00015 -0.00120 0.00080
Pt7 -0.00002 -0.00005 0.00078
Pt8 -0.00006 -0.00034 -0.00204
Pt9 0.02466 -0.00226 -0.00011
Pt10 0.00001 0.00202 -0.00202
Pt11 0.01238 -0.00112 0.00273
Pt12 0.00010 0.00150 0.00053

Sr2 moved by -0.01046 -0.01075 0.00000
Sr1 0.00093 -0.00008 0.00240
Sr2 0.06211 0.06012 -0.00262
Sr3 0.00092 0.00193 0.00237
Sr4 -0.03013 -0.03255 -0.00272
Nb1 0.00000 -0.00187 0.00164
Nb2 -0.00002 -0.00094 -0.00139
Nb3 0.00000 0.00117 -0.00198
Nb4 -0.00011 -0.00099 -0.00148
Nb5 0.00002 0.00082 -0.00023
Nb6 -0.00008 0.00103 0.00059
Nb7 -0.00006 0.00025 0.00118
Nb8 0.00005 -0.00259 0.00068
Nb9 0.00000 -0.00187 0.00015
Nb10 -0.00005 0.00249 0.00119
Nb11 -0.00006 0.00185 0.00166
Nb12 -0.00001 0.00091 -0.00141
Nb13 0.00004 -0.00111 -0.00199
Nb14 0.00000 0.00085 -0.00149
Nb15 0.00003 -0.00076 -0.00029
Nb16 0.00062 -0.00058 0.00073
Nb17 0.00006 -0.00031 0.00112
Nb18 0.00003 0.00265 0.00063
Nb19 0.00005 0.00197 0.00014
Nb20 0.00052 -0.00199 0.00095
Pt1 -0.00002 0.00005 0.00075
Pt2 -0.00008 0.00051 -0.00202
Pt3 0.00165 -0.02206 -0.00002
Pt4 -0.00003 -0.00207 -0.00194
Pt5 0.00083 -0.01185 0.00284
Pt6 -0.00014 -0.00162 0.00039
Pt7 0.00002 -0.00007 0.00075
Pt8 0.00005 -0.00053 -0.00204
Pt9 -0.02466 0.00207 -0.00007
Pt10 -0.00001 0.00201 -0.00187
Pt11 -0.01237 0.00185 0.00272
Pt12 -0.00010 0.00132 0.00067

Sr2 moved by 0.00000 0.00000 0.01500
Sr1 0.00000 -0.00088 0.01588
Sr2 0.00000 -0.00008 -0.07990
Sr3 0.00000 0.00088 0.00517
Sr4 0.00000 0.00025 -0.01938
Nb1 0.00000 -0.00196 0.00164
Nb2 0.00000 -0.00089 -0.00137
Nb3 0.00000 0.00115 -0.00189
Nb4 0.00000 -0.00076 -0.00164
Nb5 0.00000 0.00094 -0.00042
Nb6 0.00000 0.00009 0.02734
Nb7 0.00000 0.00028 0.00080
Nb8 0.00000 -0.00253 0.00079
Nb9 0.00000 -0.00211 0.00031
Nb10 0.00000 0.00196 0.00020
Nb11 0.00000 0.00195 0.00142
Nb12 0.00000 0.00083 -0.00128
Nb13 0.00000 -0.00120 -0.00181
Nb14 0.00000 0.00078 -0.00133
Nb15 0.00000 -0.00093 -0.00028
Nb16 0.00000 -0.00025 0.00666
Nb17 0.00000 0.00010 0.00082
Nb18 0.00000 0.00252 0.00072
Nb19 0.00000 0.00205 0.00011
Nb20 0.00000 -0.00207 0.00041
Pt1 0.00000 0.00012 0.00073
Pt2 0.00000 0.00033 -0.00334
Pt3 0.00000 0.00006 0.01745
Pt4 0.00000 -0.00203 -0.00204
Pt5 0.00000 -0.00038 0.00749
Pt6 0.00000 -0.00172 0.00067
Pt7 0.00000 -0.00003 0.00068
Pt8 0.00000 -0.00033 -0.00348
Pt9 0.00000 -0.00010 0.02110
Pt10 0.00000 0.00205 -0.00200
Pt11 0.00000 0.00034 0.00957
Pt12 0.00000 0.00158 0.00021

Sr2 moved by 0.00000 0.00000 -0.01500
Sr1 0.00000 -0.00084 -0.01177
Sr2 0.00000 -0.00046 0.07493
Sr3 0.00000 0.00085 -0.00074
Sr4 0.00000 0.00030 0.01435
Nb1 0.00000 -0.00183 0.00158
Nb2 0.00000 -0.00096 -0.00143
Nb3 0.00000 0.00113 -0.00212
Nb4 0.00000 -0.00099 -0.00126
Nb5 0.00000 0.00080 -0.00007
Nb6 0.00000 0.00158 -0.02521
Nb7 0.00000 0.00026 0.00151
Nb8 0.00000 -0.00285 0.00044
Nb9 0.00000 -0.00173 -0.00003
Nb10 0.00000 0.00194 0.00186
Nb11 0.00000 0.00184 0.00180
Nb12 0.00000 0.00102 -0.00153
Nb13 0.00000 -0.00107 -0.00220
Nb14 0.00000 0.00098 -0.00158
Nb15 0.00000 -0.00081 -0.00020
Nb16 0.00000 -0.00143 -0.00510
Nb17 0.00000 -0.00064 0.00150
Nb18 0.00000 0.00285 0.00051
Nb19 0.00000 0.00180 0.00017
Nb20 0.00000 -0.00184 0.00164
Pt1 0.00000 0.00001 0.00081
Pt2 0.00000 0.00055 -0.00065
Pt3 0.00000 0.00013 -0.01770
Pt4 0.00000 -0.00201 -0.00185
Pt5 0.00000 -0.00035 -0.00208
Pt6 0.00000 -0.00110 0.00051
Pt7 0.00000 -0.00010 0.00086
Pt8 0.00000 -0.00054 -0.00051
Pt9 0.00000 -0.00008 -0.02143
Pt10 0.00000 0.00199 -0.00189
Pt11 0.00000 0.00039 -0.00409
Pt12 0.00000 0.00124 0.00097

Nb1 moved by 0.01046 0.01075 0.00000
Sr1 0.00010 -0.00092 0.00223
Sr2 0.00000 -0.00030 -0.00276
Sr3 -0.00011 0.00099 0.00235
Sr4 0.00006 0.00032 -0.00276
Nb1 -0.08635 -0.09745 -0.02084
Nb2 -0.00142 -0.00349 0.00575
Nb3 0.00855 0.03353 0.00482
Nb4 -0.00875 -0.00758 -0.00815
Nb5 -0.00163 0.00144 -0.00289
Nb6 0.00011 0.00088 0.00068
Nb7 -0.00018 0.00049 0.00116
Nb8 0.00017 -0.00275 0.00027
Nb9 0.00082 -0.00083 0.00099
Nb10 0.00012 0.00179 0.00122
Nb11 0.02560 0.03062 0.00215
Nb12 0.00734 0.00794 0.00552
Nb13 0.03473 0.00978 -0.00102
Nb14 -0.00610 -0.00310 -0.00083
Nb15 0.00184 -0.00132 -0.00241
Nb16 -0.00014 -0.00085 0.00064
Nb17 0.00003 -0.00020 0.00105
Nb18 0.00001 0.00294 0.00099
Nb19 -0.00115 0.00031 -0.00011
Nb20 0.00013 -0.00195 0.00106
Pt1 -0.01038 0.03487 0.01152
Pt2 0.00052 0.00021 -0.00231
Pt3 0.00000 0.00003 0.00018
Pt4 -0.00003 -0.00154 -0.00195
Pt5 0.00014 -0.00034 0.00273
Pt6 0.00018 -0.00178 0.00039
Pt7 0.03624 -0.00556 0.00100
Pt8 0.00038 0.00018 -0.00169
Pt9 -0.00008 -0.00010 0.00017
Pt10 -0.00017 0.00178 -0.00189
Pt11 -0.00009 0.00040 0.00266
Pt12 -0.00047 0.00157 0.00010

Nb1 moved by -0.01046 -0.01075 0.00000
Sr1 -0.00010 -0.00081 0.00264
Sr2 0.00000 -0.00025 -0.00267
Sr3 0.00011 0.00074 0.00254
Sr4 -0.00006 0.00024 -0.00269
Nb1 0.08645 0.09413 0.02498
Nb2 0.00120 0.00150 -0.00881
Nb3 -0.00865 -0.03125 -0.00821
Nb4 0.00881 0.00591 0.00529
Nb5 0.00165 0.00020 0.00251
Nb6 -0.00010 0.00082 0.00078
Nb7 0.00019 0.00005 0.00118
Nb8 -0.00014 -0.00263 0.00099
Nb9 -0.00080 -0.00306 -0.00080
Nb10 -0.00012 0.00210 0.00084
Nb11 -0.02551 -0.02660 0.00117
Nb12 -0.00732 -0.00616 -0.00861
Nb13 -0.03486 -0.01228 -0.00240
Nb14 0.00619 0.00489 -0.00189
Nb15 -0.00181 -0.00022 0.00202
Nb16 0.00014 -0.00084 0.00082
Nb17 -0.00003 -0.00035 0.00129
Nb18 -0.00002 0.00243 0.00023
Nb19 0.00113 0.00357 0.00041
Nb20 -0.00014 -0.00194 0.00103
Pt1 0.01075 -0.03560 -0.01107
Pt2 -0.00051 0.00066 -0.00177
Pt3 0.00000 0.00016 0.00010
Pt4 0.00001 -0.00251 -0.00192
Pt5 -0.00014 -0.00040 0.00244
Pt6 -0.00019 -0.00103 0.00078
Pt7 -0.03657 0.00586 -0.00050
Pt8 -0.00040 -0.00107 -0.00242
Pt9 0.00008 -0.00008 0.00010
Pt10 0.00016 0.00225 -0.00197
Pt11 0.00010 0.00033 0.00249
Pt12 0.00048 0.00124 0.00109

Nb1 moved by 0.00000 0.00000 0.01500
Sr1 0.00000 -0.00079 0.00251
Sr2 0.00000 -0.00031 -0.00269
Sr3 0.00000 0.00085 0.00193
Sr4 0.00000 0.00035 -0.00292
Nb1 0.00000 -0.03323 -0.16994
Nb2 0.00000 -0.01035 0.04244
Nb3 0.00000 0.00385 0.03102
Nb4 0.00000 -0.00357 0.01660
Nb5 0.00000 0.00068 0.00100
Nb6 0.00000 0.00080 0.00039
Nb7 0.00000 0.00026 0.00177
Nb8 0.00000 -0.00310 0.00306
Nb9 0.00000 -0.00452 -0.00381
Nb10 0.00000 0.00208 0.00066
Nb11 0.00000 0.00105 0.00052
Nb12 0.00000 0.00959 -0.00145
Nb13 0.00000 -0.00414 0.03486
Nb14 0.00000 0.00199 0.01419
Nb15 0.00000 0.00326 0.00240
Nb16 0.00000 -0.00119 0.00044
Nb17 0.00000 -0.00013 0.00102
Nb18 0.00000 0.00342 0.00201
Nb19 0.00000 0.00209 -0.00034
Nb20 0.00000 -0.00140 0.00150
Pt1 0.00000 0.02136 0.01383
Pt2 0.00000 0.00033 -0.00283
Pt3 0.00000 0.00005 0.00021
Pt4 0.00000 -0.00239 -0.00307
Pt5 0.00000 -0.00049 0.00251
Pt6 0.00000 -0.00186 0.00020
Pt7 0.00000 0.01300 0.01620
Pt8 0.00000 -0.00035 -0.00369
Pt9 0.00000 -0.00008 0.00025
Pt10 0.00000 0.00129 -0.00317
Pt11 0.00000 0.00047 0.00287
Pt12 0.00000 0.00114 -0.00046

Nb1 moved by 0.00000 0.00000 -0.01500
Sr1 0.00000 -0.00094 0.00236
Sr2 0.00000 -0.00024 -0.00275
Sr3 0.00000 0.00087 0.00293
Sr4 0.00000 0.00020 -0.00253
Nb1 0.00000 0.03071 0.17217
Nb2 0.00000 0.00860 -0.04642
Nb3 0.00000 -0.00104 -0.03417
Nb4 0.00000 0.00168 -0.01816
Nb5 0.00000 0.00104 -0.00154
Nb6 0.00000 0.00091 0.00103
Nb7 0.00000 0.00028 0.00065
Nb8 0.00000 -0.00221 -0.00196
Nb9 0.00000 0.00063 0.00412
Nb10 0.00000 0.00180 0.00138
Nb11 0.00000 0.00243 0.00255
Nb12 0.00000 -0.00795 -0.00143
Nb13 0.00000 0.00152 -0.03772
Nb14 0.00000 -0.00023 -0.01657
Nb15 0.00000 -0.00502 -0.00294
Nb16 0.00000 -0.00052 0.00105
Nb17 0.00000 -0.00043 0.00133
Nb18 0.00000 0.00187 -0.00082
Nb19 0.00000 0.00185 0.00065
Nb20 0.00000 -0.00247 0.00058
Pt1 0.00000 -0.02225 -0.01296
Pt2 0.00000 0.00052 -0.00132
Pt3 0.00000 0.00013 0.00007
Pt4 0.00000 -0.00160 -0.00077
Pt5 0.00000 -0.00025 0.00265
Pt6 0.00000 -0.00095 0.00100
Pt7 0.00000 -0.01305 -0.01527
Pt8 0.00000 -0.00048 -0.00050
Pt9 0.00000 -0.00010 0.00003
Pt10 0.00000 0.00275 -0.00064
Pt11 0.00000 0.00026 0.00228
Pt12 0.00000 0.00167 0.00164

Nb2 moved by 0.01046 0.01075 0.00000
Sr1 0.00007 -0.00080 0.00222
Sr2 0.00002 -0.00026 -0.00270
Sr3 0.00003 0.00088 0.00239
Sr4 0.00001 0.00029 -0.00266
Nb1 -0.00140 -0.00447 -0.00506
Nb2 -0.09099 -0.09997 0.02496
Nb3 -0.00217 0.00231 0.00021
Nb4 0.00060 -0.00021 -0.00199
Nb5 0.01172 0.03462 -0.00674
Nb6 -0.00010 0.00097 0.00089
Nb7 -0.00022 0.00055 0.00004
Nb8 -0.00086 -0.00280 0.00248
Nb9 -0.01029 -0.00994 0.00153
Nb10 -0.00008 0.00156 0.00118
Nb11 0.00734 0.00895 -0.00456
Nb12 0.02511 0.02862 -0.00335
Nb13 0.00111 -0.00264 -0.00012
Nb14 -0.00002 0.00036 -0.00110
Nb15 0.03564 0.00997 0.00166
Nb16 0.00025 -0.00070 0.00074
Nb17 -0.00005 -0.00022 0.00042
Nb18 0.00075 0.00324 0.00062
Nb19 -0.00403 -0.00088 -0.00085
Nb20 0.00027 -0.00207 0.00122
Pt1 -0.01092 0.03768 -0.01033
Pt2 -0.00052 0.00060 -0.00174
Pt3 0.00000 0.00012 0.00016
Pt4 0.00135 -0.00271 -0.00132
Pt5 0.00005 -0.00031 0.00250
Pt6 -0.00004 -0.00089 0.00052
Pt7 0.03721 -0.00521 -0.00078
Pt8 0.00025 -0.00071 -0.00187
Pt9 0.00001 -0.00010 0.00018
Pt10 -0.00037 0.00262 -0.00159
Pt11 -0.00008 0.00033 0.00245
Pt12 0.00035 0.00123 0.00040

Nb2 moved by -0.01046 -0.01075 0.00000
Sr1 -0.00007 -0.00093 0.00265
Sr2 -0.00002 -0.00029 -0.00275
Sr3 -0.00002 0.00084 0.00247
Sr4 -0.00001 0.00027 -0.00279
Nb1 0.00122 0.00052 0.00853
Nb2 0.09104 0.09869 -0.02879
Nb3 0.00215 -0.00006 -0.00426
Nb4 -0.00059 -0.00157 -0.00090
Nb5 -0.01185 -0.03291 0.00577
Nb6 0.00009 0.00071 0.00055
Nb7 0.00024 0.00001 0.00229
Nb8 0.00079 -0.00262 -0.00119
Nb9 0.01032 0.00605 -0.00136
Nb10 0.00009 0.00235 0.00091
Nb11 -0.00731 -0.00515 0.00801
Nb12 -0.02490 -0.02651 0.00022
Nb13 -0.00110 0.00053 -0.00396
Nb14 0.00007 0.00133 -0.00186
Nb15 -0.03576 -0.01200 -0.00261
Nb16 -0.00026 -0.00100 0.00071
Nb17 0.00003 -0.00033 0.00189
Nb18 -0.00072 0.00214 0.00072
Nb19 0.00422 0.00488 0.00098
Nb20 -0.00026 -0.00182 0.00088
Pt1 0.01126 -0.03841 0.01297
Pt2 0.00052 0.00027 -0.00236
Pt3 0.00000 0.00007 0.00012
Pt4 -0.00139 -0.00130 -0.00263
Pt5 -0.00005 -0.00042 0.00268
Pt6 0.00005 -0.00189 0.00067
Pt7 -0.03768 0.00545 0.00342
Pt8 -0.00026 -0.00014 -0.00222
Pt9 -0.00001 -0.00008 0.00010
Pt10 0.00043 0.00134 -0.00229
Pt11 0.00008 0.00041 0.00273
Pt12 -0.00033 0.00155 0.00075

Nb2 moved by 0.00000 0.00000 0.01500
Sr1 0.00000 -0.00079 0.00249
Sr2 0.00000 -0.00028 -0.00270
Sr3 0.00000 0.00079 0.00241
Sr4 0.00000 0.00025 -0.00260
Nb1 0.00000 0.00833 0.04667
Nb2 0.00000 0.03709 -0.16900
Nb3 0.00000 0.00279 -0.00063
Nb4 0.00000 -0.00114 -0.00460
Nb5 0.00000 0.00153 0.02736
Nb6 0.00000 0.00025 -0.00058
Nb7 0.00000 0.00038 0.00581
Nb8 0.00000 -0.00038 -0.00591
Nb9 0.00000 -0.00951 0.01958
Nb10 0.00000 0.00230 0.00008
Nb11 0.00000 -0.00802 0.00162
Nb12 0.00000 0.00325 0.00201
Nb13 0.00000 -0.00431 0.00064
Nb14 0.00000 0.00247 -0.00258
Nb15 0.00000 -0.00278 0.03090
Nb16 0.00000 -0.00114 0.00182
Nb17 0.00000 -0.00065 0.00089
Nb18 0.00000 0.00237 -0.00145
Nb19 0.00000 -0.00161 0.01567
Nb20 0.00000 -0.00146 0.00089
Pt1 0.00000 -0.02084 0.01441
Pt2 0.00000 0.00048 -0.00308
Pt3 0.00000 0.00007 -0.00002
Pt4 0.00000 0.00189 0.00196
Pt5 0.00000 -0.00019 0.00282
Pt6 0.00000 -0.00311 0.00020
Pt7 0.00000 -0.01364 0.01515
Pt8 0.00000 -0.00059 -0.00249
Pt9 0.00000 -0.00008 0.00009
Pt10 0.00000 0.00351 -0.00165
Pt11 0.00000 0.00030 0.00255
Pt12 0.00000 0.00244 0.00129

Nb2 moved by 0.00000 0.00000 -0.01500
Sr1 0.00000 -0.00093 0.00241
Sr2 0.00000 -0.00027 -0.00276
Sr3 0.00000 0.00093 0.00246
Sr4 0.00000 0.00030 -0.00285
Nb1 0.00000 -0.01197 -0.04219
Nb2 0.00000 -0.03790 0.16682
Nb3 0.00000 -0.00064 -0.00334
Nb4 0.00000 -0.00054 0.00152
Nb5 0.00000 0.00078 -0.02856
Nb6 0.00000 0.00143 0.00202
Nb7 0.00000 0.00017 -0.00359
Nb8 0.00000 -0.00503 0.00730
Nb9 0.00000 0.00592 -0.02041
Nb10 0.00000 0.00159 0.00201
Nb11 0.00000 0.01169 0.00164
Nb12 0.00000 -0.00172 -0.00496
Nb13 0.00000 0.00205 -0.00456
Nb14 0.00000 -0.00072 -0.00033
Nb15 0.00000 0.00091 -0.03235
Nb16 0.00000 -0.00053 -0.00038
Nb17 0.00000 0.00010 0.00139
Nb18 0.00000 0.00290 0.00261
Nb19 0.00000 0.00512 -0.01567
Nb20 0.00000 -0.00244 0.00121
Pt1 0.00000 0.01984 -0.01227
Pt2 0.00000 0.00040 -0.00106
Pt3 0.00000 0.00012 0.00030
Pt4 0.00000 -0.00586 -0.00578
Pt5 0.00000 -0.00057 0.00236
Pt6 0.00000 0.00031 0.00105
Pt7 0.00000 0.01356 -0.01294
Pt8 0.00000 -0.00028 -0.00160
Pt9 0.00000 -0.00011 0.00020
Pt10 0.00000 0.00057 -0.00225
Pt11 0.00000 0.00044 0.00263
Pt12 0.00000 0.00038 -0.00008

Nb3 moved by 0.01046 0.01075 0.00000
Sr1 0.00012 -0.00144 0.00249
Sr2 0.00000 -0.00030 -0.00271
Sr3 -0.00054 0.00091 0.00235
Sr4 -0.00004 0.00025 -0.00267
Nb1 0.00863 0.03047 0.00274
Nb2 -0.00216 0.00029 -0.00026
Nb3 -0.12119 -0.11833 -0.00362
Nb4 0.01198 0.02598 0.00197
Nb5 -0.00165 -0.00109 -0.00013
Nb6 0.00006 0.00085 0.00055
Nb7 0.00004 0.00023 0.00080
Nb8 -0.00022 -0.00250 0.00087
Nb9 0.00010 -0.00146 0.00019
Nb10 0.00009 0.00205 0.00135
Nb11 0.03459 0.01291 0.00304
Nb12 0.00115 -0.00068 0.00078
Nb13 0.03554 0.03932 -0.00501
Nb14 0.02966 0.01418 -0.00141
Nb15 -0.00091 -0.00190 -0.00022
Nb16 -0.00017 -0.00089 0.00067
Nb17 0.00020 -0.00028 0.00126
Nb18 0.00022 0.00251 0.00124
Nb19 -0.00043 0.00263 0.00005
Nb20 -0.00013 -0.00215 0.00101
Pt1 0.00323 0.00034 -0.00246
Pt2 -0.00053 -0.00115 -0.00229
Pt3 0.00007 0.00013 0.00010
Pt4 0.00019 -0.00219 -0.00174
Pt5 -0.00009 -0.00050 0.00285
Pt6 0.00010 -0.00114 0.00034
Pt7 0.00094 -0.00046 0.00006
Pt8 0.00094 -0.00080 -0.00303
Pt9 0.00002 -0.00004 0.00010
Pt10 0.00018 0.00219 -0.00235
Pt11 0.00009 0.00055 0.00253
Pt12 -0.00007 0.00152 0.00056

Nb3 moved by -0.01046 -0.01075 0.00000
Sr1 -0.00012 -0.00029 0.00238
Sr2 0.00000 -0.00024 -0.00273
Sr3 0.00053 0.00081 0.00253
Sr4 0.00004 0.00031 -0.00277
Nb1 -0.00855 -0.03432 -0.00074
Nb2 0.00216 -0.00208 -0.00273
Nb3 0.12140 0.12125 -0.00015
Nb4 -0.01203 -0.02774 -0.00376
Nb5 0.00155 0.00280 -0.00023
Nb6 -0.00004 0.00084 0.00091
Nb7 -0.00002 0.00034 0.00152
Nb8 0.00023 -0.00289 0.00031
Nb9 -0.00007 -0.00239 0.00014
Nb10 -0.00009 0.00183 0.00073
Nb11 -0.03500 -0.00912 -0.00103
Nb12 -0.00107 0.00249 -0.00378
Nb13 -0.03545 -0.04176 0.00108
Nb14 -0.02968 -0.01265 -0.00028
Nb15 0.00098 0.00018 -0.00022
Nb16 0.00016 -0.00081 0.00079
Nb17 -0.00020 -0.00029 0.00106
Nb18 -0.00023 0.00287 -0.00006
Nb19 0.00041 0.00123 0.00024
Nb20 0.00012 -0.00173 0.00107
Pt1 -0.00322 -0.00037 0.00454
Pt2 0.00047 0.00198 -0.00259
Pt3 -0.00007 0.00006 0.00021
Pt4 -0.00016 -0.00187 -0.00212
Pt5 0.00010 -0.00023 0.00230
Pt6 -0.00011 -0.00166 0.00088
Pt7 -0.00090 0.00030 0.00162
Pt8 -0.00092 -0.00004 -0.00108
Pt9 -0.00002 -0.00014 0.00020
Pt10 -0.00020 0.00186 -0.00149
Pt11 -0.00009 0.00018 0.00264
Pt12 0.00008 0.00129 0.00063

Nb3 moved by 0.00000 0.00000 0.01500
Sr1 0.00000 -0.00086 0.00208
Sr2 0.00000 -0.00031 -0.00260
Sr3 0.00000 0.00105 0.00137
Sr4 0.00000 0.00030 -0.00252
Nb1 0.00000 0.00715 0.03355
Nb2 0.00000 0.00226 -0.00008
Nb3 0.00000 -0.00120 -0.21861
Nb4 0.00000 -0.00053 0.02710
Nb5 0.00000 0.00027 0.00604
Nb6 0.00000 0.00107 0.00112
Nb7 0.00000 -0.00012 0.00103
Nb8 0.00000 -0.00262 0.00035
Nb9 0.00000 -0.00238 -0.00116
Nb10 0.00000 0.00176 0.00165
Nb11 0.00000 0.00086 0.03719
Nb12 0.00000 -0.00177 0.00109
Nb13 0.00000 0.00301 -0.01763
Nb14 0.00000 -0.00220 0.03361
Nb15 0.00000 -0.00105 -0.00261
Nb16 0.00000 -0.00088 0.00149
Nb17 0.00000 -0.00020 0.00090
Nb18 0.00000 0.00225 0.00027
Nb19 0.00000 0.00130 0.00047
Nb20 0.00000 -0.00226 -0.00050
Pt1 0.00000 -0.00385 0.03633
Pt2 0.00000 0.00007 0.05178
Pt3 0.00000 0.00009 -0.00097
Pt4 0.00000 -0.00214 -0.00067
Pt5 0.00000 -0.00025 0.00274
Pt6 0.00000 -0.00096 0.00028
Pt7 0.00000 -0.00265 0.00460
Pt8 0.00000 -0.00049 0.00137
Pt9 0.00000 -0.00009 -0.00024
Pt10 0.00000 0.00342 -0.00241
Pt11 0.00000 0.00028 0.00168
Pt12 0.00000 0.00166 0.00192

Nb3 moved by 0.00000 0.00000 -0.01500
Sr1 0.00000 -0.00086 0.00283
Sr2 0.00000 -0.00024 -0.00283
Sr3 0.00000 0.00067 0.00355
Sr4 0.00000 0.00026 -0.00291
Nb1 0.00000 -0.01103 -0.03162
Nb2 0.00000 -0.00398 -0.00279
Nb3 0.00000 0.00364 0.21302
Nb4 0.00000 -0.00127 -0.02836
Nb5 0.00000 0.00152 -0.00679
Nb6 0.00000 0.00062 0.00030
Nb7 0.00000 0.00068 0.00132
Nb8 0.00000 -0.00271 0.00086
Nb9 0.00000 -0.00146 0.00136
Nb10 0.00000 0.00210 0.00045
Nb11 0.00000 0.00278 -0.03534
Nb12 0.00000 0.00359 -0.00410
Nb13 0.00000 -0.00549 0.01391
Nb14 0.00000 0.00392 -0.03464
Nb15 0.00000 -0.00075 0.00233
Nb16 0.00000 -0.00082 -0.00002
Nb17 0.00000 -0.00037 0.00142
Nb18 0.00000 0.00309 0.00091
Nb19 0.00000 0.00255 -0.00025
Nb20 0.00000 -0.00161 0.00256
Pt1 0.00000 0.00414 -0.03562
Pt2 0.00000 0.00080 -0.05463
Pt3 0.00000 0.00009 0.00122
Pt4 0.00000 -0.00193 -0.00315
Pt5 0.00000 -0.00049 0.00242
Pt6 0.00000 -0.00183 0.00096
Pt7 0.00000 0.00260 -0.00275
Pt8 0.00000 -0.00035 -0.00560
Pt9 0.00000 -0.00009 0.00053
Pt10 0.00000 0.00066 -0.00131
Pt11 0.00000 0.00046 0.00349
Pt12 0.00000 0.00112 -0.00070

Nb4 moved by 0.01046 0.01075 0.00000
Sr1 0.00013 -0.00095 0.00288
Sr2 0.00011 -0.00015 -0.00264
Sr3 -0.00060 0.00060 0.00318
Sr4 0.00000 0.00030 -0.00265
Nb1 -0.00871 -0.00868 -0.00020
Nb2 0.00060 -0.00024 -0.00165
Nb3 0.01204 0.02801 -0.00210
Nb4 -0.10237 -0.09676 -0.00152
Nb5 0.00072 0.00113 -0.00021
Nb6 0.00007 0.00084 0.00072
Nb7 0.00001 0.00023 0.00150
Nb8 0.00006 -0.00269 0.00047
Nb9 0.00041 -0.00197 -0.00038
Nb10 -0.00013 0.00191 0.00082
Nb11 -0.00615 -0.00202 0.00071
Nb12 -0.00007 0.00043 -0.00256
Nb13 0.02963 0.01220 -0.00014
Nb14 0.02415 0.02228 -0.00168
Nb15 -0.00102 -0.00021 0.00025
Nb16 0.00008 -0.00078 0.00068
Nb17 -0.00016 -0.00037 0.00125
Nb18 -0.00005 0.00265 0.00001
Nb19 0.00027 0.00179 -0.00002
Nb20 0.00000 -0.00184 0.00106
Pt1 0.00099 -0.00040 0.00150
Pt2 0.00372 0.04065 -0.00144
Pt3 -0.00009 -0.00003 -0.00012
Pt4 -0.00034 -0.00175 -0.00174
Pt5 0.00000 -0.00037 0.00232
Pt6 0.00004 -0.00153 0.00081
Pt7 -0.00077 0.00098 0.00058
Pt8 0.04730 0.00341 -0.00145
Pt9 -0.00018 -0.00012 -0.00008
Pt10 0.00031 0.00164 -0.00140
Pt11 -0.00003 0.00030 0.00259
Pt12 0.00001 0.00149 0.00072

Nb4 moved by -0.01046 -0.01075 0.00000
Sr1 -0.00013 -0.00079 0.00167
Sr2 -0.00011 -0.00040 -0.00281
Sr3 0.00060 0.00113 0.00171
Sr4 0.00000 0.00026 -0.00279
Nb1 0.00886 0.00482 0.00356
Nb2 -0.00059 -0.00159 -0.00122
Nb3 -0.01197 -0.02572 -0.00263
Nb4 0.10234 0.09507 -0.00241
Nb5 -0.00069 0.00055 -0.00026
Nb6 -0.00007 0.00085 0.00073
Nb7 0.00000 0.00031 0.00080
Nb8 -0.00004 -0.00269 0.00076
Nb9 -0.00042 -0.00187 0.00065
Nb10 0.00014 0.00199 0.00126
Nb11 0.00614 0.00597 0.00229
Nb12 0.00003 0.00140 -0.00028
Nb13 -0.02971 -0.01464 -0.00452
Nb14 -0.02424 -0.02054 -0.00133
Nb15 0.00101 -0.00147 -0.00069
Nb16 -0.00008 -0.00091 0.00078
Nb17 0.00016 -0.00018 0.00105
Nb18 0.00002 0.00273 0.00120
Nb19 -0.00026 0.00206 0.00031
Nb20 -0.00001 -0.00205 0.00103
Pt1 -0.00101 0.00039 0.00008
Pt2 -0.00371 -0.03981 -0.00128
Pt3 0.00008 0.00022 0.00041
Pt4 0.00036 -0.00228 -0.00213
Pt5 0.00000 -0.00036 0.00289
Pt6 -0.00004 -0.00129 0.00039
Pt7 0.00075 -0.00103 0.00098
Pt8 -0.04729 -0.00418 -0.00115
Pt9 0.00018 -0.00006 0.00036
Pt10 -0.00031 0.00239 -0.00247
Pt11 0.00003 0.00043 0.00261
Pt12 0.00000 0.00133 0.00048

Nb4 moved by 0.00000 0.00000 0.01500
Sr1 0.00000 -0.00079 0.02849
Sr2 0.00000 -0.00023 -0.00291
Sr3 0.00000 0.00079 0.00791
Sr4 0.00000 0.00023 -0.00260
Nb1 0.00000 -0.01123 0.01835
Nb2 0.00000 -0.00171 -0.00431
Nb3 0.00000 0.00510 0.02515
Nb4 0.00000 -0.00029 -0.15942
Nb5 0.00000 0.00153 0.00106
Nb6 0.00000 0.00086 -0.00013
Nb7 0.00000 0.00034 0.00073
Nb8 0.00000 -0.00264 0.00003
Nb9 0.00000 -0.00112 0.00054
Nb10 0.00000 0.00177 0.00207
Nb11 0.00000 0.00112 0.01690
Nb12 0.00000 0.00039 -0.00262
Nb13 0.00000 -0.00032 0.03151
Nb14 0.00000 0.00109 -0.01225
Nb15 0.00000 -0.00143 -0.00052
Nb16 0.00000 -0.00050 0.00009
Nb17 0.00000 -0.00058 0.00100
Nb18 0.00000 0.00268 0.00074
Nb19 0.00000 0.00146 -0.00054
Nb20 0.00000 -0.00220 0.00146
Pt1 0.00000 0.00366 0.00303
Pt2 0.00000 0.00024 0.01780
Pt3 0.00000 0.00008 0.00012
Pt4 0.00000 -0.00093 -0.00182
Pt5 0.00000 -0.00052 0.00310
Pt6 0.00000 -0.00122 0.00030
Pt7 0.00000 0.00083 0.00356
Pt8 0.00000 0.00031 0.02174
Pt9 0.00000 -0.00005 -0.00011
Pt10 0.00000 0.00139 -0.00255
Pt11 0.00000 0.00045 0.00256
Pt12 0.00000 0.00145 0.00154

Nb4 moved by 0.00000 0.00000 -0.01500
Sr1 0.00000 -0.00094 -0.02309
Sr2 0.00000 -0.00032 -0.00253
Sr3 0.00000 0.00093 -0.00320
Sr4 0.00000 0.00033 -0.00285
Nb1 0.00000 0.00754 -0.01640
Nb2 0.00000 -0.00020 0.00182
Nb3 0.00000 -0.00288 -0.03032
Nb4 0.00000 -0.00154 0.15859
Nb5 0.00000 0.00020 -0.00155
Nb6 0.00000 0.00082 0.00154
Nb7 0.00000 0.00021 0.00162
Nb8 0.00000 -0.00274 0.00123
Nb9 0.00000 -0.00273 -0.00042
Nb10 0.00000 0.00212 -0.00002
Nb11 0.00000 0.00259 -0.01385
Nb12 0.00000 0.00145 -0.00037
Nb13 0.00000 -0.00189 -0.03676
Nb14 0.00000 0.00059 0.00927
Nb15 0.00000 -0.00033 0.00003
Nb16 0.00000 -0.00119 0.00135
Nb17 0.00000 0.00003 0.00131
Nb18 0.00000 0.00272 0.00046
Nb19 0.00000 0.00246 0.00087
Nb20 0.00000 -0.00170 0.00065
Pt1 0.00000 -0.00363 -0.00142
Pt2 0.00000 0.00057 -0.02126
Pt3 0.00000 0.00010 0.00020
Pt4 0.00000 -0.00311 -0.00201
Pt5 0.00000 -0.00021 0.00210
Pt6 0.00000 -0.00159 0.00092
Pt7 0.00000 -0.00075 -0.00199
Pt8 0.00000 -0.00108 -0.02531
Pt9 0.00000 -0.00012 0.00043
Pt10 0.00000 0.00264 -0.00135
Pt11 0.00000 0.00028 0.00264
Pt12 0.00000 0.00137 -0.00032

Nb5 moved by 0.01046 0.01075 0.00000
Sr1 -0.00017 -0.00092 0.00257
Sr2 -0.00002 -0.00023 -0.00267
Sr3 0.00013 0.00083 0.00255
Sr4 -0.00003 0.00017 -0.00268
Nb1 -0.00161 -0.00125 0.00154
Nb2 0.01171 0.03287 -0.00052
Nb3 -0.00160 -0.00083 -0.00253
Nb4 0.00070 -0.00059 -0.00098
Nb5 -0.13289 -0.12295 -0.00083
Nb6 0.00007 0.00048 0.00076
Nb7 -0.00024 0.00067 0.00083
Nb8 0.00005 -0.00543 0.00085
Nb9 0.00918 0.03423 0.00280
Nb10 -0.00020 0.00265 0.00089
Nb11 0.00182 0.00136 -0.00131
Nb12 0.03562 0.01187 0.00050
Nb13 -0.00096 -0.00218 -0.00191
Nb14 -0.00101 0.00151 -0.00104
Nb15 0.03190 0.03710 -0.00258
Nb16 0.00025 -0.00059 0.00110
Nb17 0.00011 -0.00113 0.00029
Nb18 -0.00226 0.00361 0.00270
Nb19 0.04257 0.01011 -0.00056
Nb20 0.00022 -0.00204 0.00115
Pt1 0.00214 -0.00043 0.00364
Pt2 0.00059 0.00051 -0.00209
Pt3 -0.00003 0.00008 0.00010
Pt4 0.00180 -0.00281 -0.00573
Pt5 0.00006 -0.00026 0.00235
Pt6 -0.00036 -0.00095 0.00054
Pt7 0.00100 0.00010 0.00051
Pt8 -0.00045 -0.00039 -0.00198
Pt9 0.00002 -0.00008 0.00008
Pt10 0.00251 0.00423 -0.00217
Pt11 -0.00011 0.00017 0.00250
Pt12 -0.00055 0.00050 0.00136

Nb5 moved by -0.01046 -0.01075 0.00000
Sr1 0.00017 -0.00081 0.00229
Sr2 0.00002 -0.00032 -0.00277
Sr3 -0.00013 0.00089 0.00232
Sr4 0.00003 0.00038 -0.00276
Nb1 0.00167 -0.00250 0.00179
Nb2 -0.01187 -0.03467 -0.00107
Nb3 0.00161 0.00306 -0.00164
Nb4 -0.00070 -0.00116 -0.00194
Nb5 0.13307 0.12572 0.00040
Nb6 -0.00005 0.00122 0.00071
Nb7 0.00025 -0.00016 0.00155
Nb8 0.00000 0.00016 0.00034
Nb9 -0.00944 -0.03804 -0.00368
Nb10 0.00020 0.00125 0.00115
Nb11 -0.00184 0.00247 0.00461
Nb12 -0.03578 -0.01008 -0.00215
Nb13 0.00094 -0.00010 -0.00212
Nb14 0.00102 0.00025 -0.00183
Nb15 -0.03154 -0.03932 0.00209
Nb16 -0.00026 -0.00111 0.00037
Nb17 -0.00010 0.00058 0.00206
Nb18 0.00217 0.00166 -0.00152
Nb19 -0.04291 -0.00643 -0.00032
Nb20 -0.00024 -0.00186 0.00092
Pt1 -0.00213 0.00048 -0.00246
Pt2 -0.00061 0.00034 -0.00202
Pt3 0.00003 0.00011 0.00018
Pt4 -0.00169 -0.00122 0.00226
Pt5 -0.00005 -0.00048 0.00283
Pt6 0.00038 -0.00185 0.00060
Pt7 -0.00097 -0.00038 0.00081
Pt8 0.00046 -0.00047 -0.00209
Pt9 -0.00002 -0.00010 0.00020
Pt10 -0.00234 -0.00037 -0.00159
Pt11 0.00011 0.00057 0.00266
Pt12 0.00052 0.00230 -0.00019

Nb5 moved by 0.00000 0.00000 0.01500
Sr1 0.00000 -0.00082 0.00262
Sr2 0.00000 -0.00030 -0.00290
Sr3 0.00000 0.00092 0.00254
Sr4 0.00000 0.00022 -0.00276
Nb1 0.00000 -0.00565 0.00292
Nb2 0.00000 -0.00966 0.02702
Nb3 0.00000 0.00125 0.00453
Nb4 0.00000 -0.00081 -0.00009
Nb5 0.00000 0.00005 -0.20949
Nb6 0.00000 0.00052 -0.00039
Nb7 0.00000 -0.00059 0.00033
Nb8 0.00000 0.00036 0.00619
Nb9 0.00000 0.00948 0.02791
Nb10 0.00000 0.00209 0.00240
Nb11 0.00000 0.00495 0.00433
Nb12 0.00000 -0.00218 0.03075
Nb13 0.00000 -0.00117 -0.00459
Nb14 0.00000 0.00018 -0.00170
Nb15 0.00000 0.00225 -0.00939
Nb16 0.00000 -0.00080 -0.00007
Nb17 0.00000 0.00110 -0.00092
Nb18 0.00000 -0.00004 0.01023
Nb19 0.00000 0.00338 0.03043
Nb20 0.00000 -0.00221 0.00199
Pt1 0.00000 0.00200 0.03876
Pt2 0.00000 0.00009 -0.00112
Pt3 0.00000 0.00011 0.00015
Pt4 0.00000 -0.00751 0.02793
Pt5 0.00000 -0.00012 0.00320
Pt6 0.00000 0.00058 0.00213
Pt7 0.00000 0.00355 0.00453
Pt8 0.00000 0.00003 -0.00349
Pt9 0.00000 -0.00008 0.00034
Pt10 0.00000 -0.00139 0.00252
Pt11 0.00000 0.00024 0.00261
Pt12 0.00000 -0.00006 0.00055

Nb5 moved by 0.00000 0.00000 -0.01500
Sr1 0.00000 -0.00091 0.00224
Sr2 0.00000 -0.00025 -0.00254
Sr3 0.00000 0.00081 0.00231
Sr4 0.00000 0.00033 -0.00269
Nb1 0.00000 0.00189 0.00038
Nb2 0.00000 0.00779 -0.02888
Nb3 0.00000 0.00111 -0.00830
Nb4 0.00000 -0.00088 -0.00270
Nb5 0.00000 0.00176 0.20927
Nb6 0.00000 0.00115 0.00182
Nb7 0.00000 0.00106 0.00209
Nb8 0.00000 -0.00560 -0.00484
Nb9 0.00000 -0.01317 -0.02898
Nb10 0.00000 0.00180 -0.00025
Nb11 0.00000 -0.00123 -0.00101
Nb12 0.00000 0.00379 -0.03247
Nb13 0.00000 -0.00116 0.00035
Nb14 0.00000 0.00149 -0.00117
Nb15 0.00000 -0.00427 0.00901
Nb16 0.00000 -0.00086 0.00151
Nb17 0.00000 -0.00161 0.00327
Nb18 0.00000 0.00551 -0.00899
Nb19 0.00000 0.00015 -0.03148
Nb20 0.00000 -0.00166 0.00011
Pt1 0.00000 -0.00166 -0.03609
Pt2 0.00000 0.00074 -0.00303
Pt3 0.00000 0.00008 0.00014
Pt4 0.00000 0.00380 -0.03267
Pt5 0.00000 -0.00062 0.00197
Pt6 0.00000 -0.00342 -0.00122
Pt7 0.00000 -0.00363 -0.00303
Pt8 0.00000 -0.00086 -0.00080
Pt9 0.00000 -0.00011 -0.00005
Pt10 0.00000 0.00533 -0.00650
Pt11 0.00000 0.00049 0.00252
Pt12 0.00000 0.00281 0.00071

Nb6 moved by 0.01046 0.01075 0.00000
Sr1 0.00009 -0.00075 0.00237
Sr2 0.00008 -0.00046 -0.00311
Sr3 -0.00003 0.00088 0.00238
Sr4 -0.00062 0.00001 -0.00317
Nb1 0.00010 -0.00186 0.00158
Nb2 -0.00009 -0.00080 -0.00180
Nb3 0.00005 0.00115 -0.00184
Nb4 0.00007 -0.00087 -0.00143
Nb5 0.00007 0.00049 -0.00047
Nb6 -0.10464 -0.09728 -0.00137
Nb7 -0.00853 -0.00741 0.00427
Nb8 -0.00060 -0.00150 -0.00115
Nb9 -0.00029 -0.00209 0.00071
Nb10 0.01351 0.02976 0.00225
Nb11 -0.00014 0.00189 0.00186
Nb12 0.00025 0.00108 -0.00119
Nb13 -0.00016 -0.00117 -0.00198
Nb14 0.00008 0.00093 -0.00170
Nb15 0.00024 -0.00060 -0.00027
Nb16 0.02344 0.02211 0.00172
Nb17 -0.00606 -0.00387 0.00096
Nb18 -0.00004 0.00194 0.00162
Nb19 0.00016 0.00197 0.00012
Nb20 0.03126 0.01264 -0.00074
Pt1 0.00010 0.00000 0.00086
Pt2 -0.00004 0.00044 -0.00179
Pt3 -0.00009 -0.00002 0.00033
Pt4 -0.00038 -0.00156 -0.00135
Pt5 0.00319 0.03978 0.00231
Pt6 0.00101 -0.00204 -0.00043
Pt7 -0.00020 -0.00010 0.00074
Pt8 0.00001 -0.00048 -0.00204
Pt9 -0.00017 -0.00018 0.00029
Pt10 0.00083 0.00227 -0.00172
Pt11 0.04742 0.00332 0.00192
Pt12 0.00010 0.00238 0.00130

Nb6 moved by -0.01046 -0.01075 0.00000
Sr1 -0.00010 -0.00098 0.00249
Sr2 -0.00008 -0.00009 -0.00205
Sr3 0.00003 0.00084 0.00247
Sr4 0.00062 0.00055 -0.00232
Nb1 -0.00011 -0.00193 0.00166
Nb2 0.00010 -0.00106 -0.00096
Nb3 -0.00005 0.00113 -0.00215
Nb4 -0.00007 -0.00087 -0.00146
Nb5 -0.00005 0.00123 -0.00002
Nb6 0.10455 0.09896 0.00366
Nb7 0.00862 0.00798 -0.00205
Nb8 0.00053 -0.00388 0.00238
Nb9 0.00029 -0.00174 -0.00044
Nb10 -0.01345 -0.02590 0.00061
Nb11 0.00014 0.00189 0.00138
Nb12 -0.00026 0.00077 -0.00162
Nb13 0.00016 -0.00110 -0.00203
Nb14 -0.00008 0.00080 -0.00121
Nb15 -0.00026 -0.00112 -0.00022
Nb16 -0.02343 -0.02365 -0.00007
Nb17 0.00606 0.00341 0.00152
Nb18 0.00012 0.00344 -0.00043
Nb19 -0.00016 0.00187 0.00021
Nb20 -0.03130 -0.01674 0.00353
Pt1 -0.00010 0.00012 0.00066
Pt2 0.00004 0.00043 -0.00231
Pt3 0.00009 0.00021 -0.00004
Pt4 0.00037 -0.00247 -0.00255
Pt5 -0.00318 -0.04050 0.00155
Pt6 -0.00104 -0.00081 0.00162
Pt7 0.00020 -0.00002 0.00079
Pt8 -0.00001 -0.00039 -0.00206
Pt9 0.00018 -0.00001 0.00001
Pt10 -0.00084 0.00177 -0.00218
Pt11 -0.04743 -0.00257 0.00179
Pt12 -0.00009 0.00043 -0.00014

Nb6 moved by 0.00000 0.00000 0.01500
Sr1 0.00000 -0.00093 0.00237
Sr2 0.00000 -0.00017 0.02322
Sr3 0.00000 0.00087 0.00265
Sr4 0.00000 0.00026 0.00321
Nb1 0.00000 -0.00197 0.00127
Nb2 0.00000 -0.00067 -0.00271
Nb3 0.00000 0.00092 -0.00158
Nb4 0.00000 -0.00090 -0.00225
Nb5 0.00000 0.00088 -0.00132
Nb6 0.00000 -0.00272 -0.16228
Nb7 0.00000 0.01049 0.01971
Nb8 0.00000 -0.00412 -0.00331
Nb9 0.00000 -0.00175 0.00451
Nb10 0.00000 0.00005 0.02820
Nb11 0.00000 0.00202 0.00134
Nb12 0.00000 0.00089 -0.00027
Nb13 0.00000 -0.00105 -0.00127
Nb14 0.00000 0.00094 -0.00208
Nb15 0.00000 -0.00138 -0.00101
Nb16 0.00000 -0.00207 -0.00953
Nb17 0.00000 0.00182 0.01836
Nb18 0.00000 0.00112 -0.00129
Nb19 0.00000 0.00208 -0.00003
Nb20 0.00000 -0.00207 0.03943
Pt1 0.00000 0.00015 0.00126
Pt2 0.00000 0.00049 -0.00205
Pt3 0.00000 0.00011 -0.00015
Pt4 0.00000 -0.00107 -0.00231
Pt5 0.00000 -0.00017 0.01896
Pt6 0.00000 -0.00465 0.00307
Pt7 0.00000 0.00006 0.00143
Pt8 0.00000 -0.00052 -0.00178
Pt9 0.00000 -0.00012 -0.00002
Pt10 0.00000 0.00210 -0.00106
Pt11 0.00000 0.00030 0.02860
Pt12 0.00000 0.00080 -0.00131

Nb6 moved by 0.00000 0.00000 -0.01500
Sr1 0.00000 -0.00079 0.00250
Sr2 0.00000 -0.00039 -0.02933
Sr3 0.00000 0.00085 0.00222
Sr4 0.00000 0.00029 -0.00855
Nb1 0.00000 -0.00183 0.00191
Nb2 0.00000 -0.00116 -0.00011
Nb3 0.00000 0.00142 -0.00240
Nb4 0.00000 -0.00088 -0.00057
Nb5 0.00000 0.00081 0.00089
Nb6 0.00000 0.00431 0.16156
Nb7 0.00000 -0.00942 -0.01597
Nb8 0.00000 -0.00125 0.00433
Nb9 0.00000 -0.00207 -0.00415
Nb10 0.00000 0.00372 -0.02457
Nb11 0.00000 0.00177 0.00195
Nb12 0.00000 0.00094 -0.00247
Nb13 0.00000 -0.00123 -0.00277
Nb14 0.00000 0.00080 -0.00082
Nb15 0.00000 -0.00037 0.00056
Nb16 0.00000 0.00041 0.01071
Nb17 0.00000 -0.00261 -0.01597
Nb18 0.00000 0.00417 0.00268
Nb19 0.00000 0.00178 0.00037
Nb20 0.00000 -0.00187 -0.03642
Pt1 0.00000 0.00000 0.00022
Pt2 0.00000 0.00037 -0.00207
Pt3 0.00000 0.00008 0.00041
Pt4 0.00000 -0.00299 -0.00167
Pt5 0.00000 -0.00057 -0.01408
Pt6 0.00000 0.00191 -0.00205
Pt7 0.00000 -0.00019 0.00007
Pt8 0.00000 -0.00034 -0.00234
Pt9 0.00000 -0.00007 0.00027
Pt10 0.00000 0.00198 -0.00298
Pt11 0.00000 0.00041 -0.02388
Pt12 0.00000 0.00202 0.00256

Nb7 moved by 0.01046 0.01075 0.00000
Sr1 0.00003 -0.00087 0.00243
Sr2 0.00006 -0.00025 -0.00274
Sr3 0.00006 0.00088 0.00244
Sr4 -0.00006 0.00032 -0.00302
Nb1 -0.00018 -0.00167 0.00161
Nb2 -0.00022 -0.00065 -0.00135
Nb3 0.00003 0.00109 -0.00228
Nb4 0.00001 -0.00091 -0.00139
Nb5 -0.00023 0.00128 -0.00080
Nb6 -0.00856 -0.00689 0.00764
Nb7 -0.09405 -0.10565 0.03058
Nb8 0.00544 -0.00140 -0.00075
Nb9 -0.00089 -0.00121 0.00168
Nb10 0.00731 0.03737 -0.00891
Nb11 0.00002 0.00196 0.00150
Nb12 -0.00005 0.00096 -0.00113
Nb13 0.00019 -0.00113 -0.00207
Nb14 -0.00015 0.00077 -0.00123
Nb15 0.00009 -0.00172 -0.00119
Nb16 -0.00605 -0.00441 -0.00103
Nb17 0.02507 0.02730 0.00021
Nb18 0.00224 0.00762 -0.00406
Nb19 -0.00060 0.00138 0.00101
Nb20 0.04070 0.00806 0.00139
Pt1 0.00016 0.00008 0.00071
Pt2 0.00002 0.00047 -0.00214
Pt3 0.00001 0.00004 0.00008
Pt4 -0.00003 -0.00387 -0.00197
Pt5 0.00097 -0.00013 0.00383
Pt6 -0.00593 0.03633 -0.01784
Pt7 -0.00003 -0.00030 0.00087
Pt8 0.00005 -0.00037 -0.00214
Pt9 -0.00012 -0.00009 0.00021
Pt10 0.00154 0.00239 -0.00105
Pt11 0.00027 0.00080 0.00305
Pt12 0.03288 0.00243 -0.00212

Nb7 moved by -0.01046 -0.01075 0.00000
Sr1 -0.00003 -0.00085 0.00242
Sr2 -0.00006 -0.00030 -0.00275
Sr3 -0.00006 0.00084 0.00242
Sr4 0.00006 0.00024 -0.00249
Nb1 0.00019 -0.00211 0.00162
Nb2 0.00024 -0.00118 -0.00150
Nb3 -0.00003 0.00120 -0.00171
Nb4 0.00000 -0.00084 -0.00149
Nb5 0.00025 0.00045 0.00038
Nb6 0.00859 0.00849 -0.00662
Nb7 0.09467 0.10698 -0.02921
Nb8 -0.00565 -0.00397 0.00214
Nb9 0.00087 -0.00256 -0.00143
Nb10 -0.00751 -0.03315 0.01044
Nb11 -0.00003 0.00182 0.00172
Nb12 0.00003 0.00084 -0.00167
Nb13 -0.00020 -0.00114 -0.00195
Nb14 0.00016 0.00097 -0.00167
Nb15 -0.00012 -0.00001 0.00075
Nb16 0.00607 0.00286 0.00214
Nb17 -0.02473 -0.02785 0.00234
Nb18 -0.00215 -0.00221 0.00538
Nb19 0.00054 0.00247 -0.00079
Nb20 -0.04095 -0.01235 0.00025
Pt1 -0.00016 0.00004 0.00083
Pt2 -0.00002 0.00041 -0.00195
Pt3 -0.00001 0.00015 0.00022
Pt4 0.00006 -0.00022 -0.00196
Pt5 -0.00096 -0.00055 0.00142
Pt6 0.00606 -0.04002 0.02026
Pt7 0.00003 0.00017 0.00067
Pt8 -0.00005 -0.00051 -0.00195
Pt9 0.00012 -0.00010 0.00008
Pt10 -0.00147 0.00168 -0.00275
Pt11 -0.00029 -0.00008 0.00217
Pt12 -0.03348 0.00039 0.00424

Nb7 moved by 0.00000 0.00000 0.01500
Sr1 0.00000 -0.00089 0.00240
Sr2 0.00000 -0.00032 -0.00309
Sr3 0.00000 0.00088 0.00239
Sr4 0.00000 0.00022 -0.00307
Nb1 0.00000 -0.00191 0.00215
Nb2 0.00000 -0.00250 0.00331
Nb3 0.00000 0.00063 -0.00214
Nb4 0.00000 -0.00038 -0.00187
Nb5 0.00000 0.00032 -0.00109
Nb6 0.00000 0.00510 0.01778
Nb7 0.00000 0.04273 -0.17232
Nb8 0.00000 0.00708 0.04399
Nb9 0.00000 -0.00392 -0.01171
Nb10 0.00000 -0.00417 0.03276
Nb11 0.00000 0.00206 0.00147
Nb12 0.00000 0.00194 -0.00162
Nb13 0.00000 -0.00127 -0.00227
Nb14 0.00000 0.00073 -0.00163
Nb15 0.00000 0.00037 -0.00238
Nb16 0.00000 -0.00045 0.01757
Nb17 0.00000 0.00091 -0.00710
Nb18 0.00000 -0.00817 0.00660
Nb19 0.00000 0.00225 -0.00031
Nb20 0.00000 -0.00068 0.03214
Pt1 0.00000 0.00013 0.00116
Pt2 0.00000 0.00031 -0.00163
Pt3 0.00000 0.00009 0.00019
Pt4 0.00000 -0.00124 0.00175
Pt5 0.00000 -0.00043 0.00277
Pt6 0.00000 -0.03195 0.01955
Pt7 0.00000 0.00003 0.00065
Pt8 0.00000 -0.00022 -0.00183
Pt9 0.00000 -0.00008 0.00032
Pt10 0.00000 0.00097 0.00056
Pt11 0.00000 0.00052 0.00133
Pt12 0.00000 -0.00868 0.02322

Nb7 moved by 0.00000 0.00000 -0.01500
Sr1 0.00000 -0.00084 0.00246
Sr2 0.00000 -0.00023 -0.00238
Sr3 0.00000 0.00085 0.00247
Sr4 0.00000 0.00033 -0.00239
Nb1 0.00000 -0.00188 0.00103
Nb2 0.00000 0.00065 -0.00609
Nb3 0.00000 0.00163 -0.00185
Nb4 0.00000 -0.00135 -0.00098
Nb5 0.00000 0.00132 0.00067
Nb6 0.00000 -0.00372 -0.01788
Nb7 0.00000 -0.04068 0.17647
Nb8 0.00000 -0.01250 -0.04139
Nb9 0.00000 0.00009 0.01169
Nb10 0.00000 0.00892 -0.03154
Nb11 0.00000 0.00172 0.00178
Nb12 0.00000 -0.00011 -0.00112
Nb13 0.00000 -0.00099 -0.00175
Nb14 0.00000 0.00101 -0.00131
Nb15 0.00000 -0.00209 0.00182
Nb16 0.00000 -0.00122 -0.01674
Nb17 0.00000 -0.00207 0.00925
Nb18 0.00000 0.01345 -0.00521
Nb19 0.00000 0.00164 0.00057
Nb20 0.00000 -0.00368 -0.03144
Pt1 0.00000 0.00002 0.00039
Pt2 0.00000 0.00056 -0.00245
Pt3 0.00000 0.00010 0.00011
Pt4 0.00000 -0.00280 -0.00544
Pt5 0.00000 -0.00032 0.00253
Pt6 0.00000 0.02830 -0.01789
Pt7 0.00000 -0.00014 0.00090
Pt8 0.00000 -0.00065 -0.00225
Pt9 0.00000 -0.00011 -0.00002
Pt10 0.00000 0.00310 -0.00432
Pt11 0.00000 0.00022 0.00390
Pt12 0.00000 0.01147 -0.02159

Nb8 moved by 0.01046 0.01075 0.00000
Sr1 0.00000 -0.00085 0.00244
Sr2 -0.00005 -0.00038 -0.00261
Sr3 0.00000 0.00087 0.00244
Sr4 -0.00002 0.00032 -0.00261
Nb1 0.00016 -0.00195 0.00128
Nb2 -0.00089 -0.00096 0.00020
Nb3 -0.00022 0.00133 -0.00197
Nb4 0.00005 -0.00087 -0.00141
Nb5 0.00003 -0.00195 0.00182
Nb6 -0.00060 0.00204 -0.00022
Nb7 0.00573 0.00162 0.00766
Nb8 -0.08958 -0.14064 0.00123
Nb9 0.00616 0.00126 -0.00701
Nb10 -0.00066 0.00021 -0.00045
Nb11 0.00001 0.00216 0.00108
Nb12 0.00078 0.00146 -0.00117
Nb13 0.00023 -0.00131 -0.00170
Nb14 -0.00003 0.00084 -0.00145
Nb15 -0.00213 0.00005 0.00171
Nb16 -0.00007 -0.00156 0.00184
Nb17 0.00196 0.00455 0.00867
Nb18 0.02240 0.02741 0.00066
Nb19 0.00153 0.00599 -0.00741
Nb20 -0.00065 -0.00162 -0.00177
Pt1 0.00066 -0.00060 0.00026
Pt2 0.00000 0.00044 -0.00190
Pt3 -0.00002 0.00011 0.00013
Pt4 -0.01115 0.04143 0.00311
Pt5 0.00041 -0.00068 0.00286
Pt6 -0.01045 0.04329 -0.00441
Pt7 -0.00051 0.00052 0.00152
Pt8 0.00005 -0.00037 -0.00217
Pt9 0.00002 -0.00008 0.00012
Pt10 0.03852 0.00848 -0.00856
Pt11 -0.00027 0.00084 0.00085
Pt12 0.03862 0.00863 0.00699

Nb8 moved by -0.01046 -0.01075 0.00000
Sr1 0.00000 -0.00087 0.00242
Sr2 0.00005 -0.00017 -0.00285
Sr3 0.00000 0.00085 0.00242
Sr4 0.00003 0.00024 -0.00284
Nb1 -0.00016 -0.00184 0.00192
Nb2 0.00076 -0.00078 -0.00313
Nb3 0.00023 0.00094 -0.00203
Nb4 -0.00005 -0.00087 -0.00148
Nb5 -0.00002 0.00364 -0.00245
Nb6 0.00052 -0.00034 0.00184
Nb7 -0.00536 -0.00095 -0.00637
Nb8 0.09072 0.13455 0.00011
Nb9 -0.00578 -0.00496 0.00835
Nb10 0.00076 0.00363 0.00264
Nb11 -0.00003 0.00164 0.00219
Nb12 -0.00069 0.00036 -0.00155
Nb13 -0.00022 -0.00095 -0.00230
Nb14 0.00003 0.00091 -0.00147
Nb15 0.00230 -0.00191 -0.00227
Nb16 0.00009 -0.00006 -0.00035
Nb17 -0.00243 -0.00527 -0.00682
Nb18 -0.02269 -0.02197 0.00062
Nb19 -0.00197 -0.00229 0.00809
Nb20 0.00076 -0.00236 0.00392
Pt1 -0.00068 0.00073 0.00125
Pt2 0.00000 0.00043 -0.00219
Pt3 0.00002 0.00008 0.00016
Pt4 0.01136 -0.04547 -0.00586
Pt5 -0.00042 -0.00007 0.00230
Pt6 0.01074 -0.04616 0.00438
Pt7 0.00052 -0.00063 -0.00001
Pt8 -0.00005 -0.00050 -0.00191
Pt9 -0.00002 -0.00011 0.00017
Pt10 -0.03923 -0.00400 0.00584
Pt11 0.00028 -0.00007 0.00433
Pt12 -0.03937 -0.00539 -0.00705

Nb8 moved by 0.00000 0.00000 0.01500
Sr1 0.00000 -0.00082 0.00248
Sr2 0.00000 -0.00037 -0.00256
Sr3 0.00000 0.00078 0.00245
Sr4 0.00000 0.00031 -0.00262
Nb1 0.00000 -0.00241 0.00418
Nb2 0.00000 0.00163 -0.00804
Nb3 0.00000 0.00155 -0.00225
Nb4 0.00000 -0.00107 -0.00205
Nb5 0.00000 0.00120 0.00540
Nb6 0.00000 -0.00164 -0.00310
Nb7 0.00000 -0.00185 0.04332
Nb8 0.00000 -0.00142 -0.14916
Nb9 0.00000 0.00059 0.04400
Nb10 0.00000 0.00059 0.00479
Nb11 0.00000 0.00136 0.00306
Nb12 0.00000 0.00100 -0.00346
Nb13 0.00000 -0.00205 -0.00235
Nb14 0.00000 0.00170 -0.00130
Nb15 0.00000 -0.00383 0.00945
Nb16 0.00000 -0.00226 -0.00125
Nb17 0.00000 0.00622 0.00692
Nb18 0.00000 0.00269 -0.01673
Nb19 0.00000 -0.00297 0.00450
Nb20 0.00000 0.00162 0.01017
Pt1 0.00000 -0.00044 -0.00070
Pt2 0.00000 0.00065 -0.00207
Pt3 0.00000 0.00014 0.00014
Pt4 0.00000 -0.01150 0.01921
Pt5 0.00000 0.00061 0.00084
Pt6 0.00000 0.00751 0.02153
Pt7 0.00000 0.00141 -0.00050
Pt8 0.00000 -0.00065 -0.00233
Pt9 0.00000 -0.00013 0.00007
Pt10 0.00000 -0.01197 0.00654
Pt11 0.00000 -0.00007 0.00180
Pt12 0.00000 0.01391 0.00965

Nb8 moved by 0.00000 0.00000 -0.01500
Sr1 0.00000 -0.00091 0.00238
Sr2 0.00000 -0.00018 -0.00291
Sr3 0.00000 0.00094 0.00241
Sr4 0.00000 0.00025 -0.00283
Nb1 0.00000 -0.00141 -0.00083
Nb2 0.00000 -0.00350 0.00517
Nb3 0.00000 0.00075 -0.00174
Nb4 0.00000 -0.00066 -0.00085
Nb5 0.00000 0.00048 -0.00563
Nb6 0.00000 0.00329 0.00452
Nb7 0.00000 0.00217 -0.04206
Nb8 0.00000 -0.00298 0.15055
Nb9 0.00000 -0.00464 -0.04266
Nb10 0.00000 0.00331 -0.00286
Nb11 0.00000 0.00242 0.00023
Nb12 0.00000 0.00085 0.00060
Nb13 0.00000 -0.00023 -0.00170
Nb14 0.00000 0.00004 -0.00158
Nb15 0.00000 0.00206 -0.00976
Nb16 0.00000 0.00060 0.00271
Nb17 0.00000 -0.00695 -0.00489
Nb18 0.00000 0.00274 0.01791
Nb19 0.00000 0.00672 -0.00400
Nb20 0.00000 -0.00553 -0.00809
Pt1 0.00000 0.00062 0.00215
Pt2 0.00000 0.00020 -0.00202
Pt3 0.00000 0.00005 0.00015
Pt4 0.00000 0.00700 -0.02264
Pt5 0.00000 -0.00134 0.00437
Pt6 0.00000 -0.01076 -0.02086
Pt7 0.00000 -0.00154 0.00198
Pt8 0.00000 -0.00019 -0.00178
Pt9 0.00000 -0.00006 0.00023
Pt10 0.00000 0.01631 -0.01036
Pt11 0.00000 0.00081 0.00336
Pt12 0.00000 -0.01074 -0.00862

Nb9 moved by 0.01046 0.01075 0.00000
Sr1 -0.00006 -0.00090 0.00248
Sr2 0.00000 -0.00032 -0.00286
Sr3 -0.00002 0.00086 0.00249
Sr4 -0.00005 0.00023 -0.00282
Nb1 0.00082 -0.00079 -0.00022
Nb2 -0.01030 -0.00898 -0.00674
Nb3 0.00009 0.00159 -0.00234
Nb4 0.00041 -0.00090 -0.00088
Nb5 0.00920 0.03711 0.00812
Nb6 -0.00029 0.00067 0.00086
Nb7 -0.00088 0.00098 -0.00026
Nb8 0.00587 0.00037 0.00245
Nb9 -0.09780 -0.10914 -0.03002
Nb10 -0.00026 0.00226 0.00153
Nb11 -0.00118 0.00028 0.00153
Nb12 -0.00407 -0.00184 0.00108
Nb13 -0.00041 -0.00043 -0.00156
Nb14 0.00028 0.00073 -0.00111
Nb15 0.04267 0.00716 -0.00118
Nb16 0.00016 -0.00079 0.00063
Nb17 -0.00059 -0.00083 0.00095
Nb18 0.00177 0.00689 0.00406
Nb19 0.02348 0.03025 0.00221
Nb20 0.00042 -0.00226 0.00131
Pt1 0.00156 0.00023 0.00032
Pt2 0.00010 0.00029 -0.00236
Pt3 0.00001 0.00009 0.00016
Pt4 -0.00623 0.03634 0.01658
Pt5 0.00016 -0.00046 0.00277
Pt6 -0.00021 -0.00342 0.00033
Pt7 -0.00012 -0.00031 0.00124
Pt8 0.00000 -0.00035 -0.00211
Pt9 -0.00003 -0.00010 0.00016
Pt10 0.03417 0.00356 0.00104
Pt11 -0.00016 0.00050 0.00288
Pt12 0.00147 0.00145 -0.00069

Nb9 moved by -0.01046 -0.01075 0.00000
Sr1 0.00006 -0.00083 0.00238
Sr2 0.00001 -0.00023 -0.00259
Sr3 0.00002 0.00087 0.00237
Sr4 0.00005 0.00033 -0.00264
Nb1 -0.00079 -0.00301 0.00348
Nb2 0.01031 0.00701 0.00431
Nb3 -0.00008 0.00065 -0.00168
Nb4 -0.00042 -0.00081 -0.00203
Nb5 -0.00944 -0.03515 -0.00812
Nb6 0.00029 0.00102 0.00063
Nb7 0.00088 -0.00037 0.00262
Nb8 -0.00607 -0.00585 -0.00131
Nb9 0.09836 0.10614 0.03145
Nb10 0.00028 0.00163 0.00049
Nb11 0.00111 0.00354 0.00170
Nb12 0.00418 0.00391 -0.00374
Nb13 0.00042 -0.00183 -0.00246
Nb14 -0.00025 0.00100 -0.00182
Nb15 -0.04281 -0.00940 0.00113
Nb16 -0.00015 -0.00089 0.00085
Nb17 0.00054 0.00026 0.00139
Nb18 -0.00172 -0.00139 -0.00289
Nb19 -0.02326 -0.02630 -0.00195
Nb20 -0.00044 -0.00164 0.00075
Pt1 -0.00155 -0.00005 0.00119
Pt2 -0.00012 0.00057 -0.00176
Pt3 -0.00002 0.00011 0.00012
Pt4 0.00641 -0.04121 -0.02175
Pt5 -0.00016 -0.00027 0.00239
Pt6 0.00026 0.00056 0.00089
Pt7 0.00014 0.00010 0.00029
Pt8 0.00001 -0.00051 -0.00199
Pt9 0.00003 -0.00009 0.00013
Pt10 -0.03483 0.00052 -0.00588
Pt11 0.00016 0.00024 0.00230
Pt12 -0.00144 0.00138 0.00175

Nb9 moved by 0.00000 0.00000 0.01500
Sr1 0.00000 -0.00087 0.00231
Sr2 0.00000 -0.00029 -0.00255
Sr3 0.00000 0.00086 0.00252
Sr4 0.00000 0.00028 -0.00276
Nb1 0.00000 -0.00069 -0.00251
Nb2 0.00000 0.00105 0.01917
Nb3 0.00000 0.00118 -0.00324
Nb4 0.00000 -0.00157 -0.00093
Nb5 0.00000 0.00575 0.02874
Nb6 0.00000 0.00166 0.00503
Nb7 0.00000 0.00243 -0.01034
Nb8 0.00000 -0.01345 0.04329
Nb9 0.00000 -0.04417 -0.17303
Nb10 0.00000 0.00255 0.00035
Nb11 0.00000 0.00228 0.00116
Nb12 0.00000 0.00208 0.01443
Nb13 0.00000 -0.00102 -0.00166
Nb14 0.00000 0.00109 -0.00216
Nb15 0.00000 -0.00083 0.03149
Nb16 0.00000 -0.00078 0.00051
Nb17 0.00000 -0.00150 0.00072
Nb18 0.00000 0.01349 0.00482
Nb19 0.00000 -0.00125 -0.00497
Nb20 0.00000 -0.00317 -0.00035
Pt1 0.00000 -0.00369 0.00405
Pt2 0.00000 0.00064 -0.00264
Pt3 0.00000 0.00013 0.00012
Pt4 0.00000 0.02749 0.01502
Pt5 0.00000 -0.00105 0.00262
Pt6 0.00000 -0.00142 0.00444
Pt7 0.00000 -0.00153 0.00319
Pt8 0.00000 -0.00061 -0.00157
Pt9 0.00000 -0.00013 0.00009
Pt10 0.00000 0.01174 0.01952
Pt11 0.00000 0.00063 0.00272
Pt12 0.00000 0.00269 0.00240

Nb9 moved by 0.00000 0.00000 -0.01500
Sr1 0.00000 -0.00086 0.00256
Sr2 0.00000 -0.00026 -0.00289
Sr3 0.00000 0.00086 0.00234
Sr4 0.00000 0.00028 -0.00270
Nb1 0.00000 -0.00320 0.00542
Nb2 0.00000 -0.00299 -0.02080
Nb3 0.00000 0.00110 -0.00072
Nb4 0.00000 -0.00012 -0.00189
Nb5 0.00000 -0.00331 -0.02816
Nb6 0.00000 0.00007 -0.00363
Nb7 0.00000 -0.00190 0.01305
Nb8 0.00000 0.00798 -0.04336
Nb9 0.00000 0.04159 0.17158
Nb10 0.00000 0.00123 0.00169
Nb11 0.00000 0.00155 0.00215
Nb12 0.00000 -0.00047 -0.01692
Nb13 0.00000 -0.00130 -0.00238
Nb14 0.00000 0.00063 -0.00075
Nb15 0.00000 -0.00116 -0.03045
Nb16 0.00000 -0.00090 0.00091
Nb17 0.00000 0.00101 0.00160
Nb18 0.00000 -0.00814 -0.00369
Nb19 0.00000 0.00454 0.00558
Nb20 0.00000 -0.00071 0.00249
Pt1 0.00000 0.00388 -0.00255
Pt2 0.00000 0.00021 -0.00146
Pt3 0.00000 0.00006 0.00017
Pt4 0.00000 -0.03231 -0.01945
Pt5 0.00000 0.00031 0.00255
Pt6 0.00000 -0.00138 -0.00353
Pt7 0.00000 0.00150 -0.00148
Pt8 0.00000 -0.00024 -0.00261
Pt9 0.00000 -0.00005 0.00020
Pt10 0.00000 -0.00774 -0.02384
Pt11 0.00000 0.00012 0.00244
Pt12 0.00000 0.00015 -0.00142

Nb10 moved by 0.01046 0.01075 0.00000
Sr1 0.00000 -0.00090 0.00242
Sr2 0.00006 -0.00082 -0.00273
Sr3 -0.00003 0.00084 0.00241
Sr4 -0.00052 0.00031 -0.00266
Nb1 0.00012 -0.00204 0.00171
Nb2 -0.00008 -0.00133 -0.00114
Nb3 0.00009 0.00125 -0.00212
Nb4 -0.00013 -0.00091 -0.00158
Nb5 -0.00019 0.00157 -0.00012
Nb6 0.01349 0.02867 -0.00122
Nb7 0.00735 0.03547 -0.00289
Nb8 -0.00067 -0.00432 -0.00031
Nb9 -0.00026 -0.00163 0.00057
Nb10 -0.12797 -0.11867 0.00381
Nb11 0.00013 0.00188 0.00123
Nb12 0.00026 0.00080 -0.00175
Nb13 -0.00012 -0.00135 -0.00177
Nb14 0.00001 0.00097 -0.00127
Nb15 0.00022 -0.00095 -0.00005
Nb16 0.03123 0.01375 0.00014
Nb17 0.04064 0.00982 0.00074
Nb18 -0.00073 0.00297 -0.00192
Nb19 0.00043 0.00162 0.00098
Nb20 0.03443 0.03563 0.00391
Pt1 0.00009 0.00037 0.00081
Pt2 -0.00009 0.00025 -0.00228
Pt3 0.00011 0.00013 0.00022
Pt4 -0.00084 -0.00211 -0.00210
Pt5 -0.00077 -0.00291 0.00155
Pt6 0.00125 -0.00254 0.00490
Pt7 -0.00010 -0.00008 0.00082
Pt8 0.00008 -0.00024 -0.00188
Pt9 0.00000 -0.00004 0.00012
Pt10 -0.00050 0.00100 -0.00270
Pt11 0.00037 0.00032 0.00348
Pt12 0.00266 0.00323 0.00071

Nb10 moved by -0.01046 -0.01075 0.00000
Sr1 0.00000 -0.00082 0.00244
Sr2 -0.00005 0.00027 -0.00274
Sr3 0.00003 0.00088 0.00245
Sr4 0.00053 0.00023 -0.00283
Nb1 -0.00012 -0.00173 0.00151
Nb2 0.00009 -0.00053 -0.00165
Nb3 -0.00010 0.00103 -0.00187
Nb4 0.00013 -0.00083 -0.00132
Nb5 0.00022 0.00017 -0.00032
Nb6 -0.01348 -0.02699 0.00142
Nb7 -0.00745 -0.03505 0.00648
Nb8 0.00074 -0.00091 0.00165
Nb9 0.00027 -0.00225 -0.00038
Nb10 0.12831 0.12358 -0.00198
Nb11 -0.00013 0.00189 0.00199
Nb12 -0.00027 0.00104 -0.00105
Nb13 0.00013 -0.00092 -0.00223
Nb14 0.00000 0.00076 -0.00163
Nb15 -0.00024 -0.00077 -0.00045
Nb16 -0.03134 -0.01562 0.00000
Nb17 -0.04101 -0.01056 0.00290
Nb18 0.00068 0.00224 0.00321
Nb19 -0.00044 0.00224 -0.00078
Nb20 -0.03444 -0.03988 -0.00188
Pt1 -0.00009 -0.00026 0.00072
Pt2 0.00009 0.00063 -0.00179
Pt3 -0.00011 0.00006 0.00005
Pt4 0.00083 -0.00191 -0.00172
Pt5 0.00077 0.00218 0.00432
Pt6 -0.00120 -0.00023 -0.00418
Pt7 0.00010 -0.00002 0.00072
Pt8 -0.00009 -0.00063 -0.00220
Pt9 0.00000 -0.00015 0.00016
Pt10 0.00050 0.00304 -0.00119
Pt11 -0.00037 0.00036 0.00179
Pt12 -0.00249 -0.00051 0.00039

Nb10 moved by 0.00000 0.00000 0.01500
Sr1 0.00000 -0.00083 0.00252
Sr2 0.00000 -0.00049 -0.00359
Sr3 0.00000 0.00082 0.00255
Sr4 0.00000 0.00015 -0.00337
Nb1 0.00000 -0.00162 0.00124
Nb2 0.00000 -0.00075 -0.00232
Nb3 0.00000 0.00155 -0.00137
Nb4 0.00000 -0.00117 -0.00041
Nb5 0.00000 0.00068 0.00101
Nb6 0.00000 0.00192 0.02618
Nb7 0.00000 -0.01314 0.03398
Nb8 0.00000 -0.00478 0.00443
Nb9 0.00000 -0.00126 -0.00054
Nb10 0.00000 0.00606 -0.21196
Nb11 0.00000 0.00187 0.00207
Nb12 0.00000 0.00071 -0.00151
Nb13 0.00000 -0.00108 -0.00355
Nb14 0.00000 0.00084 -0.00106
Nb15 0.00000 -0.00102 0.00069
Nb16 0.00000 0.00218 0.03786
Nb17 0.00000 -0.00122 0.03352
Nb18 0.00000 0.00671 0.00978
Nb19 0.00000 0.00157 -0.00127
Nb20 0.00000 -0.00616 -0.01363
Pt1 0.00000 0.00010 0.00070
Pt2 0.00000 0.00048 -0.00198
Pt3 0.00000 0.00010 -0.00107
Pt4 0.00000 -0.00403 -0.00123
Pt5 0.00000 -0.00012 0.05352
Pt6 0.00000 0.00467 0.02932
Pt7 0.00000 -0.00013 0.00064
Pt8 0.00000 -0.00039 -0.00311
Pt9 0.00000 -0.00010 -0.00015
Pt10 0.00000 0.00241 -0.00232
Pt11 0.00000 0.00062 0.00608
Pt12 0.00000 0.00484 0.00836

Nb10 moved by 0.00000 0.00000 -0.01500
Sr1 0.00000 -0.00090 0.00233
Sr2 0.00000 -0.00005 -0.00194
Sr3 0.00000 0.00090 0.00230
Sr4 0.00000 0.00040 -0.00215
Nb1 0.00000 -0.00215 0.00197
Nb2 0.00000 -0.00112 -0.00040
Nb3 0.00000 0.00069 -0.00258
Nb4 0.00000 -0.00055 -0.00251
Nb5 0.00000 0.00104 -0.00163
Nb6 0.00000 -0.00037 -0.02659
Nb7 0.00000 0.01385 -0.03032
Nb8 0.00000 -0.00046 -0.00323
Nb9 0.00000 -0.00272 0.00080
Nb10 0.00000 -0.00202 0.21567
Nb11 0.00000 0.00190 0.00115
Nb12 0.00000 0.00119 -0.00119
Nb13 0.00000 -0.00117 -0.00049
Nb14 0.00000 0.00089 -0.00187
Nb15 0.00000 -0.00070 -0.00120
Nb16 0.00000 -0.00378 -0.03798
Nb17 0.00000 0.00037 -0.03002
Nb18 0.00000 -0.00122 -0.00848
Nb19 0.00000 0.00234 0.00156
Nb20 0.00000 0.00192 0.01546
Pt1 0.00000 0.00006 0.00084
Pt2 0.00000 0.00036 -0.00204
Pt3 0.00000 0.00009 0.00137
Pt4 0.00000 -0.00007 -0.00250
Pt5 0.00000 -0.00053 -0.04957
Pt6 0.00000 -0.00718 -0.02745
Pt7 0.00000 -0.00003 0.00090
Pt8 0.00000 -0.00045 -0.00098
Pt9 0.00000 -0.00009 0.00041
Pt10 0.00000 0.00163 -0.00180
Pt11 0.00000 0.00008 -0.00076
Pt12 0.00000 -0.00213 -0.00708

Pt1 moved by 0.01046 0.01075 0.00000
Sr1 0.00008 -0.00073 0.00235
Sr2 0.00002 -0.00027 -0.00268
Sr3 0.00007 0.00088 0.00216
Sr4 -0.00001 0.00029 -0.00275
Nb1 -0.01054 0.03343 0.01776
Nb2 -0.01104 0.03729 -0.01650
Nb3 0.00320 0.00145 -0.00503
Nb4 0.00097 -0.00125 0.00117
Nb5 0.00212 0.00040 0.00124
Nb6 0.00010 0.00079 0.00078
Nb7 0.00016 0.00028 0.00121
Nb8 0.00065 -0.00335 0.00023
Nb9 0.00151 -0.00181 -0.00264
Nb10 0.00008 0.00226 0.00105
Nb11 0.03630 -0.00356 -0.00697
Nb12 0.03732 -0.00420 0.00761
Nb13 0.00097 -0.00136 0.00006
Nb14 -0.00074 0.00185 -0.00200
Nb15 0.00104 -0.00042 -0.00297
Nb16 -0.00020 -0.00089 0.00064
Nb17 -0.00003 -0.00049 0.00112
Nb18 -0.00048 0.00325 -0.00046
Nb19 -0.00014 0.00170 0.00114
Nb20 -0.00010 -0.00198 0.00107
Pt1 -0.05092 -0.07866 0.00124
Pt2 -0.00012 0.00042 -0.00259
Pt3 0.00001 0.00010 0.00026
Pt4 -0.00026 -0.00236 -0.00122
Pt5 0.00015 -0.00040 0.00259
Pt6 0.00026 -0.00201 0.00064
Pt7 -0.00950 0.01632 0.00119
Pt8 -0.00008 -0.00065 -0.00160
Pt9 0.00000 -0.00009 0.00025
Pt10 -0.00065 0.00139 -0.00214
Pt11 -0.00017 0.00038 0.00264
Pt12 -0.00002 0.00202 0.00117

Pt1 moved by -0.01046 -0.01075 0.00000
Sr1 -0.00007 -0.00099 0.00251
Sr2 -0.00002 -0.00028 -0.00276
Sr3 -0.00007 0.00084 0.00271
Sr4 0.00002 0.00027 -0.00269
Nb1 0.01057 -0.03705 -0.01349
Nb2 0.01112 -0.03882 0.01266
Nb3 -0.00325 0.00073 0.00070
Nb4 -0.00103 -0.00046 -0.00405
Nb5 -0.00215 0.00132 -0.00139
Nb6 -0.00010 0.00091 0.00067
Nb7 -0.00016 0.00024 0.00113
Nb8 -0.00069 -0.00202 0.00099
Nb9 -0.00159 -0.00208 0.00278
Nb10 -0.00009 0.00164 0.00102
Nb11 -0.03653 0.00786 0.01170
Nb12 -0.03759 0.00644 -0.01188
Nb13 -0.00087 -0.00060 -0.00370
Nb14 0.00078 -0.00017 -0.00088
Nb15 -0.00094 -0.00091 0.00217
Nb16 0.00020 -0.00081 0.00082
Nb17 0.00004 -0.00002 0.00124
Nb18 0.00056 0.00210 0.00164
Nb19 0.00011 0.00210 -0.00104
Nb20 0.00010 -0.00192 0.00100
Pt1 0.04947 0.07488 0.00037
Pt2 0.00014 0.00051 -0.00157
Pt3 -0.00001 0.00009 0.00001
Pt4 0.00027 -0.00164 -0.00260
Pt5 -0.00015 -0.00033 0.00258
Pt6 -0.00026 -0.00081 0.00052
Pt7 0.01129 -0.01437 0.00031
Pt8 0.00006 -0.00026 -0.00240
Pt9 0.00000 -0.00010 0.00003
Pt10 0.00068 0.00262 -0.00167
Pt11 0.00018 0.00036 0.00253
Pt12 -0.00001 0.00077 0.00003

Pt1 moved by 0.00000 0.00000 0.01500
Sr1 0.00000 -0.00102 0.00220
Sr2 0.00000 -0.00026 -0.00277
Sr3 0.00000 0.00091 0.00220
Sr4 0.00000 0.00026 -0.00282
Nb1 0.00000 0.01410 0.01533
Nb2 0.00000 -0.01691 0.01170
Nb3 0.00000 -0.00375 0.03492
Nb4 0.00000 0.00014 0.00074
Nb5 0.00000 0.00510 0.03621
Nb6 0.00000 0.00098 0.00124
Nb7 0.00000 0.00019 0.00153
Nb8 0.00000 -0.00338 -0.00082
Nb9 0.00000 -0.00248 0.00343
Nb10 0.00000 0.00201 0.00098
Nb11 0.00000 0.00076 0.01772
Nb12 0.00000 0.00377 0.01230
Nb13 0.00000 -0.00003 0.00173
Nb14 0.00000 0.00115 0.00128
Nb15 0.00000 -0.00066 0.00350
Nb16 0.00000 -0.00080 0.00140
Nb17 0.00000 -0.00042 0.00103
Nb18 0.00000 0.00164 -0.00066
Nb19 0.00000 0.00123 0.00259
Nb20 0.00000 -0.00203 0.00091
Pt1 0.00000 0.00023 -0.14606
Pt2 0.00000 0.00046 -0.00018
Pt3 0.00000 0.00010 0.00016
Pt4 0.00000 -0.00232 0.00012
Pt5 0.00000 -0.00032 0.00201
Pt6 0.00000 -0.00139 0.00109
Pt7 0.00000 -0.00062 -0.00185
Pt8 0.00000 -0.00043 -0.00174
Pt9 0.00000 -0.00012 0.00022
Pt10 0.00000 0.00223 -0.00256
Pt11 0.00000 0.00030 0.00236
Pt12 0.00000 0.00138 0.00055

Pt1 moved by 0.00000 0.00000 -0.01500
Sr1 0.00000 -0.00071 0.00266
Sr2 0.00000 -0.00029 -0.00268
Sr3 0.00000 0.00081 0.00266
Sr4 0.00000 0.00030 -0.00263
Nb1 0.00000 -0.01743 -0.01143
Nb2 0.00000 0.01560 -0.01496
Nb3 0.00000 0.00602 -0.03703
Nb4 0.00000 -0.00184 -0.00370
Nb5 0.00000 -0.00342 -0.03865
Nb6 0.00000 0.00071 0.00020
Nb7 0.00000 0.00036 0.00076
Nb8 0.00000 -0.00200 0.00202
Nb9 0.00000 -0.00126 -0.00316
Nb10 0.00000 0.00189 0.00112
Nb11 0.00000 0.00284 -0.01373
Nb12 0.00000 -0.00209 -0.01579
Nb13 0.00000 -0.00221 -0.00563
Nb14 0.00000 0.00059 -0.00426
Nb15 0.00000 -0.00109 -0.00406
Nb16 0.00000 -0.00087 0.00004
Nb17 0.00000 -0.00015 0.00127
Nb18 0.00000 0.00378 0.00182
Nb19 0.00000 0.00256 -0.00208
Nb20 0.00000 -0.00190 0.00117
Pt1 0.00000 -0.00098 0.14726
Pt2 0.00000 0.00037 -0.00381
Pt3 0.00000 0.00009 0.00012
Pt4 0.00000 -0.00167 -0.00400
Pt5 0.00000 -0.00042 0.00320
Pt6 0.00000 -0.00143 0.00009
Pt7 0.00000 0.00061 0.00339
Pt8 0.00000 -0.00042 -0.00238
Pt9 0.00000 -0.00007 0.00005
Pt10 0.00000 0.00184 -0.00136
Pt11 0.00000 0.00044 0.00284
Pt12 0.00000 0.00144 0.00070

Pt2 moved by 0.01046 0.01075 0.00000
Sr1 -0.00085 0.01008 0.00235
Sr2 0.00008 -0.00035 -0.00280
Sr3 0.01185 -0.00038 0.00250
Sr4 -0.00005 0.00038 -0.00280
Nb1 0.00052 -0.00211 0.00147
Nb2 -0.00053 -0.00077 -0.00134
Nb3 -0.00050 -0.00040 -0.00214
Nb4 0.00371 0.03935 -0.00194
Nb5 0.00060 0.00096 -0.00047
Nb6 -0.00004 0.00085 0.00077
Nb7 0.00002 0.00030 0.00106
Nb8 0.00000 -0.00268 0.00077
Nb9 0.00011 -0.00206 0.00028
Nb10 -0.00009 0.00175 0.00109
Nb11 0.00038 0.00250 0.00150
Nb12 0.00025 0.00065 -0.00126
Nb13 0.00093 -0.00151 -0.00201
Nb14 0.04732 0.00468 -0.00245
Nb15 -0.00046 -0.00083 -0.00057
Nb16 0.00001 -0.00089 0.00079
Nb17 0.00005 -0.00020 0.00100
Nb18 0.00005 0.00276 0.00078
Nb19 -0.00001 0.00200 0.00027
Nb20 0.00009 -0.00176 0.00102
Pt1 -0.00012 0.00000 0.00078
Pt2 -0.05386 -0.03939 -0.00039
Pt3 0.00023 0.00020 0.00026
Pt4 -0.00057 -0.00212 -0.00197
Pt5 0.00007 -0.00039 0.00264
Pt6 0.00006 -0.00129 0.00049
Pt7 -0.00007 -0.00025 0.00076
Pt8 -0.00930 -0.01253 -0.00164
Pt9 -0.00015 -0.00024 0.00023
Pt10 0.00041 0.00213 -0.00211
Pt11 -0.00007 0.00040 0.00257
Pt12 -0.00008 0.00118 0.00051

Pt2 moved by -0.01046 -0.01075 0.00000
Sr1 0.00085 -0.01181 0.00272
Sr2 -0.00008 -0.00020 -0.00264
Sr3 -0.01185 0.00210 0.00260
Sr4 0.00006 0.00018 -0.00264
Nb1 -0.00051 -0.00167 0.00161
Nb2 0.00051 -0.00109 -0.00140
Nb3 0.00050 0.00272 -0.00162
Nb4 -0.00373 -0.04113 -0.00171
Nb5 -0.00059 0.00079 0.00000
Nb6 0.00004 0.00084 0.00068
Nb7 -0.00002 0.00024 0.00124
Nb8 0.00000 -0.00269 0.00045
Nb9 -0.00011 -0.00178 -0.00002
Nb10 0.00009 0.00214 0.00100
Nb11 -0.00040 0.00125 0.00160
Nb12 -0.00026 0.00121 -0.00148
Nb13 -0.00093 -0.00075 -0.00211
Nb14 -0.04728 -0.00292 -0.00146
Nb15 0.00046 -0.00091 0.00007
Nb16 -0.00001 -0.00080 0.00066
Nb17 -0.00005 -0.00034 0.00130
Nb18 -0.00005 0.00263 0.00044
Nb19 -0.00001 0.00184 0.00001
Nb20 -0.00008 -0.00215 0.00106
Pt1 0.00014 0.00009 0.00072
Pt2 0.05382 0.04027 -0.00210
Pt3 -0.00023 -0.00001 0.00003
Pt4 0.00056 -0.00191 -0.00194
Pt5 -0.00007 -0.00034 0.00255
Pt6 -0.00006 -0.00153 0.00072
Pt7 0.00006 0.00014 0.00075
Pt8 0.00932 0.01166 -0.00266
Pt9 0.00015 0.00005 0.00008
Pt10 -0.00040 0.00191 -0.00181
Pt11 0.00007 0.00033 0.00260
Pt12 0.00009 0.00163 0.00071

Pt2 moved by 0.00000 0.00000 0.01500
Sr1 0.00000 -0.00106 0.00771
Sr2 0.00000 -0.00031 -0.00405
Sr3 0.00000 0.00089 0.00931
Sr4 0.00000 0.00028 -0.00418
Nb1 0.00000 -0.00227 0.00090
Nb2 0.00000 -0.00049 -0.00235
Nb3 0.00000 0.00134 0.05015
Nb4 0.00000 -0.00097 0.01768
Nb5 0.00000 0.00082 0.00066
Nb6 0.00000 0.00119 0.00072
Nb7 0.00000 0.00014 0.00157
Nb8 0.00000 -0.00249 0.00058
Nb9 0.00000 -0.00235 -0.00048
Nb10 0.00000 0.00162 0.00105
Nb11 0.00000 0.00139 0.00009
Nb12 0.00000 0.00069 -0.00183
Nb13 0.00000 0.00020 0.00142
Nb14 0.00000 0.00110 0.02166
Nb15 0.00000 -0.00097 -0.00154
Nb16 0.00000 -0.00086 0.00100
Nb17 0.00000 -0.00014 0.00137
Nb18 0.00000 0.00288 0.00034
Nb19 0.00000 0.00202 0.00063
Nb20 0.00000 -0.00216 -0.00001
Pt1 0.00000 -0.00063 0.00263
Pt2 0.00000 0.00161 -0.11167
Pt3 0.00000 0.00013 0.00661
Pt4 0.00000 -0.00212 -0.00151
Pt5 0.00000 -0.00035 0.00613
Pt6 0.00000 -0.00129 -0.00002
Pt7 0.00000 -0.00063 0.00103
Pt8 0.00000 -0.00113 -0.00958
Pt9 0.00000 -0.00013 0.00178
Pt10 0.00000 0.00218 -0.00160
Pt11 0.00000 0.00036 0.00295
Pt12 0.00000 0.00155 0.00088

Pt2 moved by 0.00000 0.00000 -0.01500
Sr1 0.00000 -0.00067 -0.00260
Sr2 0.00000 -0.00024 -0.00137
Sr3 0.00000 0.00083 -0.00413
Sr4 0.00000 0.00028 -0.00122
Nb1 0.00000 -0.00152 0.00242
Nb2 0.00000 -0.00136 -0.00033
Nb3 0.00000 0.00092 -0.05626
Nb4 0.00000 -0.00074 -0.02140
Nb5 0.00000 0.00092 -0.00125
Nb6 0.00000 0.00047 0.00071
Nb7 0.00000 0.00042 0.00075
Nb8 0.00000 -0.00288 0.00063
Nb9 0.00000 -0.00151 0.00070
Nb10 0.00000 0.00230 0.00100
Nb11 0.00000 0.00241 0.00328
Nb12 0.00000 0.00118 -0.00094
Nb13 0.00000 -0.00252 -0.00556
Nb14 0.00000 0.00067 -0.02540
Nb15 0.00000 -0.00081 0.00115
Nb16 0.00000 -0.00083 0.00045
Nb17 0.00000 -0.00041 0.00094
Nb18 0.00000 0.00251 0.00089
Nb19 0.00000 0.00185 -0.00041
Nb20 0.00000 -0.00173 0.00212
Pt1 0.00000 0.00080 -0.00099
Pt2 0.00000 -0.00079 0.11072
Pt3 0.00000 0.00005 -0.00645
Pt4 0.00000 -0.00191 -0.00239
Pt5 0.00000 -0.00037 -0.00096
Pt6 0.00000 -0.00154 0.00129
Pt7 0.00000 0.00048 0.00039
Pt8 0.00000 0.00031 0.00542
Pt9 0.00000 -0.00005 -0.00146
Pt10 0.00000 0.00185 -0.00224
Pt11 0.00000 0.00037 0.00225
Pt12 0.00000 0.00127 0.00030

Pt3 moved by 0.01046 0.01075 0.00000
Sr1 -0.00167 0.02134 0.00211
Sr2 -0.00165 0.02188 -0.00247
Sr3 0.02479 -0.00123 0.00212
Sr4 0.02466 -0.00189 -0.00242
Nb1 0.00000 -0.00196 0.00158
Nb2 0.00000 -0.00090 -0.00141
Nb3 0.00007 0.00118 -0.00201
Nb4 -0.00008 -0.00100 -0.00145
Nb5 -0.00003 0.00086 -0.00024
Nb6 -0.00009 0.00073 0.00073
Nb7 0.00001 0.00022 0.00115
Nb8 -0.00002 -0.00268 0.00064
Nb9 0.00001 -0.00193 0.00016
Nb10 0.00011 0.00198 0.00106
Nb11 -0.00008 0.00189 0.00161
Nb12 0.00001 0.00091 -0.00140
Nb13 0.00002 -0.00109 -0.00200
Nb14 -0.00018 0.00084 -0.00147
Nb15 0.00002 -0.00086 -0.00026
Nb16 -0.00017 -0.00092 0.00074
Nb17 -0.00012 -0.00027 0.00114
Nb18 0.00002 0.00271 0.00063
Nb19 -0.00003 0.00192 0.00017
Nb20 0.00000 -0.00189 0.00105
Pt1 0.00001 0.00006 0.00077
Pt2 0.00023 0.00054 -0.00199
Pt3 -0.04368 -0.03725 0.00021
Pt4 0.00000 -0.00205 -0.00198
Pt5 0.00023 -0.00024 0.00255
Pt6 0.00002 -0.00142 0.00060
Pt7 0.00000 -0.00006 0.00079
Pt8 -0.00015 -0.00058 -0.00203
Pt9 -0.00209 -0.00251 0.00013
Pt10 0.00000 0.00204 -0.00199
Pt11 -0.00015 0.00023 0.00257
Pt12 0.00000 0.00140 0.00059

Pt3 moved by -0.01046 -0.01075 0.00000
Sr1 0.00167 -0.02307 0.00220
Sr2 0.00166 -0.02243 -0.00242
Sr3 -0.02478 0.00295 0.00215
Sr4 -0.02465 0.00244 -0.00244
Nb1 0.00000 -0.00183 0.00164
Nb2 0.00000 -0.00095 -0.00138
Nb3 -0.00007 0.00110 -0.00201
Nb4 0.00008 -0.00075 -0.00144
Nb5 0.00003 0.00088 -0.00026
Nb6 0.00009 0.00095 0.00071
Nb7 -0.00001 0.00033 0.00116
Nb8 0.00001 -0.00271 0.00058
Nb9 -0.00002 -0.00191 0.00011
Nb10 -0.00011 0.00192 0.00105
Nb11 0.00008 0.00190 0.00162
Nb12 -0.00001 0.00093 -0.00138
Nb13 -0.00002 -0.00118 -0.00201
Nb14 0.00018 0.00090 -0.00142
Nb15 -0.00002 -0.00088 -0.00023
Nb16 0.00017 -0.00076 0.00071
Nb17 0.00012 -0.00028 0.00117
Nb18 -0.00002 0.00268 0.00058
Nb19 0.00003 0.00193 0.00011
Nb20 0.00000 -0.00200 0.00104
Pt1 -0.00001 0.00005 0.00076
Pt2 -0.00023 0.00033 -0.00205
Pt3 0.04367 0.03744 0.00007
Pt4 0.00000 -0.00199 -0.00191
Pt5 -0.00023 -0.00049 0.00258
Pt6 -0.00001 -0.00140 0.00060
Pt7 0.00000 -0.00006 0.00075
Pt8 0.00015 -0.00029 -0.00208
Pt9 0.00210 0.00233 0.00015
Pt10 0.00000 0.00199 -0.00191
Pt11 0.00015 0.00050 0.00262
Pt12 0.00000 0.00141 0.00060

Pt3 moved by 0.00000 0.00000 0.01500
Sr1 0.00000 -0.00087 0.01995
Sr2 0.00000 -0.00036 0.01501
Sr3 0.00000 0.00083 0.02371
Sr4 0.00000 0.00030 0.01873
Nb1 0.00000 -0.00184 0.00169
Nb2 0.00000 -0.00090 -0.00155
Nb3 0.00000 0.00106 -0.00309
Nb4 0.00000 -0.00124 -0.00148
Nb5 0.00000 0.00081 -0.00025
Nb6 0.00000 0.00110 0.00044
Nb7 0.00000 0.00017 0.00120
Nb8 0.00000 -0.00271 0.00061
Nb9 0.00000 -0.00189 0.00012
Nb10 0.00000 0.00207 -0.00020
Nb11 0.00000 0.00185 0.00172
Nb12 0.00000 0.00087 -0.00145
Nb13 0.00000 -0.00107 -0.00238
Nb14 0.00000 0.00117 -0.00171
Nb15 0.00000 -0.00078 -0.00005
Nb16 0.00000 -0.00104 0.00057
Nb17 0.00000 -0.00036 0.00132
Nb18 0.00000 0.00273 0.00053
Nb19 0.00000 0.00191 0.00009
Nb20 0.00000 -0.00192 0.00076
Pt1 0.00000 0.00023 0.00078
Pt2 0.00000 0.00060 0.00447
Pt3 0.00000 0.00019 -0.08852
Pt4 0.00000 -0.00202 -0.00196
Pt5 0.00000 -0.00050 0.00907
Pt6 0.00000 -0.00135 0.00061
Pt7 0.00000 -0.00021 0.00085
Pt8 0.00000 -0.00054 -0.00048
Pt9 0.00000 -0.00008 -0.00220
Pt10 0.00000 0.00197 -0.00191
Pt11 0.00000 0.00041 0.00442
Pt12 0.00000 0.00143 0.00059

Pt3 moved by 0.00000 0.00000 -0.01500
Sr1 0.00000 -0.00086 -0.01541
Sr2 0.00000 -0.00019 -0.02014
Sr3 0.00000 0.00090 -0.01924
Sr4 0.00000 0.00025 -0.02379
Nb1 0.00000 -0.00196 0.00155
Nb2 0.00000 -0.00095 -0.00123
Nb3 0.00000 0.00122 -0.00089
Nb4 0.00000 -0.00049 -0.00140
Nb5 0.00000 0.00093 -0.00025
Nb6 0.00000 0.00059 0.00100
Nb7 0.00000 0.00037 0.00111
Nb8 0.00000 -0.00267 0.00061
Nb9 0.00000 -0.00195 0.00016
Nb10 0.00000 0.00183 0.00225
Nb11 0.00000 0.00195 0.00150
Nb12 0.00000 0.00098 -0.00133
Nb13 0.00000 -0.00120 -0.00162
Nb14 0.00000 0.00055 -0.00117
Nb15 0.00000 -0.00096 -0.00044
Nb16 0.00000 -0.00065 0.00087
Nb17 0.00000 -0.00019 0.00099
Nb18 0.00000 0.00266 0.00069
Nb19 0.00000 0.00194 0.00019
Nb20 0.00000 -0.00197 0.00131
Pt1 0.00000 -0.00012 0.00074
Pt2 0.00000 0.00027 -0.00859
Pt3 0.00000 -0.00001 0.08880
Pt4 0.00000 -0.00202 -0.00192
Pt5 0.00000 -0.00022 -0.00386
Pt6 0.00000 -0.00147 0.00059
Pt7 0.00000 0.00010 0.00068
Pt8 0.00000 -0.00033 -0.00371
Pt9 0.00000 -0.00010 0.00249
Pt10 0.00000 0.00206 -0.00197
Pt11 0.00000 0.00031 0.00085
Pt12 0.00000 0.00139 0.00060

Pt4 moved by 0.01046 0.01075 0.00000
Sr1 0.00008 -0.00087 0.00249
Sr2 0.00003 -0.00022 -0.00274
Sr3 -0.00009 0.00087 0.00245
Sr4 0.00001 0.00028 -0.00275
Nb1 -0.00003 -0.00141 0.00133
Nb2 0.00134 -0.00164 0.00147
Nb3 0.00017 0.00097 -0.00208
Nb4 -0.00035 -0.00061 -0.00065
Nb5 0.00170 0.00005 -0.00452
Nb6 -0.00039 0.00128 0.00144
Nb7 -0.00003 -0.00157 0.00165
Nb8 -0.01099 0.04070 -0.00639
Nb9 -0.00619 0.03723 0.02207
Nb10 -0.00085 0.00188 -0.00040
Nb11 -0.00018 0.00166 0.00214
Nb12 -0.00043 0.00156 -0.00234
Nb13 0.00018 -0.00097 -0.00301
Nb14 0.00031 0.00050 -0.00099
Nb15 0.00252 0.00146 0.00217
Nb16 0.00084 -0.00061 0.00069
Nb17 0.00149 0.00008 0.00188
Nb18 0.03833 0.00913 0.00989
Nb19 0.03422 0.00347 -0.00611
Nb20 -0.00048 -0.00294 0.00077
Pt1 -0.00024 -0.00029 0.00050
Pt2 -0.00056 0.00034 -0.00212
Pt3 0.00000 0.00007 0.00014
Pt4 -0.08129 -0.12927 -0.02048
Pt5 -0.00010 -0.00033 0.00234
Pt6 0.00274 0.00146 -0.00051
Pt7 -0.00066 -0.00069 0.00064
Pt8 0.00041 -0.00033 -0.00217
Pt9 0.00000 -0.00007 0.00018
Pt10 0.01690 0.02978 0.00222
Pt11 0.00023 0.00043 0.00292
Pt12 0.00136 0.00862 -0.00209

Pt4 moved by -0.01046 -0.01075 0.00000
Sr1 -0.00009 -0.00086 0.00237
Sr2 -0.00003 -0.00033 -0.00272
Sr3 0.00009 0.00085 0.00241
Sr4 -0.00001 0.00027 -0.00271
Nb1 0.00002 -0.00238 0.00189
Nb2 -0.00140 -0.00023 -0.00408
Nb3 -0.00017 0.00129 -0.00193
Nb4 0.00034 -0.00114 -0.00222
Nb5 -0.00178 0.00164 0.00359
Nb6 0.00036 0.00037 0.00006
Nb7 0.00006 0.00208 0.00054
Nb8 0.01152 -0.04621 0.00687
Nb9 0.00643 -0.04033 -0.02079
Nb10 0.00082 0.00208 0.00244
Nb11 0.00016 0.00213 0.00109
Nb12 0.00038 0.00027 -0.00023
Nb13 -0.00019 -0.00129 -0.00103
Nb14 -0.00031 0.00124 -0.00188
Nb15 -0.00233 -0.00314 -0.00264
Nb16 -0.00083 -0.00111 0.00078
Nb17 -0.00151 -0.00062 0.00035
Nb18 -0.03944 -0.00336 -0.01038
Nb19 -0.03481 0.00043 0.00786
Nb20 0.00051 -0.00091 0.00133
Pt1 0.00029 0.00043 0.00097
Pt2 0.00056 0.00055 -0.00197
Pt3 0.00000 0.00012 0.00014
Pt4 0.08052 0.12296 0.01709
Pt5 0.00010 -0.00041 0.00283
Pt6 -0.00262 -0.00435 0.00160
Pt7 0.00067 0.00054 0.00092
Pt8 -0.00041 -0.00055 -0.00194
Pt9 0.00000 -0.00012 0.00011
Pt10 -0.01548 -0.02446 -0.00605
Pt11 -0.00023 0.00032 0.00229
Pt12 -0.00121 -0.00578 0.00306

Pt4 moved by 0.00000 0.00000 0.01500
Sr1 0.00000 -0.00084 0.00242
Sr2 0.00000 -0.00028 -0.00282
Sr3 0.00000 0.00090 0.00230
Sr4 0.00000 0.00038 -0.00278
Nb1 0.00000 -0.00193 0.00049
Nb2 0.00000 -0.00001 0.00247
Nb3 0.00000 0.00142 -0.00073
Nb4 0.00000 -0.00060 -0.00131
Nb5 0.00000 -0.00478 0.03093
Nb6 0.00000 0.00166 0.00038
Nb7 0.00000 0.00029 0.00474
Nb8 0.00000 0.00352 0.02126
Nb9 0.00000 0.02503 0.01764
Nb10 0.00000 0.00165 0.00162
Nb11 0.00000 0.00184 0.00035
Nb12 0.00000 0.00042 -0.00112
Nb13 0.00000 -0.00054 -0.00262
Nb14 0.00000 0.00010 -0.00203
Nb15 0.00000 -0.00047 0.00428
Nb16 0.00000 -0.00116 0.00164
Nb17 0.00000 -0.00149 0.00362
Nb18 0.00000 0.01292 0.00868
Nb19 0.00000 -0.00293 0.02209
Nb20 0.00000 -0.00087 0.00080
Pt1 0.00000 0.00108 0.00284
Pt2 0.00000 0.00042 -0.00163
Pt3 0.00000 0.00005 0.00012
Pt4 0.00000 -0.02844 -0.16282
Pt5 0.00000 -0.00084 0.00357
Pt6 0.00000 -0.00159 0.04789
Pt7 0.00000 0.00026 0.00017
Pt8 0.00000 -0.00023 -0.00175
Pt9 0.00000 -0.00004 0.00017
Pt10 0.00000 -0.00367 -0.00514
Pt11 0.00000 0.00062 0.00235
Pt12 0.00000 -0.00187 0.00193

Pt4 moved by 0.00000 0.00000 -0.01500
Sr1 0.00000 -0.00088 0.00244
Sr2 0.00000 -0.00027 -0.00263
Sr3 0.00000 0.00082 0.00255
Sr4 0.00000 0.00017 -0.00267
Nb1 0.00000 -0.00188 0.00279
Nb2 0.00000 -0.00184 -0.00528
Nb3 0.00000 0.00089 -0.00321
Nb4 0.00000 -0.00115 -0.00150
Nb5 0.00000 0.00637 -0.02969
Nb6 0.00000 -0.00001 0.00102
Nb7 0.00000 0.00030 -0.00244
Nb8 0.00000 -0.00897 -0.02058
Nb9 0.00000 -0.02845 -0.01682
Nb10 0.00000 0.00219 0.00035
Nb11 0.00000 0.00195 0.00287
Nb12 0.00000 0.00139 -0.00171
Nb13 0.00000 -0.00173 -0.00152
Nb14 0.00000 0.00161 -0.00083
Nb15 0.00000 -0.00128 -0.00474
Nb16 0.00000 -0.00052 -0.00029
Nb17 0.00000 0.00088 -0.00126
Nb18 0.00000 -0.00716 -0.00820
Nb19 0.00000 0.00670 -0.02126
Nb20 0.00000 -0.00298 0.00132
Pt1 0.00000 -0.00085 -0.00129
Pt2 0.00000 0.00047 -0.00251
Pt3 0.00000 0.00014 0.00016
Pt4 0.00000 0.02397 0.16163
Pt5 0.00000 0.00010 0.00159
Pt6 0.00000 -0.00159 -0.05067
Pt7 0.00000 -0.00039 0.00136
Pt8 0.00000 -0.00065 -0.00239
Pt9 0.00000 -0.00015 0.00011
Pt10 0.00000 0.00787 0.00118
Pt11 0.00000 0.00010 0.00287
Pt12 0.00000 0.00481 -0.00076

Pt5 moved by 0.01046 0.01075 0.00000
Sr1 0.00010 -0.00091 0.00251
Sr2 -0.00082 0.01121 -0.00286
Sr3 -0.00007 0.00095 0.00252
Sr4 0.01238 -0.00120 -0.00284
Nb1 0.00014 -0.00187 0.00153
Nb2 0.00006 -0.00087 -0.00126
Nb3 -0.00009 0.00100 -0.00191
Nb4 0.00000 -0.00087 -0.00156
Nb5 0.00005 0.00099 -0.00006
Nb6 0.00317 0.04097 0.00128
Nb7 0.00098 0.00049 0.00115
Nb8 0.00040 -0.00301 0.00131
Nb9 0.00016 -0.00202 -0.00034
Nb10 -0.00077 -0.00056 0.00106
Nb11 -0.00010 0.00193 0.00153
Nb12 -0.00009 0.00088 -0.00134
Nb13 0.00009 -0.00096 -0.00193
Nb14 -0.00003 0.00081 -0.00151
Nb15 -0.00012 -0.00107 -0.00015
Nb16 0.04744 0.00212 0.00125
Nb17 0.00026 0.00014 0.00111
Nb18 -0.00026 0.00314 0.00092
Nb19 -0.00016 0.00205 -0.00003
Nb20 0.00038 -0.00197 0.00089
Pt1 0.00015 0.00003 0.00079
Pt2 0.00007 0.00041 -0.00204
Pt3 0.00023 0.00022 0.00004
Pt4 -0.00010 -0.00198 -0.00230
Pt5 -0.05427 -0.03949 0.00150
Pt6 0.00017 -0.00136 0.00053
Pt7 -0.00018 -0.00005 0.00080
Pt8 -0.00007 -0.00040 -0.00204
Pt9 -0.00015 -0.00023 0.00009
Pt10 0.00023 0.00208 -0.00216
Pt11 -0.00850 -0.01147 0.00256
Pt12 -0.00069 0.00085 0.00094

Pt5 moved by -0.01046 -0.01075 0.00000
Sr1 -0.00011 -0.00081 0.00234
Sr2 0.00083 -0.01177 -0.00284
Sr3 0.00007 0.00077 0.00233
Sr4 -0.01238 0.00176 -0.00288
Nb1 -0.00014 -0.00193 0.00170
Nb2 -0.00005 -0.00098 -0.00153
Nb3 0.00009 0.00128 -0.00208
Nb4 0.00000 -0.00087 -0.00133
Nb5 -0.00006 0.00077 -0.00042
Nb6 -0.00321 -0.03932 0.00099
Nb7 -0.00094 0.00007 0.00124
Nb8 -0.00043 -0.00240 -0.00009
Nb9 -0.00016 -0.00182 0.00064
Nb10 0.00077 0.00453 0.00077
Nb11 0.00010 0.00186 0.00169
Nb12 0.00008 0.00096 -0.00144
Nb13 -0.00009 -0.00133 -0.00206
Nb14 0.00003 0.00093 -0.00138
Nb15 0.00011 -0.00067 -0.00033
Nb16 -0.04742 -0.00378 0.00118
Nb17 -0.00030 -0.00074 0.00132
Nb18 0.00028 0.00223 0.00029
Nb19 0.00016 0.00179 0.00033
Nb20 -0.00036 -0.00193 0.00128
Pt1 -0.00015 0.00009 0.00072
Pt2 -0.00007 0.00046 -0.00205
Pt3 -0.00023 -0.00003 0.00024
Pt4 0.00010 -0.00206 -0.00163
Pt5 0.05424 0.03871 0.00218
Pt6 -0.00012 -0.00145 0.00070
Pt7 0.00018 -0.00007 0.00071
Pt8 0.00007 -0.00047 -0.00205
Pt9 0.00015 0.00004 0.00016
Pt10 -0.00023 0.00197 -0.00178
Pt11 0.00853 0.01222 0.00284
Pt12 0.00066 0.00197 0.00025

Pt5 moved by 0.00000 0.00000 0.01500
Sr1 0.00000 -0.00083 0.00098
Sr2 0.00000 -0.00045 0.00192
Sr3 0.00000 0.00088 0.00084
Sr4 0.00000 0.00027 0.00393
Nb1 0.00000 -0.00169 0.00154
Nb2 0.00000 -0.00105 -0.00117
Nb3 0.00000 0.00154 -0.00181
Nb4 0.00000 -0.00128 -0.00093
Nb5 0.00000 0.00052 0.00038
Nb6 0.00000 0.00140 0.01752
Nb7 0.00000 0.00199 0.00128
Nb8 0.00000 -0.00231 -0.00116
Nb9 0.00000 -0.00167 0.00019
Nb10 0.00000 -0.00002 0.05364
Nb11 0.00000 0.00178 0.00192
Nb12 0.00000 0.00111 -0.00144
Nb13 0.00000 -0.00107 -0.00294
Nb14 0.00000 0.00088 -0.00148
Nb15 0.00000 -0.00076 -0.00018
Nb16 0.00000 -0.00092 0.02740
Nb17 0.00000 -0.00090 -0.00023
Nb18 0.00000 0.00513 -0.00014
Nb19 0.00000 0.00151 0.00031
Nb20 0.00000 -0.00315 0.00456
Pt1 0.00000 0.00008 0.00015
Pt2 0.00000 0.00050 0.00150
Pt3 0.00000 0.00008 0.00667
Pt4 0.00000 -0.00235 -0.00096
Pt5 0.00000 -0.00086 -0.10826
Pt6 0.00000 -0.00096 0.00170
Pt7 0.00000 -0.00014 0.00052
Pt8 0.00000 -0.00041 -0.00172
Pt9 0.00000 -0.00006 0.00191
Pt10 0.00000 0.00159 -0.00227
Pt11 0.00000 0.00058 -0.00585
Pt12 0.00000 0.00105 0.00167

Pt5 moved by 0.00000 0.00000 -0.01500
Sr1 0.00000 -0.00089 0.00386
Sr2 0.00000 -0.00010 -0.00765
Sr3 0.00000 0.00084 0.00398
Sr4 0.00000 0.00028 -0.00973
Nb1 0.00000 -0.00209 0.00168
Nb2 0.00000 -0.00080 -0.00163
Nb3 0.00000 0.00077 -0.00214
Nb4 0.00000 -0.00049 -0.00193
Nb5 0.00000 0.00119 -0.00085
Nb6 0.00000 0.00036 -0.01553
Nb7 0.00000 -0.00138 0.00104
Nb8 0.00000 -0.00309 0.00237
Nb9 0.00000 -0.00219 0.00012
Nb10 0.00000 0.00386 -0.04944
Nb11 0.00000 0.00201 0.00133
Nb12 0.00000 0.00072 -0.00135
Nb13 0.00000 -0.00122 -0.00113
Nb14 0.00000 0.00086 -0.00139
Nb15 0.00000 -0.00098 -0.00027
Nb16 0.00000 -0.00074 -0.02510
Nb17 0.00000 0.00032 0.00234
Nb18 0.00000 0.00027 0.00142
Nb19 0.00000 0.00233 0.00003
Nb20 0.00000 -0.00079 -0.00229
Pt1 0.00000 0.00006 0.00133
Pt2 0.00000 0.00038 -0.00559
Pt3 0.00000 0.00012 -0.00626
Pt4 0.00000 -0.00167 -0.00293
Pt5 0.00000 0.00007 0.11050
Pt6 0.00000 -0.00181 -0.00076
Pt7 0.00000 0.00001 0.00100
Pt8 0.00000 -0.00046 -0.00242
Pt9 0.00000 -0.00013 -0.00166
Pt10 0.00000 0.00247 -0.00175
Pt11 0.00000 0.00019 0.01118
Pt12 0.00000 0.00173 -0.00035

Pt6 moved by 0.01046 0.01075 0.00000
Sr1 0.00001 -0.00085 0.00243
Sr2 0.00015 -0.00007 -0.00296
Sr3 -0.00001 0.00085 0.00244
Sr4 0.00009 0.00036 -0.00285
Nb1 0.00019 -0.00227 0.00128
Nb2 -0.00005 -0.00041 -0.00265
Nb3 0.00010 0.00140 -0.00168
Nb4 0.00004 -0.00099 -0.00131
Nb5 -0.00039 0.00136 0.00121
Nb6 0.00097 0.00023 -0.00171
Nb7 -0.00587 0.03883 -0.02092
Nb8 -0.01031 0.04200 0.00757
Nb9 -0.00023 -0.00394 0.00019
Nb10 0.00120 0.00076 0.00552
Nb11 -0.00048 0.00206 0.00181
Nb12 0.00034 0.00073 -0.00217
Nb13 -0.00007 -0.00103 -0.00220
Nb14 0.00000 0.00095 -0.00148
Nb15 -0.00053 -0.00176 0.00078
Nb16 0.00008 0.00013 0.00107
Nb17 0.03290 0.00076 0.00766
Nb18 0.03841 0.00989 -0.00733
Nb19 0.00145 0.00196 -0.00071
Nb20 0.00267 -0.00006 -0.00149
Pt1 0.00026 -0.00056 0.00079
Pt2 0.00006 0.00056 -0.00196
Pt3 0.00001 0.00009 0.00019
Pt4 0.00273 0.00087 -0.00189
Pt5 0.00015 -0.00032 0.00294
Pt6 -0.08236 -0.13031 0.01925
Pt7 0.00000 0.00057 0.00079
Pt8 -0.00009 -0.00066 -0.00215
Pt9 0.00000 -0.00010 0.00013
Pt10 0.00135 0.00924 0.00052
Pt11 -0.00066 -0.00020 0.00280
Pt12 0.01788 0.02991 -0.00391

Pt6 moved by -0.01046 -0.01075 0.00000
Sr1 -0.00001 -0.00088 0.00242
Sr2 -0.00014 -0.00049 -0.00251
Sr3 0.00001 0.00087 0.00242
Sr4 -0.00010 0.00019 -0.00262
Nb1 -0.00018 -0.00152 0.00193
Nb2 0.00004 -0.00141 -0.00020
Nb3 -0.00010 0.00088 -0.00231
Nb4 -0.00004 -0.00075 -0.00157
Nb5 0.00035 0.00046 -0.00166
Nb6 -0.00108 0.00146 0.00300
Nb7 0.00610 -0.03753 0.02227
Nb8 0.01088 -0.04748 -0.00552
Nb9 0.00024 0.00005 0.00021
Nb10 -0.00125 0.00307 -0.00297
Nb11 0.00047 0.00174 0.00142
Nb12 -0.00034 0.00106 -0.00069
Nb13 0.00007 -0.00125 -0.00182
Nb14 -0.00001 0.00079 -0.00142
Nb15 0.00054 0.00004 -0.00127
Nb16 -0.00011 -0.00181 0.00020
Nb17 -0.03347 -0.00128 -0.00679
Nb18 -0.03959 -0.00413 0.01034
Nb19 -0.00145 0.00189 0.00111
Nb20 -0.00248 -0.00380 0.00351
Pt1 -0.00026 0.00065 0.00076
Pt2 -0.00006 0.00032 -0.00213
Pt3 -0.00001 0.00010 0.00010
Pt4 -0.00263 -0.00494 -0.00189
Pt5 -0.00014 -0.00041 0.00233
Pt6 0.08154 0.12518 -0.01869
Pt7 0.00001 -0.00068 0.00074
Pt8 0.00008 -0.00021 -0.00195
Pt9 0.00000 -0.00009 0.00016
Pt10 -0.00121 -0.00517 -0.00427
Pt11 0.00069 0.00092 0.00231
Pt12 -0.01635 -0.02582 0.00506

Pt6 moved by 0.00000 0.00000 0.01500
Sr1 0.00000 -0.00092 0.00233
Sr2 0.00000 0.00001 -0.00266
Sr3 0.00000 0.00086 0.00234
Sr4 0.00000 0.00037 -0.00311
Nb1 0.00000 -0.00216 0.00121
Nb2 0.00000 -0.00105 -0.00177
Nb3 0.00000 0.00076 -0.00239
Nb4 0.00000 -0.00057 -0.00174
Nb5 0.00000 0.00080 0.00146
Nb6 0.00000 -0.00057 0.00322
Nb7 0.00000 -0.02607 0.01963
Nb8 0.00000 -0.00881 0.02207
Nb9 0.00000 -0.00229 0.00411
Nb10 0.00000 0.00819 0.02862
Nb11 0.00000 0.00259 0.00056
Nb12 0.00000 0.00117 -0.00066
Nb13 0.00000 -0.00110 -0.00067
Nb14 0.00000 0.00070 -0.00050
Nb15 0.00000 -0.00194 -0.00030
Nb16 0.00000 -0.00184 -0.00116
Nb17 0.00000 0.00408 0.02320
Nb18 0.00000 -0.00690 0.01009
Nb19 0.00000 0.00361 0.00205
Nb20 0.00000 -0.00215 0.00878
Pt1 0.00000 0.00016 0.00128
Pt2 0.00000 0.00027 -0.00273
Pt3 0.00000 0.00010 0.00015
Pt4 0.00000 -0.00370 0.04932
Pt5 0.00000 -0.00049 0.00382
Pt6 0.00000 0.02481 -0.16513
Pt7 0.00000 -0.00086 0.00066
Pt8 0.00000 -0.00029 -0.00176
Pt9 0.00000 -0.00009 0.00014
Pt10 0.00000 0.00568 -0.00062
Pt11 0.00000 -0.00009 0.00360
Pt12 0.00000 0.00774 -0.00343

Pt6 moved by 0.00000 0.00000 -0.01500
Sr1 0.00000 -0.00081 0.00253
Sr2 0.00000 -0.00057 -0.00282
Sr3 0.00000 0.00086 0.00252
Sr4 0.00000 0.00018 -0.00236
Nb1 0.00000 -0.00162 0.00201
Nb2 0.00000 -0.00083 -0.00092
Nb3 0.00000 0.00150 -0.00171
Nb4 0.00000 -0.00115 -0.00112
Nb5 0.00000 0.00089 -0.00189
Nb6 0.00000 0.00229 -0.00189
Nb7 0.00000 0.02709 -0.01779
Nb8 0.00000 0.00344 -0.02032
Nb9 0.00000 -0.00151 -0.00386
Nb10 0.00000 -0.00447 -0.02817
Nb11 0.00000 0.00120 0.00266
Nb12 0.00000 0.00067 -0.00203
Nb13 0.00000 -0.00120 -0.00330
Nb14 0.00000 0.00103 -0.00236
Nb15 0.00000 0.00023 -0.00014
Nb16 0.00000 0.00017 0.00273
Nb17 0.00000 -0.00478 -0.02160
Nb18 0.00000 0.01267 -0.00818
Nb19 0.00000 0.00020 -0.00177
Nb20 0.00000 -0.00171 -0.00667
Pt1 0.00000 -0.00001 0.00028
Pt2 0.00000 0.00059 -0.00142
Pt3 0.00000 0.00009 0.00014
Pt4 0.00000 -0.00075 -0.04924
Pt5 0.00000 -0.00025 0.00136
Pt6 0.00000 -0.02810 0.16375
Pt7 0.00000 0.00072 0.00081
Pt8 0.00000 -0.00057 -0.00234
Pt9 0.00000 -0.00010 0.00015
Pt10 0.00000 -0.00151 -0.00330
Pt11 0.00000 0.00087 0.00158
Pt12 0.00000 -0.00477 0.00468
```

### The stretched cell

Its vectors, as rows in Å, are:

```
 4.6926   0.0000   0.0000
 0.0000   4.8249   0.0000
 0.0000   0.0000  29.8192
```

It returned this stress in GPa, positive in tension:

```
1.7683  0.0000  0.0000
0.0000  1.7511  0.0000
0.0000  0.0000  1.7738
```

So its pressure is -1.7640 GPa from the relaxed cell's -0.0004, at a volume +1.20% from it. The largest force left on an atom is 2.8 meV/Å. Its displaced cells returned these forces in eV/Å, with the shifts in Å:

```
at rest
Sr1 0.00000 -0.00051 0.00178
Sr2 0.00000 -0.00002 -0.00241
Sr3 0.00000 0.00051 0.00178
Sr4 0.00000 0.00002 -0.00241
Nb1 0.00000 0.00023 0.00221
Nb2 0.00000 -0.00002 -0.00023
Nb3 0.00000 0.00112 -0.00081
Nb4 0.00000 -0.00149 -0.00203
Nb5 0.00000 0.00109 0.00071
Nb6 0.00000 0.00065 0.00243
Nb7 0.00000 -0.00007 -0.00078
Nb8 0.00000 -0.00044 -0.00109
Nb9 0.00000 0.00225 -0.00171
Nb10 0.00000 0.00102 0.00027
Nb11 0.00000 -0.00023 0.00221
Nb12 0.00000 0.00002 -0.00023
Nb13 0.00000 -0.00112 -0.00081
Nb14 0.00000 0.00149 -0.00203
Nb15 0.00000 -0.00109 0.00071
Nb16 0.00000 -0.00065 0.00243
Nb17 0.00000 0.00007 -0.00078
Nb18 0.00000 0.00044 -0.00109
Nb19 0.00000 -0.00225 -0.00171
Nb20 0.00000 -0.00102 0.00027
Pt1 0.00000 0.00197 -0.00043
Pt2 0.00000 -0.00043 -0.00059
Pt3 0.00000 -0.00021 0.00031
Pt4 0.00000 0.00052 -0.00036
Pt5 0.00000 -0.00035 0.00111
Pt6 0.00000 -0.00119 0.00163
Pt7 0.00000 -0.00197 -0.00043
Pt8 0.00000 0.00043 -0.00059
Pt9 0.00000 0.00021 0.00031
Pt10 0.00000 -0.00052 -0.00036
Pt11 0.00000 0.00035 0.00111
Pt12 0.00000 0.00119 0.00163

Sr1 moved by 0.01046 0.01075 0.00000
Sr1 -0.05718 -0.05647 0.00182
Sr2 -0.00072 -0.00056 -0.00243
Sr3 0.02954 0.03265 0.00175
Sr4 -0.00097 -0.00114 -0.00239
Nb1 0.00011 0.00016 0.00228
Nb2 0.00006 0.00004 -0.00017
Nb3 0.00006 0.00056 -0.00085
Nb4 0.00033 -0.00140 -0.00193
Nb5 -0.00016 0.00105 0.00074
Nb6 0.00008 0.00074 0.00238
Nb7 0.00002 -0.00008 -0.00080
Nb8 0.00001 -0.00043 -0.00106
Nb9 -0.00005 0.00223 -0.00172
Nb10 -0.00001 0.00099 0.00029
Nb11 -0.00011 -0.00010 0.00222
Nb12 0.00004 0.00005 -0.00018
Nb13 -0.00052 -0.00110 -0.00094
Nb14 -0.00050 0.00132 -0.00199
Nb15 0.00013 -0.00112 0.00067
Nb16 -0.00003 -0.00063 0.00242
Nb17 0.00005 0.00009 -0.00079
Nb18 -0.00001 0.00046 -0.00104
Nb19 -0.00003 -0.00226 -0.00172
Nb20 -0.00002 -0.00104 0.00029
Pt1 0.00008 0.00209 -0.00054
Pt2 -0.00021 0.00787 -0.00090
Pt3 -0.00115 0.01933 0.00052
Pt4 0.00008 0.00052 -0.00035
Pt5 0.00010 -0.00041 0.00112
Pt6 0.00001 -0.00117 0.00159
Pt7 0.00005 -0.00195 -0.00048
Pt8 0.00910 -0.00009 -0.00072
Pt9 0.02197 -0.00130 0.00057
Pt10 -0.00008 -0.00052 -0.00038
Pt11 -0.00007 0.00045 0.00110
Pt12 -0.00001 0.00118 0.00163

Sr1 moved by -0.01046 -0.01075 0.00000
Sr1 0.05718 0.05546 0.00126
Sr2 0.00072 0.00052 -0.00240
Sr3 -0.02954 -0.03164 0.00179
Sr4 0.00097 0.00118 -0.00238
Nb1 -0.00011 0.00030 0.00214
Nb2 -0.00006 -0.00007 -0.00029
Nb3 -0.00006 0.00167 -0.00077
Nb4 -0.00033 -0.00158 -0.00202
Nb5 0.00016 0.00113 0.00068
Nb6 -0.00008 0.00056 0.00247
Nb7 -0.00002 -0.00006 -0.00076
Nb8 -0.00001 -0.00045 -0.00112
Nb9 0.00005 0.00228 -0.00170
Nb10 0.00001 0.00104 0.00025
Nb11 0.00011 -0.00037 0.00218
Nb12 -0.00004 -0.00001 -0.00029
Nb13 0.00051 -0.00113 -0.00067
Nb14 0.00050 0.00167 -0.00210
Nb15 -0.00013 -0.00106 0.00075
Nb16 0.00003 -0.00067 0.00244
Nb17 -0.00006 0.00006 -0.00077
Nb18 0.00001 0.00043 -0.00114
Nb19 0.00002 -0.00224 -0.00170
Nb20 0.00002 -0.00099 0.00024
Pt1 -0.00008 0.00185 -0.00032
Pt2 0.00021 -0.00873 -0.00048
Pt3 0.00115 -0.01975 0.00051
Pt4 -0.00008 0.00053 -0.00037
Pt5 -0.00011 -0.00029 0.00109
Pt6 -0.00001 -0.00120 0.00166
Pt7 -0.00004 -0.00199 -0.00038
Pt8 -0.00910 0.00094 -0.00067
Pt9 -0.02197 0.00172 0.00047
Pt10 0.00008 -0.00053 -0.00034
Pt11 0.00007 0.00025 0.00111
Pt12 0.00001 0.00119 0.00162

Sr1 moved by 0.00000 0.00000 0.01500
Sr1 0.00000 -0.00012 -0.06454
Sr2 0.00000 0.00003 0.01185
Sr3 0.00000 0.00053 -0.01498
Sr4 0.00000 -0.00002 0.00148
Nb1 0.00000 -0.00003 0.00250
Nb2 0.00000 -0.00028 -0.00021
Nb3 0.00000 0.00109 -0.00099
Nb4 0.00000 -0.00062 0.02045
Nb5 0.00000 0.00130 0.00089
Nb6 0.00000 0.00055 0.00243
Nb7 0.00000 -0.00006 -0.00079
Nb8 0.00000 -0.00042 -0.00100
Nb9 0.00000 0.00231 -0.00187
Nb10 0.00000 0.00102 0.00038
Nb11 0.00000 -0.00012 0.00172
Nb12 0.00000 0.00007 -0.00028
Nb13 0.00000 -0.00096 -0.00163
Nb14 0.00000 0.00044 0.00235
Nb15 0.00000 -0.00127 0.00078
Nb16 0.00000 -0.00058 0.00264
Nb17 0.00000 0.00005 -0.00079
Nb18 0.00000 0.00042 -0.00106
Nb19 0.00000 -0.00231 -0.00168
Nb20 0.00000 -0.00099 0.00042
Pt1 0.00000 0.00192 -0.00053
Pt2 0.00000 -0.00068 0.00270
Pt3 0.00000 -0.00025 0.01599
Pt4 0.00000 0.00058 -0.00036
Pt5 0.00000 -0.00024 -0.00064
Pt6 0.00000 -0.00117 0.00151
Pt7 0.00000 -0.00167 -0.00057
Pt8 0.00000 0.00040 0.00390
Pt9 0.00000 0.00023 0.01959
Pt10 0.00000 -0.00053 -0.00043
Pt11 0.00000 0.00022 -0.00076
Pt12 0.00000 0.00116 0.00150

Sr1 moved by 0.00000 0.00000 -0.01500
Sr1 0.00000 -0.00091 0.06742
Sr2 0.00000 -0.00007 -0.01585
Sr3 0.00000 0.00048 0.01803
Sr4 0.00000 0.00006 -0.00579
Nb1 0.00000 0.00050 0.00191
Nb2 0.00000 0.00026 -0.00028
Nb3 0.00000 0.00114 -0.00061
Nb4 0.00000 -0.00238 -0.02514
Nb5 0.00000 0.00088 0.00054
Nb6 0.00000 0.00074 0.00243
Nb7 0.00000 -0.00008 -0.00076
Nb8 0.00000 -0.00045 -0.00117
Nb9 0.00000 0.00220 -0.00155
Nb10 0.00000 0.00101 0.00017
Nb11 0.00000 -0.00035 0.00268
Nb12 0.00000 -0.00003 -0.00021
Nb13 0.00000 -0.00128 0.00004
Nb14 0.00000 0.00256 -0.00650
Nb15 0.00000 -0.00092 0.00065
Nb16 0.00000 -0.00071 0.00223
Nb17 0.00000 0.00010 -0.00076
Nb18 0.00000 0.00045 -0.00111
Nb19 0.00000 -0.00219 -0.00175
Nb20 0.00000 -0.00104 0.00012
Pt1 0.00000 0.00203 -0.00030
Pt2 0.00000 -0.00017 -0.00404
Pt3 0.00000 -0.00017 -0.01483
Pt4 0.00000 0.00046 -0.00037
Pt5 0.00000 -0.00046 0.00272
Pt6 0.00000 -0.00120 0.00173
Pt7 0.00000 -0.00228 -0.00027
Pt8 0.00000 0.00046 -0.00530
Pt9 0.00000 0.00019 -0.01835
Pt10 0.00000 -0.00051 -0.00029
Pt11 0.00000 0.00048 0.00284
Pt12 0.00000 0.00121 0.00175

Sr2 moved by 0.01046 0.01075 0.00000
Sr1 -0.00072 -0.00105 0.00183
Sr2 -0.05740 -0.05612 -0.00207
Sr3 -0.00097 -0.00065 0.00179
Sr4 0.02953 0.03224 -0.00238
Nb1 0.00000 0.00020 0.00219
Nb2 0.00002 0.00000 -0.00024
Nb3 -0.00001 0.00110 -0.00084
Nb4 0.00009 -0.00138 -0.00200
Nb5 -0.00001 0.00114 0.00070
Nb6 0.00030 0.00064 0.00246
Nb7 0.00005 -0.00007 -0.00082
Nb8 -0.00005 -0.00054 -0.00115
Nb9 0.00000 0.00221 -0.00171
Nb10 0.00001 0.00050 0.00011
Nb11 0.00005 -0.00019 0.00216
Nb12 0.00001 0.00003 -0.00022
Nb13 -0.00003 -0.00115 -0.00082
Nb14 0.00000 0.00151 -0.00200
Nb15 -0.00004 -0.00119 0.00075
Nb16 -0.00052 -0.00080 0.00245
Nb17 -0.00005 0.00012 -0.00073
Nb18 -0.00002 0.00050 -0.00111
Nb19 -0.00005 -0.00229 -0.00171
Nb20 -0.00052 -0.00102 0.00034
Pt1 0.00002 0.00198 -0.00042
Pt2 0.00008 -0.00051 -0.00061
Pt3 -0.00114 0.01925 0.00004
Pt4 0.00003 0.00056 -0.00038
Pt5 -0.00020 0.00841 0.00113
Pt6 0.00015 -0.00100 0.00182
Pt7 -0.00001 -0.00197 -0.00043
Pt8 -0.00007 0.00053 -0.00058
Pt9 0.02183 -0.00135 0.00007
Pt10 0.00001 -0.00051 -0.00043
Pt11 0.00955 -0.00038 0.00123
Pt12 0.00008 0.00127 0.00157

Sr2 moved by -0.01046 -0.01075 0.00000
Sr1 0.00072 0.00003 0.00176
Sr2 0.05740 0.05607 -0.00227
Sr3 0.00097 0.00166 0.00174
Sr4 -0.02953 -0.03219 -0.00240
Nb1 0.00001 0.00026 0.00222
Nb2 -0.00002 -0.00004 -0.00023
Nb3 0.00002 0.00114 -0.00078
Nb4 -0.00010 -0.00160 -0.00206
Nb5 0.00001 0.00104 0.00072
Nb6 -0.00030 0.00065 0.00229
Nb7 -0.00005 -0.00008 -0.00074
Nb8 0.00005 -0.00034 -0.00103
Nb9 0.00000 0.00229 -0.00171
Nb10 -0.00001 0.00153 0.00042
Nb11 -0.00005 -0.00027 0.00225
Nb12 -0.00001 0.00001 -0.00025
Nb13 0.00003 -0.00108 -0.00081
Nb14 0.00000 0.00148 -0.00206
Nb15 0.00004 -0.00099 0.00068
Nb16 0.00052 -0.00050 0.00242
Nb17 0.00005 0.00003 -0.00082
Nb18 0.00002 0.00039 -0.00107
Nb19 0.00005 -0.00221 -0.00171
Nb20 0.00052 -0.00100 0.00019
Pt1 -0.00002 0.00196 -0.00045
Pt2 -0.00009 -0.00035 -0.00056
Pt3 0.00114 -0.01967 0.00018
Pt4 -0.00003 0.00049 -0.00035
Pt5 0.00020 -0.00911 0.00130
Pt6 -0.00015 -0.00138 0.00143
Pt7 0.00002 -0.00198 -0.00043
Pt8 0.00007 0.00033 -0.00059
Pt9 -0.02183 0.00177 0.00012
Pt10 -0.00001 -0.00053 -0.00029
Pt11 -0.00955 0.00108 0.00120
Pt12 -0.00008 0.00110 0.00169

Sr2 moved by 0.00000 0.00000 0.01500
Sr1 0.00000 -0.00053 0.01523
Sr2 0.00000 0.00012 -0.06803
Sr3 0.00000 0.00051 0.00517
Sr4 0.00000 0.00000 -0.01877
Nb1 0.00000 0.00018 0.00223
Nb2 0.00000 0.00002 -0.00017
Nb3 0.00000 0.00113 -0.00067
Nb4 0.00000 -0.00136 -0.00215
Nb5 0.00000 0.00119 0.00054
Nb6 0.00000 -0.00003 0.02623
Nb7 0.00000 -0.00005 -0.00094
Nb8 0.00000 -0.00035 -0.00098
Nb9 0.00000 0.00210 -0.00155
Nb10 0.00000 0.00103 -0.00038
Nb11 0.00000 -0.00018 0.00205
Nb12 0.00000 -0.00006 -0.00008
Nb13 0.00000 -0.00120 -0.00060
Nb14 0.00000 0.00138 -0.00192
Nb15 0.00000 -0.00116 0.00066
Nb16 0.00000 -0.00008 0.00725
Nb17 0.00000 0.00039 -0.00111
Nb18 0.00000 0.00037 -0.00104
Nb19 0.00000 -0.00217 -0.00173
Nb20 0.00000 -0.00114 -0.00021
Pt1 0.00000 0.00199 -0.00050
Pt2 0.00000 -0.00052 -0.00210
Pt3 0.00000 -0.00026 0.01533
Pt4 0.00000 0.00051 -0.00040
Pt5 0.00000 -0.00037 0.00415
Pt6 0.00000 -0.00150 0.00177
Pt7 0.00000 -0.00192 -0.00055
Pt8 0.00000 0.00053 -0.00225
Pt9 0.00000 0.00019 0.01876
Pt10 0.00000 -0.00050 -0.00036
Pt11 0.00000 0.00038 0.00579
Pt12 0.00000 0.00134 0.00133

Sr2 moved by 0.00000 0.00000 -0.01500
Sr1 0.00000 -0.00049 -0.01247
Sr2 0.00000 -0.00016 0.06388
Sr3 0.00000 0.00049 -0.00210
Sr4 0.00000 0.00004 0.01446
Nb1 0.00000 0.00029 0.00219
Nb2 0.00000 -0.00005 -0.00032
Nb3 0.00000 0.00110 -0.00097
Nb4 0.00000 -0.00164 -0.00191
Nb5 0.00000 0.00099 0.00089
Nb6 0.00000 0.00131 -0.02074
Nb7 0.00000 -0.00009 -0.00061
Nb8 0.00000 -0.00052 -0.00119
Nb9 0.00000 0.00240 -0.00188
Nb10 0.00000 0.00102 0.00089
Nb11 0.00000 -0.00029 0.00236
Nb12 0.00000 0.00010 -0.00041
Nb13 0.00000 -0.00104 -0.00103
Nb14 0.00000 0.00162 -0.00214
Nb15 0.00000 -0.00102 0.00078
Nb16 0.00000 -0.00121 -0.00230
Nb17 0.00000 -0.00024 -0.00043
Nb18 0.00000 0.00050 -0.00113
Nb19 0.00000 -0.00233 -0.00169
Nb20 0.00000 -0.00090 0.00071
Pt1 0.00000 0.00196 -0.00035
Pt2 0.00000 -0.00033 0.00105
Pt3 0.00000 -0.00016 -0.01523
Pt4 0.00000 0.00054 -0.00032
Pt5 0.00000 -0.00034 -0.00178
Pt6 0.00000 -0.00087 0.00146
Pt7 0.00000 -0.00204 -0.00030
Pt8 0.00000 0.00033 0.00120
Pt9 0.00000 0.00023 -0.01874
Pt10 0.00000 -0.00055 -0.00036
Pt11 0.00000 0.00032 -0.00335
Pt12 0.00000 0.00103 0.00190

Nb1 moved by 0.01046 0.01075 0.00000
Sr1 0.00012 -0.00058 0.00161
Sr2 -0.00001 -0.00005 -0.00244
Sr3 -0.00011 0.00064 0.00172
Sr4 0.00005 0.00006 -0.00245
Nb1 -0.07855 -0.08765 -0.01874
Nb2 -0.00165 -0.00269 0.00684
Nb3 0.00867 0.02995 0.00551
Nb4 -0.00797 -0.00734 -0.00880
Nb5 -0.00163 0.00173 -0.00200
Nb6 0.00007 0.00068 0.00241
Nb7 -0.00015 0.00016 -0.00081
Nb8 0.00018 -0.00045 -0.00147
Nb9 0.00084 0.00321 -0.00099
Nb10 0.00013 0.00086 0.00041
Nb11 0.02294 0.02587 0.00285
Nb12 0.00706 0.00686 0.00648
Nb13 0.03141 0.00964 0.00018
Nb14 -0.00554 -0.00202 -0.00145
Nb15 0.00193 -0.00172 -0.00134
Nb16 -0.00014 -0.00066 0.00233
Nb17 0.00003 0.00011 -0.00086
Nb18 -0.00002 0.00067 -0.00074
Nb19 -0.00117 -0.00380 -0.00192
Nb20 0.00015 -0.00095 0.00030
Pt1 -0.00886 0.03316 0.00970
Pt2 0.00036 -0.00066 -0.00079
Pt3 0.00000 -0.00027 0.00034
Pt4 0.00006 0.00095 -0.00024
Pt5 0.00014 -0.00033 0.00125
Pt6 0.00018 -0.00153 0.00143
Pt7 0.03203 -0.00603 -0.00044
Pt8 0.00036 0.00100 -0.00024
Pt9 -0.00007 0.00020 0.00035
Pt10 -0.00029 -0.00074 -0.00031
Pt11 -0.00009 0.00038 0.00117
Pt12 -0.00046 0.00134 0.00115

Nb1 moved by -0.01046 -0.01075 0.00000
Sr1 -0.00011 -0.00043 0.00198
Sr2 0.00001 0.00001 -0.00237
Sr3 0.00011 0.00037 0.00188
Sr4 -0.00005 -0.00002 -0.00237
Nb1 0.07866 0.08860 0.02399
Nb2 0.00143 0.00253 -0.00761
Nb3 -0.00878 -0.02769 -0.00653
Nb4 0.00803 0.00441 0.00477
Nb5 0.00165 0.00036 0.00354
Nb6 -0.00007 0.00063 0.00245
Nb7 0.00016 -0.00030 -0.00073
Nb8 -0.00015 -0.00042 -0.00067
Nb9 -0.00082 0.00125 -0.00251
Nb10 -0.00013 0.00116 0.00010
Nb11 -0.02287 -0.02613 0.00163
Nb12 -0.00703 -0.00689 -0.00725
Nb13 -0.03153 -0.01209 -0.00123
Nb14 0.00562 0.00507 -0.00243
Nb15 -0.00190 -0.00027 0.00287
Nb16 0.00015 -0.00065 0.00253
Nb17 -0.00003 0.00003 -0.00067
Nb18 0.00001 0.00020 -0.00143
Nb19 0.00114 -0.00067 -0.00148
Nb20 -0.00016 -0.00108 0.00025
Pt1 0.00921 -0.03004 -0.01157
Pt2 -0.00035 -0.00019 -0.00038
Pt3 0.00001 -0.00015 0.00027
Pt4 -0.00007 0.00008 -0.00046
Pt5 -0.00014 -0.00038 0.00096
Pt6 -0.00019 -0.00085 0.00179
Pt7 -0.03233 0.00244 -0.00136
Pt8 -0.00037 -0.00016 -0.00096
Pt9 0.00007 0.00022 0.00027
Pt10 0.00028 -0.00031 -0.00039
Pt11 0.00009 0.00032 0.00103
Pt12 0.00046 0.00103 0.00209

Nb1 moved by 0.00000 0.00000 0.01500
Sr1 0.00000 -0.00041 0.00209
Sr2 0.00000 -0.00005 -0.00238
Sr3 0.00000 0.00048 0.00131
Sr4 0.00000 0.00008 -0.00256
Nb1 0.00000 -0.02897 -0.15860
Nb2 0.00000 -0.00931 0.04162
Nb3 0.00000 0.00380 0.03027
Nb4 0.00000 -0.00433 0.01538
Nb5 0.00000 0.00083 0.00187
Nb6 0.00000 0.00048 0.00220
Nb7 0.00000 -0.00001 -0.00028
Nb8 0.00000 -0.00081 0.00134
Nb9 0.00000 -0.00028 -0.00501
Nb10 0.00000 0.00125 -0.00013
Nb11 0.00000 -0.00123 0.00144
Nb12 0.00000 0.00848 0.00003
Nb13 0.00000 -0.00422 0.03327
Nb14 0.00000 0.00272 0.01392
Nb15 0.00000 0.00291 0.00306
Nb16 0.00000 -0.00090 0.00202
Nb17 0.00000 0.00015 -0.00085
Nb18 0.00000 0.00123 0.00033
Nb19 0.00000 -0.00211 -0.00199
Nb20 0.00000 -0.00058 0.00082
Pt1 0.00000 0.02324 0.01100
Pt2 0.00000 -0.00050 -0.00205
Pt3 0.00000 -0.00025 0.00040
Pt4 0.00000 0.00020 -0.00158
Pt5 0.00000 -0.00041 0.00109
Pt6 0.00000 -0.00169 0.00124
Pt7 0.00000 0.00945 0.01304
Pt8 0.00000 0.00045 -0.00291
Pt9 0.00000 0.00022 0.00042
Pt10 0.00000 -0.00132 -0.00178
Pt11 0.00000 0.00042 0.00144
Pt12 0.00000 0.00098 0.00053

Nb1 moved by 0.00000 0.00000 -0.01500
Sr1 0.00000 -0.00061 0.00150
Sr2 0.00000 0.00000 -0.00243
Sr3 0.00000 0.00053 0.00227
Sr4 0.00000 -0.00004 -0.00225
Nb1 0.00000 0.03062 0.16189
Nb2 0.00000 0.00937 -0.04322
Nb3 0.00000 -0.00108 -0.03113
Nb4 0.00000 0.00120 -0.01802
Nb5 0.00000 0.00133 -0.00047
Nb6 0.00000 0.00085 0.00265
Nb7 0.00000 -0.00014 -0.00116
Nb8 0.00000 0.00000 -0.00363
Nb9 0.00000 0.00474 0.00162
Nb10 0.00000 0.00076 0.00060
Nb11 0.00000 0.00050 0.00283
Nb12 0.00000 -0.00863 -0.00060
Nb13 0.00000 0.00164 -0.03368
Nb14 0.00000 0.00029 -0.01746
Nb15 0.00000 -0.00513 -0.00169
Nb16 0.00000 -0.00043 0.00287
Nb17 0.00000 0.00000 -0.00067
Nb18 0.00000 -0.00043 -0.00254
Nb19 0.00000 -0.00231 -0.00142
Nb20 0.00000 -0.00142 -0.00029
Pt1 0.00000 -0.02026 -0.01247
Pt2 0.00000 -0.00038 0.00072
Pt3 0.00000 -0.00018 0.00022
Pt4 0.00000 0.00090 0.00090
Pt5 0.00000 -0.00030 0.00109
Pt6 0.00000 -0.00067 0.00202
Pt7 0.00000 -0.01329 -0.01446
Pt8 0.00000 0.00044 0.00159
Pt9 0.00000 0.00020 0.00021
Pt10 0.00000 0.00027 0.00115
Pt11 0.00000 0.00028 0.00076
Pt12 0.00000 0.00138 0.00270

Nb2 moved by 0.01046 0.01075 0.00000
Sr1 0.00006 -0.00045 0.00160
Sr2 0.00002 0.00000 -0.00238
Sr3 0.00004 0.00053 0.00175
Sr4 0.00002 0.00003 -0.00235
Nb1 -0.00163 -0.00245 -0.00436
Nb2 -0.08287 -0.09149 0.02480
Nb3 -0.00198 0.00223 0.00144
Nb4 0.00057 -0.00084 -0.00265
Nb5 0.01176 0.03123 -0.00535
Nb6 -0.00007 0.00078 0.00257
Nb7 -0.00020 0.00019 -0.00187
Nb8 -0.00080 -0.00066 0.00071
Nb9 -0.00966 -0.00494 -0.00013
Nb10 -0.00004 0.00062 0.00042
Nb11 0.00706 0.00665 -0.00382
Nb12 0.02260 0.02546 -0.00244
Nb13 0.00115 -0.00258 0.00101
Nb14 -0.00006 0.00100 -0.00168
Nb15 0.03219 0.00952 0.00275
Nb16 0.00016 -0.00050 0.00238
Nb17 -0.00003 0.00014 -0.00148
Nb18 0.00062 0.00100 -0.00107
Nb19 -0.00377 -0.00448 -0.00275
Nb20 0.00028 -0.00111 0.00047
Pt1 -0.00949 0.03595 -0.01098
Pt2 -0.00051 -0.00024 -0.00027
Pt3 0.00001 -0.00019 0.00033
Pt4 0.00136 -0.00024 0.00021
Pt5 0.00006 -0.00030 0.00103
Pt6 -0.00007 -0.00062 0.00155
Pt7 0.03297 -0.00601 -0.00175
Pt8 0.00027 0.00015 -0.00040
Pt9 0.00001 0.00020 0.00035
Pt10 -0.00035 0.00018 -0.00009
Pt11 -0.00007 0.00032 0.00100
Pt12 0.00039 0.00095 0.00145

Nb2 moved by -0.01046 -0.01075 0.00000
Sr1 -0.00006 -0.00056 0.00198
Sr2 -0.00002 -0.00004 -0.00243
Sr3 -0.00004 0.00048 0.00182
Sr4 -0.00001 0.00002 -0.00246
Nb1 0.00146 0.00277 0.00904
Nb2 0.08293 0.09201 -0.02624
Nb3 0.00197 -0.00003 -0.00313
Nb4 -0.00057 -0.00218 -0.00141
Nb5 -0.01190 -0.02904 0.00630
Nb6 0.00006 0.00052 0.00228
Nb7 0.00021 -0.00032 0.00034
Nb8 0.00074 -0.00025 -0.00283
Nb9 0.00968 0.00940 -0.00339
Nb10 0.00005 0.00143 0.00011
Nb11 -0.00703 -0.00710 0.00845
Nb12 -0.02240 -0.02515 0.00163
Nb13 -0.00114 0.00052 -0.00270
Nb14 0.00010 0.00194 -0.00244
Nb15 -0.03230 -0.01199 -0.00176
Nb16 -0.00017 -0.00081 0.00247
Nb17 0.00001 0.00001 -0.00007
Nb18 -0.00060 -0.00012 -0.00100
Nb19 0.00396 0.00013 -0.00080
Nb20 -0.00028 -0.00092 0.00007
Pt1 0.00982 -0.03285 0.01116
Pt2 0.00050 -0.00062 -0.00093
Pt3 0.00000 -0.00023 0.00030
Pt4 -0.00139 0.00131 -0.00100
Pt5 -0.00006 -0.00041 0.00120
Pt6 0.00007 -0.00172 0.00170
Pt7 -0.03342 0.00239 0.00192
Pt8 -0.00028 0.00072 -0.00078
Pt9 -0.00001 0.00022 0.00028
Pt10 0.00041 -0.00130 -0.00065
Pt11 0.00007 0.00039 0.00122
Pt12 -0.00037 0.00139 0.00175

Nb2 moved by 0.00000 0.00000 0.01500
Sr1 0.00000 -0.00042 0.00184
Sr2 0.00000 -0.00003 -0.00233
Sr3 0.00000 0.00043 0.00175
Sr4 0.00000 0.00000 -0.00224
Nb1 0.00000 0.01037 0.04521
Nb2 0.00000 0.03606 -0.15813
Nb3 0.00000 0.00240 0.00062
Nb4 0.00000 -0.00163 -0.00485
Nb5 0.00000 0.00165 0.02664
Nb6 0.00000 0.00028 0.00163
Nb7 0.00000 0.00006 0.00352
Nb8 0.00000 0.00154 -0.00756
Nb9 0.00000 -0.00529 0.01655
Nb10 0.00000 0.00120 -0.00091
Nb11 0.00000 -0.00987 0.00254
Nb12 0.00000 0.00272 0.00326
Nb13 0.00000 -0.00421 0.00213
Nb14 0.00000 0.00305 -0.00340
Nb15 0.00000 -0.00284 0.02972
Nb16 0.00000 -0.00099 0.00346
Nb17 0.00000 -0.00022 -0.00110
Nb18 0.00000 0.00011 -0.00334
Nb19 0.00000 -0.00575 0.01394
Nb20 0.00000 -0.00051 0.00014
Pt1 0.00000 -0.01883 0.01187
Pt2 0.00000 -0.00046 -0.00178
Pt3 0.00000 -0.00023 0.00014
Pt4 0.00000 0.00444 0.00332
Pt5 0.00000 -0.00024 0.00113
Pt6 0.00000 -0.00276 0.00152
Pt7 0.00000 -0.01420 0.01197
Pt8 0.00000 0.00035 -0.00091
Pt9 0.00000 0.00022 0.00026
Pt10 0.00000 0.00112 -0.00011
Pt11 0.00000 0.00030 0.00101
Pt12 0.00000 0.00218 0.00249

Nb2 moved by 0.00000 0.00000 -0.01500
Sr1 0.00000 -0.00059 0.00176
Sr2 0.00000 -0.00001 -0.00249
Sr3 0.00000 0.00058 0.00183
Sr4 0.00000 0.00004 -0.00258
Nb1 0.00000 -0.00979 -0.03963
Nb2 0.00000 -0.03513 0.15822
Nb3 0.00000 -0.00031 -0.00222
Nb4 0.00000 -0.00128 0.00058
Nb5 0.00000 0.00109 -0.02586
Nb6 0.00000 0.00102 0.00325
Nb7 0.00000 -0.00020 -0.00512
Nb8 0.00000 -0.00245 0.00555
Nb9 0.00000 0.00999 -0.02102
Nb10 0.00000 0.00081 0.00141
Nb11 0.00000 0.00929 0.00191
Nb12 0.00000 -0.00296 -0.00397
Nb13 0.00000 0.00199 -0.00363
Nb14 0.00000 -0.00005 -0.00067
Nb15 0.00000 0.00054 -0.02928
Nb16 0.00000 -0.00030 0.00139
Nb17 0.00000 0.00037 -0.00047
Nb18 0.00000 0.00067 0.00109
Nb19 0.00000 0.00093 -0.01761
Nb20 0.00000 -0.00151 0.00041
Pt1 0.00000 0.02170 -0.01208
Pt2 0.00000 -0.00040 0.00055
Pt3 0.00000 -0.00019 0.00048
Pt4 0.00000 -0.00332 -0.00397
Pt5 0.00000 -0.00049 0.00106
Pt6 0.00000 0.00041 0.00178
Pt7 0.00000 0.01032 -0.01216
Pt8 0.00000 0.00051 -0.00025
Pt9 0.00000 0.00020 0.00037
Pt10 0.00000 -0.00210 -0.00057
Pt11 0.00000 0.00041 0.00120
Pt12 0.00000 0.00019 0.00075

Nb3 moved by 0.01046 0.01075 0.00000
Sr1 0.00006 -0.00106 0.00177
Sr2 -0.00002 -0.00004 -0.00240
Sr3 -0.00052 0.00052 0.00168
Sr4 -0.00003 -0.00001 -0.00235
Nb1 0.00876 0.02902 0.00336
Nb2 -0.00197 0.00114 0.00063
Nb3 -0.11118 -0.10783 -0.00186
Nb4 0.01186 0.02154 0.00096
Nb5 -0.00166 -0.00058 0.00090
Nb6 0.00007 0.00069 0.00221
Nb7 0.00004 -0.00011 -0.00110
Nb8 -0.00020 -0.00030 -0.00077
Nb9 0.00015 0.00273 -0.00161
Nb10 0.00003 0.00104 0.00059
Nb11 0.03127 0.01062 0.00372
Nb12 0.00119 -0.00154 0.00188
Nb13 0.03257 0.03643 -0.00393
Nb14 0.02586 0.01448 -0.00209
Nb15 -0.00072 -0.00208 0.00077
Nb16 -0.00010 -0.00066 0.00237
Nb17 0.00015 0.00007 -0.00069
Nb18 0.00020 0.00023 -0.00053
Nb19 -0.00048 -0.00155 -0.00194
Nb20 -0.00015 -0.00125 0.00020
Pt1 0.00290 0.00222 -0.00353
Pt2 -0.00021 -0.00191 -0.00069
Pt3 0.00005 -0.00018 0.00029
Pt4 0.00026 0.00039 -0.00016
Pt5 -0.00008 -0.00048 0.00137
Pt6 0.00011 -0.00090 0.00134
Pt7 0.00081 -0.00239 -0.00119
Pt8 0.00087 0.00011 -0.00146
Pt9 0.00002 0.00025 0.00028
Pt10 0.00008 -0.00039 -0.00070
Pt11 0.00007 0.00052 0.00106
Pt12 -0.00008 0.00127 0.00162

Nb3 moved by -0.01046 -0.01075 0.00000
Sr1 -0.00005 0.00004 0.00181
Sr2 0.00001 0.00000 -0.00241
Sr3 0.00051 0.00049 0.00190
Sr4 0.00003 0.00006 -0.00246
Nb1 -0.00868 -0.02863 -0.00012
Nb2 0.00198 -0.00112 -0.00131
Nb3 0.11138 0.11065 0.00053
Nb4 -0.01189 -0.02453 -0.00402
Nb5 0.00157 0.00274 0.00065
Nb6 -0.00006 0.00062 0.00266
Nb7 -0.00003 0.00000 -0.00044
Nb8 0.00021 -0.00059 -0.00144
Nb9 -0.00012 0.00177 -0.00176
Nb10 -0.00003 0.00098 -0.00007
Nb11 -0.03167 -0.01109 -0.00048
Nb12 -0.00111 0.00156 -0.00256
Nb13 -0.03249 -0.03878 0.00240
Nb14 -0.02588 -0.01169 -0.00086
Nb15 0.00078 -0.00010 0.00068
Nb16 0.00010 -0.00065 0.00250
Nb17 -0.00016 0.00006 -0.00086
Nb18 -0.00022 0.00065 -0.00167
Nb19 0.00046 -0.00294 -0.00146
Nb20 0.00015 -0.00077 0.00033
Pt1 -0.00289 0.00156 0.00321
Pt2 0.00015 0.00102 -0.00119
Pt3 -0.00005 -0.00024 0.00036
Pt4 -0.00024 0.00063 -0.00054
Pt5 0.00009 -0.00023 0.00082
Pt6 -0.00012 -0.00145 0.00192
Pt7 -0.00077 -0.00159 0.00048
Pt8 -0.00086 0.00078 0.00030
Pt9 -0.00002 0.00017 0.00036
Pt10 -0.00011 -0.00065 0.00002
Pt11 -0.00007 0.00019 0.00115
Pt12 0.00008 0.00109 0.00162

Nb3 moved by 0.00000 0.00000 0.01500
Sr1 0.00000 -0.00056 0.00162
Sr2 0.00000 -0.00007 -0.00225
Sr3 0.00000 0.00070 0.00098
Sr4 0.00000 0.00003 -0.00218
Nb1 0.00000 0.00858 0.03226
Nb2 0.00000 0.00323 0.00112
Nb3 0.00000 -0.00046 -0.20483
Nb4 0.00000 -0.00133 0.02346
Nb5 0.00000 0.00086 0.00755
Nb6 0.00000 0.00109 0.00281
Nb7 0.00000 -0.00047 -0.00093
Nb8 0.00000 -0.00039 -0.00145
Nb9 0.00000 0.00181 -0.00284
Nb10 0.00000 0.00055 0.00102
Nb11 0.00000 -0.00128 0.03498
Nb12 0.00000 -0.00258 0.00252
Nb13 0.00000 0.00321 -0.01601
Nb14 0.00000 -0.00147 0.02985
Nb15 0.00000 -0.00105 -0.00219
Nb16 0.00000 -0.00058 0.00309
Nb17 0.00000 0.00023 -0.00099
Nb18 0.00000 0.00002 -0.00159
Nb19 0.00000 -0.00300 -0.00151
Nb20 0.00000 -0.00145 -0.00139
Pt1 0.00000 -0.00207 0.03283
Pt2 0.00000 -0.00095 0.05227
Pt3 0.00000 -0.00020 -0.00079
Pt4 0.00000 0.00037 0.00112
Pt5 0.00000 -0.00033 0.00146
Pt6 0.00000 -0.00075 0.00107
Pt7 0.00000 -0.00474 0.00364
Pt8 0.00000 0.00032 0.00311
Pt9 0.00000 0.00020 -0.00012
Pt10 0.00000 0.00090 -0.00101
Pt11 0.00000 0.00028 0.00008
Pt12 0.00000 0.00137 0.00327

Nb3 moved by 0.00000 0.00000 -0.01500
Sr1 0.00000 -0.00045 0.00199
Sr2 0.00000 0.00002 -0.00255
Sr3 0.00000 0.00031 0.00264
Sr4 0.00000 0.00002 -0.00261
Nb1 0.00000 -0.00822 -0.02913
Nb2 0.00000 -0.00314 -0.00172
Nb3 0.00000 0.00287 0.20163
Nb4 0.00000 -0.00173 -0.02589
Nb5 0.00000 0.00138 -0.00637
Nb6 0.00000 0.00023 0.00206
Nb7 0.00000 0.00035 -0.00058
Nb8 0.00000 -0.00042 -0.00072
Nb9 0.00000 0.00270 -0.00069
Nb10 0.00000 0.00143 -0.00049
Nb11 0.00000 0.00069 -0.03194
Nb12 0.00000 0.00260 -0.00323
Nb13 0.00000 -0.00563 0.01464
Nb14 0.00000 0.00445 -0.03204
Nb15 0.00000 -0.00122 0.00385
Nb16 0.00000 -0.00075 0.00182
Nb17 0.00000 -0.00009 -0.00055
Nb18 0.00000 0.00083 -0.00061
Nb19 0.00000 -0.00151 -0.00199
Nb20 0.00000 -0.00055 0.00186
Pt1 0.00000 0.00616 -0.03434
Pt2 0.00000 0.00009 -0.05227
Pt3 0.00000 -0.00022 0.00138
Pt4 0.00000 0.00063 -0.00175
Pt5 0.00000 -0.00038 0.00071
Pt6 0.00000 -0.00160 0.00220
Pt7 0.00000 0.00086 -0.00417
Pt8 0.00000 0.00057 -0.00443
Pt9 0.00000 0.00023 0.00075
Pt10 0.00000 -0.00189 0.00045
Pt11 0.00000 0.00044 0.00209
Pt12 0.00000 0.00097 0.00000

Nb4 moved by 0.01046 0.01075 0.00000
Sr1 0.00033 -0.00042 0.00228
Sr2 0.00009 0.00009 -0.00231
Sr3 -0.00050 0.00033 0.00256
Sr4 0.00000 0.00004 -0.00232
Nb1 -0.00793 -0.00568 0.00030
Nb2 0.00058 0.00066 -0.00041
Nb3 0.01191 0.02414 -0.00102
Nb4 -0.09477 -0.08982 -0.00211
Nb5 0.00064 0.00132 0.00072
Nb6 0.00004 0.00063 0.00245
Nb7 0.00002 -0.00011 -0.00045
Nb8 0.00007 -0.00040 -0.00127
Nb9 0.00034 0.00213 -0.00221
Nb10 -0.00010 0.00098 0.00005
Nb11 -0.00559 -0.00370 0.00123
Nb12 -0.00009 -0.00045 -0.00138
Nb13 0.02582 0.01190 0.00099
Nb14 0.02192 0.02112 -0.00211
Nb15 -0.00098 -0.00047 0.00119
Nb16 0.00008 -0.00060 0.00238
Nb17 -0.00016 -0.00002 -0.00070
Nb18 -0.00005 0.00041 -0.00165
Nb19 0.00030 -0.00238 -0.00180
Nb20 0.00003 -0.00086 0.00029
Pt1 0.00090 0.00151 0.00027
Pt2 0.00464 0.03557 0.00008
Pt3 -0.00008 -0.00032 0.00006
Pt4 -0.00032 0.00079 -0.00017
Pt5 0.00001 -0.00034 0.00083
Pt6 0.00003 -0.00130 0.00186
Pt7 -0.00062 -0.00097 -0.00060
Pt8 0.04332 0.00537 -0.00012
Pt9 -0.00014 0.00019 0.00009
Pt10 0.00028 -0.00089 0.00017
Pt11 -0.00003 0.00029 0.00110
Pt12 0.00002 0.00125 0.00173

Nb4 moved by -0.01046 -0.01075 0.00000
Sr1 -0.00033 -0.00061 0.00102
Sr2 -0.00009 -0.00013 -0.00251
Sr3 0.00050 0.00068 0.00105
Sr4 0.00000 0.00000 -0.00249
Nb1 0.00808 0.00608 0.00426
Nb2 -0.00057 -0.00068 -0.00015
Nb3 -0.01184 -0.02193 -0.00131
Nb4 0.09475 0.08687 -0.00295
Nb5 -0.00062 0.00082 0.00071
Nb6 -0.00004 0.00068 0.00240
Nb7 -0.00001 -0.00004 -0.00112
Nb8 -0.00006 -0.00047 -0.00091
Nb9 -0.00034 0.00238 -0.00122
Nb10 0.00011 0.00104 0.00048
Nb11 0.00557 0.00339 0.00296
Nb12 0.00006 0.00048 0.00085
Nb13 -0.02592 -0.01429 -0.00325
Nb14 -0.02199 -0.01812 -0.00206
Nb15 0.00097 -0.00167 0.00028
Nb16 -0.00008 -0.00071 0.00247
Nb17 0.00015 0.00016 -0.00086
Nb18 0.00002 0.00047 -0.00055
Nb19 -0.00030 -0.00212 -0.00162
Nb20 -0.00003 -0.00116 0.00025
Pt1 -0.00093 0.00230 -0.00108
Pt2 -0.00464 -0.03644 0.00002
Pt3 0.00008 -0.00010 0.00057
Pt4 0.00034 0.00025 -0.00054
Pt5 -0.00001 -0.00036 0.00141
Pt6 -0.00003 -0.00107 0.00139
Pt7 0.00061 -0.00290 -0.00023
Pt8 -0.04330 -0.00443 0.00037
Pt9 0.00014 0.00023 0.00054
Pt10 -0.00029 -0.00016 -0.00087
Pt11 0.00003 0.00041 0.00113
Pt12 -0.00001 0.00112 0.00152

Nb4 moved by 0.00000 0.00000 0.01500
Sr1 0.00000 -0.00045 0.02478
Sr2 0.00000 0.00002 -0.00253
Sr3 0.00000 0.00043 0.00613
Sr4 0.00000 -0.00002 -0.00230
Nb1 0.00000 -0.00918 0.01831
Nb2 0.00000 -0.00091 -0.00285
Nb3 0.00000 0.00452 0.02329
Nb4 0.00000 -0.00094 -0.14847
Nb5 0.00000 0.00175 0.00207
Nb6 0.00000 0.00063 0.00172
Nb7 0.00000 0.00005 -0.00106
Nb8 0.00000 -0.00036 -0.00133
Nb9 0.00000 0.00296 -0.00191
Nb10 0.00000 0.00088 0.00104
Nb11 0.00000 -0.00095 0.01776
Nb12 0.00000 -0.00052 -0.00170
Nb13 0.00000 -0.00023 0.02952
Nb14 0.00000 0.00150 -0.01306
Nb15 0.00000 -0.00161 0.00032
Nb16 0.00000 -0.00030 0.00194
Nb17 0.00000 -0.00022 -0.00093
Nb18 0.00000 0.00036 -0.00080
Nb19 0.00000 -0.00249 -0.00248
Nb20 0.00000 -0.00131 0.00070
Pt1 0.00000 0.00540 0.00194
Pt2 0.00000 -0.00037 0.01910
Pt3 0.00000 -0.00024 0.00040
Pt4 0.00000 0.00154 -0.00013
Pt5 0.00000 -0.00047 0.00138
Pt6 0.00000 -0.00104 0.00131
Pt7 0.00000 -0.00068 0.00219
Pt8 0.00000 0.00147 0.02286
Pt9 0.00000 0.00027 0.00020
Pt10 0.00000 -0.00112 -0.00084
Pt11 0.00000 0.00038 0.00106
Pt12 0.00000 0.00127 0.00239

Nb4 moved by 0.00000 0.00000 -0.01500
Sr1 0.00000 -0.00057 -0.02080
Sr2 0.00000 -0.00007 -0.00228
Sr3 0.00000 0.00059 -0.00271
Sr4 0.00000 0.00006 -0.00253
Nb1 0.00000 0.00978 -0.01509
Nb2 0.00000 0.00082 0.00259
Nb3 0.00000 -0.00242 -0.02608
Nb4 0.00000 -0.00211 0.14625
Nb5 0.00000 0.00043 -0.00063
Nb6 0.00000 0.00066 0.00318
Nb7 0.00000 -0.00018 -0.00043
Nb8 0.00000 -0.00052 -0.00078
Nb9 0.00000 0.00154 -0.00168
Nb10 0.00000 0.00115 -0.00058
Nb11 0.00000 0.00041 -0.01361
Nb12 0.00000 0.00054 0.00103
Nb13 0.00000 -0.00195 -0.03237
Nb14 0.00000 0.00143 0.00891
Nb15 0.00000 -0.00060 0.00109
Nb16 0.00000 -0.00100 0.00294
Nb17 0.00000 0.00036 -0.00061
Nb18 0.00000 0.00051 -0.00139
Nb19 0.00000 -0.00195 -0.00092
Nb20 0.00000 -0.00072 -0.00015
Pt1 0.00000 -0.00155 -0.00264
Pt2 0.00000 -0.00053 -0.01953
Pt3 0.00000 -0.00018 0.00028
Pt4 0.00000 -0.00051 -0.00053
Pt5 0.00000 -0.00023 0.00081
Pt6 0.00000 -0.00133 0.00195
Pt7 0.00000 -0.00304 -0.00295
Pt8 0.00000 -0.00050 -0.02333
Pt9 0.00000 0.00016 0.00047
Pt10 0.00000 0.00007 0.00014
Pt11 0.00000 0.00032 0.00116
Pt12 0.00000 0.00111 0.00085

Nb5 moved by 0.01046 0.01075 0.00000
Sr1 -0.00016 -0.00055 0.00194
Sr2 -0.00001 0.00003 -0.00233
Sr3 0.00013 0.00047 0.00192
Sr4 -0.00003 -0.00008 -0.00236
Nb1 -0.00160 0.00094 0.00209
Nb2 0.01176 0.03013 0.00054
Nb3 -0.00160 -0.00057 -0.00109
Nb4 0.00063 -0.00125 -0.00158
Nb5 -0.12345 -0.11358 0.00021
Nb6 0.00006 0.00024 0.00252
Nb7 -0.00028 0.00036 -0.00117
Nb8 0.00015 -0.00311 -0.00087
Nb9 0.00929 0.03475 0.00072
Nb10 -0.00021 0.00170 0.00015
Nb11 0.00190 -0.00093 -0.00063
Nb12 0.03217 0.01076 0.00151
Nb13 -0.00077 -0.00211 -0.00087
Nb14 -0.00097 0.00210 -0.00166
Nb15 0.02890 0.03463 -0.00140
Nb16 0.00025 -0.00039 0.00280
Nb17 0.00022 -0.00082 -0.00165
Nb18 -0.00225 0.00131 0.00102
Nb19 0.03925 0.00567 -0.00230
Nb20 0.00023 -0.00103 0.00035
Pt1 0.00215 0.00162 0.00240
Pt2 0.00055 -0.00037 -0.00062
Pt3 -0.00003 -0.00022 0.00025
Pt4 0.00171 -0.00006 -0.00397
Pt5 0.00004 -0.00025 0.00083
Pt6 -0.00044 -0.00071 0.00159
Pt7 0.00107 -0.00153 -0.00057
Pt8 -0.00044 0.00043 -0.00064
Pt9 0.00003 0.00022 0.00023
Pt10 0.00244 0.00169 -0.00067
Pt11 -0.00010 0.00016 0.00097
Pt12 -0.00057 0.00036 0.00237

Nb5 moved by -0.01046 -0.01075 0.00000
Sr1 0.00016 -0.00047 0.00164
Sr2 0.00001 -0.00008 -0.00248
Sr3 -0.00013 0.00054 0.00167
Sr4 0.00004 0.00012 -0.00246
Nb1 0.00168 -0.00044 0.00244
Nb2 -0.01190 -0.03015 0.00012
Nb3 0.00163 0.00276 -0.00071
Nb4 -0.00063 -0.00175 -0.00252
Nb5 0.12363 0.11676 0.00126
Nb6 -0.00004 0.00107 0.00235
Nb7 0.00028 -0.00053 -0.00031
Nb8 -0.00009 0.00234 -0.00134
Nb9 -0.00952 -0.03026 -0.00522
Nb10 0.00021 0.00035 0.00034
Nb11 -0.00193 0.00051 0.00512
Nb12 -0.03232 -0.01073 -0.00091
Nb13 0.00073 -0.00013 -0.00076
Nb14 0.00098 0.00091 -0.00239
Nb15 -0.02857 -0.03727 0.00284
Nb16 -0.00025 -0.00093 0.00207
Nb17 -0.00020 0.00097 0.00014
Nb18 0.00215 -0.00054 -0.00324
Nb19 -0.03958 -0.01030 -0.00221
Nb20 -0.00024 -0.00100 0.00018
Pt1 -0.00214 0.00223 -0.00358
Pt2 -0.00057 -0.00051 -0.00058
Pt3 0.00003 -0.00020 0.00037
Pt4 -0.00159 0.00109 0.00363
Pt5 -0.00004 -0.00046 0.00138
Pt6 0.00046 -0.00165 0.00162
Pt7 -0.00103 -0.00254 -0.00048
Pt8 0.00045 0.00044 -0.00051
Pt9 -0.00003 0.00020 0.00039
Pt10 -0.00230 -0.00289 0.00005
Pt11 0.00010 0.00055 0.00123
Pt12 0.00054 0.00199 0.00087

Nb5 moved by 0.00000 0.00000 0.01500
Sr1 0.00000 -0.00047 0.00196
Sr2 0.00000 -0.00003 -0.00258
Sr3 0.00000 0.00056 0.00185
Sr4 0.00000 -0.00003 -0.00247
Nb1 0.00000 -0.00362 0.00342
Nb2 0.00000 -0.00815 0.02647
Nb3 0.00000 0.00133 0.00625
Nb4 0.00000 -0.00146 -0.00062
Nb5 0.00000 0.00040 -0.19734
Nb6 0.00000 0.00026 0.00121
Nb7 0.00000 -0.00094 -0.00150
Nb8 0.00000 0.00246 0.00437
Nb9 0.00000 0.01281 0.02416
Nb10 0.00000 0.00118 0.00131
Nb11 0.00000 0.00268 0.00462
Nb12 0.00000 -0.00324 0.02978
Nb13 0.00000 -0.00121 -0.00394
Nb14 0.00000 0.00083 -0.00239
Nb15 0.00000 0.00174 -0.00772
Nb16 0.00000 -0.00048 0.00139
Nb17 0.00000 0.00134 -0.00261
Nb18 0.00000 -0.00252 0.00852
Nb19 0.00000 -0.00096 0.02589
Nb20 0.00000 -0.00132 0.00167
Pt1 0.00000 0.00426 0.03564
Pt2 0.00000 -0.00071 0.00060
Pt3 0.00000 -0.00020 0.00030
Pt4 0.00000 -0.00449 0.02787
Pt5 0.00000 -0.00009 0.00171
Pt6 0.00000 0.00076 0.00319
Pt7 0.00000 0.00179 0.00376
Pt8 0.00000 0.00084 -0.00223
Pt9 0.00000 0.00023 0.00049
Pt10 0.00000 -0.00358 0.00430
Pt11 0.00000 0.00018 0.00128
Pt12 0.00000 -0.00014 0.00141

Nb5 moved by 0.00000 0.00000 -0.01500
Sr1 0.00000 -0.00055 0.00161
Sr2 0.00000 -0.00001 -0.00223
Sr3 0.00000 0.00045 0.00172
Sr4 0.00000 0.00007 -0.00235
Nb1 0.00000 0.00410 0.00108
Nb2 0.00000 0.00810 -0.02602
Nb3 0.00000 0.00097 -0.00766
Nb4 0.00000 -0.00147 -0.00331
Nb5 0.00000 0.00186 0.19903
Nb6 0.00000 0.00102 0.00364
Nb7 0.00000 0.00073 0.00006
Nb8 0.00000 -0.00320 -0.00644
Nb9 0.00000 -0.00817 -0.02888
Nb10 0.00000 0.00084 -0.00073
Nb11 0.00000 -0.00319 -0.00013
Nb12 0.00000 0.00306 -0.02920
Nb13 0.00000 -0.00108 0.00210
Nb14 0.00000 0.00210 -0.00162
Nb15 0.00000 -0.00419 0.00925
Nb16 0.00000 -0.00080 0.00347
Nb17 0.00000 -0.00117 0.00110
Nb18 0.00000 0.00349 -0.01069
Nb19 0.00000 -0.00381 -0.03062
Nb20 0.00000 -0.00069 -0.00112
Pt1 0.00000 -0.00011 -0.03545
Pt2 0.00000 -0.00019 -0.00186
Pt3 0.00000 -0.00022 0.00033
Pt4 0.00000 0.00582 -0.02934
Pt5 0.00000 -0.00062 0.00048
Pt6 0.00000 -0.00316 -0.00022
Pt7 0.00000 -0.00567 -0.00464
Pt8 0.00000 0.00007 0.00085
Pt9 0.00000 0.00020 0.00015
Pt10 0.00000 0.00246 -0.00513
Pt11 0.00000 0.00053 0.00088
Pt12 0.00000 0.00245 0.00190

Nb6 moved by 0.01046 0.01075 0.00000
Sr1 0.00008 -0.00041 0.00172
Sr2 0.00030 -0.00003 -0.00276
Sr3 -0.00003 0.00052 0.00174
Sr4 -0.00052 -0.00013 -0.00283
Nb1 0.00007 0.00026 0.00208
Nb2 -0.00006 0.00011 -0.00049
Nb3 0.00007 0.00116 -0.00049
Nb4 0.00003 -0.00152 -0.00204
Nb5 0.00006 0.00067 0.00044
Nb6 -0.09687 -0.08968 0.00031
Nb7 -0.00790 -0.00685 0.00219
Nb8 -0.00057 0.00069 -0.00282
Nb9 -0.00027 0.00214 -0.00117
Nb10 0.01332 0.02485 0.00160
Nb11 -0.00015 -0.00025 0.00238
Nb12 0.00016 0.00018 0.00000
Nb13 -0.00010 -0.00112 -0.00087
Nb14 0.00008 0.00155 -0.00228
Nb15 0.00024 -0.00081 0.00060
Nb16 0.02156 0.02024 0.00327
Nb17 -0.00570 -0.00298 -0.00098
Nb18 -0.00022 -0.00036 -0.00027
Nb19 0.00017 -0.00223 -0.00167
Nb20 0.02731 0.01341 -0.00135
Pt1 0.00015 0.00191 -0.00041
Pt2 -0.00004 -0.00041 -0.00027
Pt3 -0.00009 -0.00029 0.00047
Pt4 -0.00034 0.00099 0.00039
Pt5 0.00417 0.03552 0.00086
Pt6 0.00111 -0.00190 0.00060
Pt7 -0.00020 -0.00201 -0.00037
Pt8 0.00002 0.00038 -0.00064
Pt9 -0.00013 0.00013 0.00043
Pt10 0.00079 -0.00035 -0.00017
Pt11 0.04338 0.00440 0.00049
Pt12 0.00011 0.00224 0.00232

Nb6 moved by -0.01046 -0.01075 0.00000
Sr1 -0.00008 -0.00060 0.00186
Sr2 -0.00030 -0.00002 -0.00180
Sr3 0.00003 0.00049 0.00183
Sr4 0.00052 0.00017 -0.00202
Nb1 -0.00007 0.00020 0.00234
Nb2 0.00007 -0.00015 0.00004
Nb3 -0.00006 0.00108 -0.00111
Nb4 -0.00004 -0.00147 -0.00202
Nb5 -0.00004 0.00149 0.00098
Nb6 0.09679 0.09097 0.00533
Nb7 0.00799 0.00672 -0.00385
Nb8 0.00051 -0.00158 0.00066
Nb9 0.00028 0.00238 -0.00226
Nb10 -0.01326 -0.02283 -0.00031
Nb11 0.00014 -0.00023 0.00205
Nb12 -0.00017 -0.00014 -0.00049
Nb13 0.00010 -0.00111 -0.00075
Nb14 -0.00008 0.00144 -0.00178
Nb15 -0.00026 -0.00135 0.00083
Nb16 -0.02155 -0.02140 0.00176
Nb17 0.00569 0.00322 -0.00042
Nb18 0.00028 0.00124 -0.00193
Nb19 -0.00018 -0.00228 -0.00171
Nb20 -0.02734 -0.01562 0.00259
Pt1 -0.00015 0.00204 -0.00045
Pt2 0.00004 -0.00045 -0.00092
Pt3 0.00009 -0.00013 0.00015
Pt4 0.00033 0.00006 -0.00113
Pt5 -0.00416 -0.03621 0.00011
Pt6 -0.00114 -0.00051 0.00264
Pt7 0.00020 -0.00194 -0.00049
Pt8 -0.00002 0.00047 -0.00055
Pt9 0.00013 0.00029 0.00020
Pt10 -0.00080 -0.00070 -0.00058
Pt11 -0.04339 -0.00369 0.00035
Pt12 -0.00011 0.00014 0.00089

Nb6 moved by 0.00000 0.00000 0.01500
Sr1 0.00000 -0.00057 0.00179
Sr2 0.00000 0.00010 0.02082
Sr3 0.00000 0.00052 0.00200
Sr4 0.00000 0.00000 0.00243
Nb1 0.00000 0.00020 0.00197
Nb2 0.00000 0.00019 -0.00108
Nb3 0.00000 0.00082 -0.00042
Nb4 0.00000 -0.00147 -0.00277
Nb5 0.00000 0.00118 -0.00049
Nb6 0.00000 -0.00291 -0.14830
Nb7 0.00000 0.00963 0.01659
Nb8 0.00000 -0.00193 -0.00495
Nb9 0.00000 0.00249 0.00241
Nb10 0.00000 -0.00045 0.02408
Nb11 0.00000 -0.00009 0.00181
Nb12 0.00000 0.00007 0.00082
Nb13 0.00000 -0.00103 -0.00018
Nb14 0.00000 0.00155 -0.00254
Nb15 0.00000 -0.00161 -0.00030
Nb16 0.00000 -0.00170 -0.00735
Nb17 0.00000 0.00215 0.01714
Nb18 0.00000 -0.00083 -0.00367
Nb19 0.00000 -0.00216 -0.00198
Nb20 0.00000 -0.00119 0.03527
Pt1 0.00000 0.00194 -0.00005
Pt2 0.00000 -0.00039 -0.00062
Pt3 0.00000 -0.00020 0.00009
Pt4 0.00000 0.00149 -0.00049
Pt5 0.00000 -0.00033 0.01673
Pt6 0.00000 -0.00428 0.00435
Pt7 0.00000 -0.00181 0.00020
Pt8 0.00000 0.00035 -0.00050
Pt9 0.00000 0.00019 0.00026
Pt10 0.00000 -0.00057 0.00090
Pt11 0.00000 0.00033 0.02634
Pt12 0.00000 0.00032 -0.00031

Nb6 moved by 0.00000 0.00000 -0.01500
Sr1 0.00000 -0.00044 0.00179
Sr2 0.00000 -0.00014 -0.02613
Sr3 0.00000 0.00049 0.00159
Sr4 0.00000 0.00005 -0.00712
Nb1 0.00000 0.00025 0.00243
Nb2 0.00000 -0.00021 0.00053
Nb3 0.00000 0.00144 -0.00118
Nb4 0.00000 -0.00154 -0.00131
Nb5 0.00000 0.00094 0.00194
Nb6 0.00000 0.00409 0.15126
Nb7 0.00000 -0.00925 -0.01687
Nb8 0.00000 0.00103 0.00261
Nb9 0.00000 0.00202 -0.00573
Nb10 0.00000 0.00244 -0.02213
Nb11 0.00000 -0.00037 0.00265
Nb12 0.00000 -0.00005 -0.00125
Nb13 0.00000 -0.00120 -0.00144
Nb14 0.00000 0.00143 -0.00154
Nb15 0.00000 -0.00058 0.00178
Nb16 0.00000 0.00040 0.01204
Nb17 0.00000 -0.00223 -0.01855
Nb18 0.00000 0.00157 0.00167
Nb19 0.00000 -0.00232 -0.00140
Nb20 0.00000 -0.00090 -0.03367
Pt1 0.00000 0.00204 -0.00080
Pt2 0.00000 -0.00048 -0.00058
Pt3 0.00000 -0.00021 0.00050
Pt4 0.00000 -0.00046 -0.00031
Pt5 0.00000 -0.00039 -0.01514
Pt6 0.00000 0.00195 -0.00128
Pt7 0.00000 -0.00214 -0.00108
Pt8 0.00000 0.00052 -0.00067
Pt9 0.00000 0.00023 0.00032
Pt10 0.00000 -0.00045 -0.00173
Pt11 0.00000 0.00036 -0.02470
Pt12 0.00000 0.00211 0.00349

Nb7 moved by 0.01046 0.01075 0.00000
Sr1 0.00002 -0.00052 0.00179
Sr2 0.00005 -0.00002 -0.00241
Sr3 0.00005 0.00052 0.00180
Sr4 -0.00005 0.00007 -0.00266
Nb1 -0.00014 0.00046 0.00226
Nb2 -0.00019 0.00025 -0.00017
Nb3 0.00003 0.00107 -0.00110
Nb4 0.00002 -0.00153 -0.00194
Nb5 -0.00027 0.00153 0.00015
Nb6 -0.00792 -0.00617 0.00898
Nb7 -0.08555 -0.09743 0.02637
Nb8 0.00524 0.00103 -0.00244
Nb9 -0.00094 0.00297 -0.00010
Nb10 0.00724 0.03281 -0.00881
Nb11 0.00002 -0.00020 0.00215
Nb12 -0.00003 0.00006 -0.00003
Nb13 0.00015 -0.00111 -0.00093
Nb14 -0.00015 0.00140 -0.00182
Nb15 0.00020 -0.00198 -0.00016
Nb16 -0.00569 -0.00369 0.00069
Nb17 0.02260 0.02533 -0.00187
Nb18 0.00238 0.00529 -0.00547
Nb19 -0.00061 -0.00283 -0.00080
Nb20 0.03711 0.00846 0.00040
Pt1 0.00015 0.00199 -0.00051
Pt2 0.00002 -0.00040 -0.00070
Pt3 0.00001 -0.00026 0.00026
Pt4 0.00000 -0.00123 -0.00039
Pt5 0.00084 -0.00008 0.00244
Pt6 -0.00492 0.03260 -0.01565
Pt7 -0.00008 -0.00218 -0.00035
Pt8 0.00004 0.00050 -0.00068
Pt9 -0.00012 0.00021 0.00038
Pt10 0.00161 -0.00016 0.00050
Pt11 0.00020 0.00067 0.00161
Pt12 0.02865 0.00256 -0.00076

Nb7 moved by -0.01046 -0.01075 0.00000
Sr1 -0.00002 -0.00050 0.00177
Sr2 -0.00005 -0.00002 -0.00244
Sr3 -0.00006 0.00049 0.00176
Sr4 0.00005 -0.00003 -0.00220
Nb1 0.00016 0.00000 0.00216
Nb2 0.00022 -0.00026 -0.00036
Nb3 -0.00004 0.00117 -0.00052
Nb4 -0.00001 -0.00146 -0.00210
Nb5 0.00029 0.00065 0.00134
Nb6 0.00797 0.00738 -0.00454
Nb7 0.08618 0.09801 -0.02878
Nb8 -0.00545 -0.00188 0.00047
Nb9 0.00092 0.00160 -0.00335
Nb10 -0.00744 -0.03043 0.00879
Nb11 -0.00003 -0.00027 0.00226
Nb12 0.00002 -0.00007 -0.00046
Nb13 -0.00016 -0.00112 -0.00070
Nb14 0.00015 0.00158 -0.00224
Nb15 -0.00022 -0.00020 0.00164
Nb16 0.00570 0.00251 0.00383
Nb17 -0.02230 -0.02517 0.00057
Nb18 -0.00231 -0.00441 0.00339
Nb19 0.00054 -0.00167 -0.00267
Nb20 -0.03736 -0.01087 -0.00027
Pt1 -0.00015 0.00195 -0.00033
Pt2 -0.00002 -0.00046 -0.00048
Pt3 -0.00001 -0.00016 0.00038
Pt4 0.00003 0.00224 -0.00038
Pt5 -0.00082 -0.00057 -0.00017
Pt6 0.00504 -0.03581 0.02004
Pt7 0.00008 -0.00176 -0.00051
Pt8 -0.00005 0.00036 -0.00049
Pt9 0.00012 0.00021 0.00025
Pt10 -0.00154 -0.00087 -0.00113
Pt11 -0.00022 0.00002 0.00067
Pt12 -0.02919 -0.00020 0.00483

Nb7 moved by 0.00000 0.00000 0.01500
Sr1 0.00000 -0.00053 0.00178
Sr2 0.00000 -0.00008 -0.00258
Sr3 0.00000 0.00052 0.00177
Sr4 0.00000 -0.00004 -0.00275
Nb1 0.00000 0.00017 0.00262
Nb2 0.00000 -0.00155 0.00409
Nb3 0.00000 0.00065 -0.00099
Nb4 0.00000 -0.00102 -0.00233
Nb5 0.00000 0.00044 -0.00004
Nb6 0.00000 0.00472 0.01837
Nb7 0.00000 0.03907 -0.16245
Nb8 0.00000 0.00921 0.04026
Nb9 0.00000 0.00019 -0.01349
Nb10 0.00000 -0.00489 0.03002
Nb11 0.00000 -0.00011 0.00213
Nb12 0.00000 0.00099 -0.00053
Nb13 0.00000 -0.00123 -0.00103
Nb14 0.00000 0.00138 -0.00221
Nb15 0.00000 0.00017 -0.00118
Nb16 0.00000 -0.00027 0.01998
Nb17 0.00000 0.00152 -0.00851
Nb18 0.00000 -0.01020 0.00491
Nb19 0.00000 -0.00178 -0.00209
Nb20 0.00000 0.00036 0.02854
Pt1 0.00000 0.00205 0.00010
Pt2 0.00000 -0.00056 -0.00028
Pt3 0.00000 -0.00022 0.00039
Pt4 0.00000 0.00110 0.00356
Pt5 0.00000 -0.00035 0.00079
Pt6 0.00000 -0.02985 0.01856
Pt7 0.00000 -0.00187 -0.00053
Pt8 0.00000 0.00063 -0.00039
Pt9 0.00000 0.00023 0.00049
Pt10 0.00000 -0.00147 0.00212
Pt11 0.00000 0.00043 -0.00106
Pt12 0.00000 -0.00782 0.02198

Nb7 moved by 0.00000 0.00000 -0.01500
Sr1 0.00000 -0.00049 0.00180
Sr2 0.00000 0.00004 -0.00225
Sr3 0.00000 0.00049 0.00180
Sr4 0.00000 0.00008 -0.00207
Nb1 0.00000 0.00029 0.00174
Nb2 0.00000 0.00152 -0.00454
Nb3 0.00000 0.00157 -0.00063
Nb4 0.00000 -0.00196 -0.00169
Nb5 0.00000 0.00164 0.00152
Nb6 0.00000 -0.00371 -0.01507
Nb7 0.00000 -0.03784 0.16272
Nb8 0.00000 -0.01012 -0.04111
Nb9 0.00000 0.00433 0.00979
Nb10 0.00000 0.00773 -0.03031
Nb11 0.00000 -0.00037 0.00231
Nb12 0.00000 -0.00097 0.00010
Nb13 0.00000 -0.00099 -0.00060
Nb14 0.00000 0.00161 -0.00189
Nb15 0.00000 -0.00233 0.00253
Nb16 0.00000 -0.00103 -0.01571
Nb17 0.00000 -0.00190 0.00677
Nb18 0.00000 0.01099 -0.00690
Nb19 0.00000 -0.00267 -0.00135
Nb20 0.00000 -0.00281 -0.02936
Pt1 0.00000 0.00192 -0.00093
Pt2 0.00000 -0.00030 -0.00089
Pt3 0.00000 -0.00020 0.00024
Pt4 0.00000 -0.00004 -0.00409
Pt5 0.00000 -0.00039 0.00158
Pt6 0.00000 0.02669 -0.01487
Pt7 0.00000 -0.00207 -0.00031
Pt8 0.00000 0.00023 -0.00078
Pt9 0.00000 0.00019 0.00015
Pt10 0.00000 0.00044 -0.00270
Pt11 0.00000 0.00029 0.00338
Pt12 0.00000 0.01015 -0.01837

Nb8 moved by 0.01046 0.01075 0.00000
Sr1 0.00001 -0.00050 0.00180
Sr2 -0.00005 -0.00012 -0.00235
Sr3 -0.00001 0.00052 0.00180
Sr4 -0.00001 0.00008 -0.00236
Nb1 0.00016 0.00021 0.00190
Nb2 -0.00083 -0.00017 0.00113
Nb3 -0.00020 0.00126 -0.00080
Nb4 0.00006 -0.00146 -0.00197
Nb5 0.00012 -0.00167 0.00267
Nb6 -0.00057 0.00180 0.00143
Nb7 0.00551 0.00145 0.00565
Nb8 -0.08309 -0.12644 -0.00058
Nb9 0.00603 0.00550 -0.00867
Nb10 -0.00052 -0.00077 -0.00115
Nb11 -0.00002 0.00000 0.00163
Nb12 0.00066 0.00057 0.00001
Nb13 0.00021 -0.00132 -0.00052
Nb14 -0.00004 0.00147 -0.00199
Nb15 -0.00212 -0.00022 0.00282
Nb16 -0.00024 -0.00142 0.00329
Nb17 0.00213 0.00484 0.00662
Nb18 0.02104 0.02290 -0.00102
Nb19 0.00161 0.00183 -0.00905
Nb20 -0.00063 -0.00051 -0.00248
Pt1 0.00064 0.00128 -0.00082
Pt2 -0.00003 -0.00045 -0.00050
Pt3 -0.00002 -0.00020 0.00031
Pt4 -0.01010 0.03943 0.00451
Pt5 0.00041 -0.00066 0.00137
Pt6 -0.00943 0.03924 -0.00307
Pt7 -0.00049 -0.00130 0.00034
Pt8 0.00006 0.00051 -0.00073
Pt9 0.00002 0.00022 0.00029
Pt10 0.03493 0.00546 -0.00560
Pt11 -0.00026 0.00081 -0.00043
Pt12 0.03503 0.00784 0.00655

Nb8 moved by -0.01046 -0.01075 0.00000
Sr1 -0.00001 -0.00052 0.00177
Sr2 0.00005 0.00008 -0.00247
Sr3 0.00001 0.00049 0.00177
Sr4 0.00002 -0.00003 -0.00246
Nb1 -0.00016 0.00024 0.00248
Nb2 0.00071 0.00024 -0.00173
Nb3 0.00021 0.00097 -0.00082
Nb4 -0.00007 -0.00153 -0.00209
Nb5 -0.00012 0.00379 -0.00139
Nb6 0.00051 -0.00048 0.00356
Nb7 -0.00518 -0.00146 -0.00821
Nb8 0.08412 0.12479 -0.00148
Nb9 -0.00568 -0.00086 0.00630
Nb10 0.00060 0.00275 0.00179
Nb11 0.00000 -0.00046 0.00282
Nb12 -0.00056 -0.00056 -0.00039
Nb13 -0.00021 -0.00091 -0.00109
Nb14 0.00003 0.00153 -0.00210
Nb15 0.00228 -0.00207 -0.00149
Nb16 0.00026 0.00018 0.00157
Nb17 -0.00257 -0.00485 -0.00857
Nb18 -0.02129 -0.02190 -0.00110
Nb19 -0.00203 -0.00646 0.00598
Nb20 0.00073 -0.00160 0.00310
Pt1 -0.00066 0.00268 -0.00006
Pt2 0.00003 -0.00042 -0.00068
Pt3 0.00002 -0.00022 0.00031
Pt4 0.01030 -0.03839 -0.00415
Pt5 -0.00042 -0.00006 0.00085
Pt6 0.00970 -0.04166 0.00516
Pt7 0.00050 -0.00264 -0.00121
Pt8 -0.00006 0.00035 -0.00044
Pt9 -0.00002 0.00020 0.00033
Pt10 -0.03560 -0.00608 0.00595
Pt11 0.00027 -0.00007 0.00266
Pt12 -0.03574 -0.00507 -0.00447

Nb8 moved by 0.00000 0.00000 0.01500
Sr1 0.00000 -0.00047 0.00187
Sr2 0.00000 -0.00010 -0.00231
Sr3 0.00000 0.00044 0.00181
Sr4 0.00000 0.00004 -0.00236
Nb1 0.00000 -0.00034 0.00474
Nb2 0.00000 0.00244 -0.00683
Nb3 0.00000 0.00160 -0.00117
Nb4 0.00000 -0.00174 -0.00230
Nb5 0.00000 0.00138 0.00624
Nb6 0.00000 -0.00179 -0.00137
Nb7 0.00000 -0.00220 0.03940
Nb8 0.00000 0.00061 -0.13965
Nb9 0.00000 0.00498 0.04034
Nb10 0.00000 -0.00030 0.00411
Nb11 0.00000 -0.00072 0.00367
Nb12 0.00000 0.00007 -0.00249
Nb13 0.00000 -0.00191 -0.00132
Nb14 0.00000 0.00226 -0.00173
Nb15 0.00000 -0.00408 0.01040
Nb16 0.00000 -0.00180 -0.00024
Nb17 0.00000 0.00617 0.00499
Nb18 0.00000 0.00044 -0.01811
Nb19 0.00000 -0.00692 0.00246
Nb20 0.00000 0.00230 0.00956
Pt1 0.00000 0.00160 -0.00184
Pt2 0.00000 -0.00025 -0.00068
Pt3 0.00000 -0.00016 0.00033
Pt4 0.00000 -0.00931 0.01823
Pt5 0.00000 0.00061 -0.00033
Pt6 0.00000 0.00827 0.02031
Pt7 0.00000 -0.00065 -0.00141
Pt8 0.00000 0.00026 -0.00098
Pt9 0.00000 0.00017 0.00023
Pt10 0.00000 -0.01349 0.00644
Pt11 0.00000 -0.00014 0.00078
Pt12 0.00000 0.01273 0.00924

Nb8 moved by 0.00000 0.00000 -0.01500
Sr1 0.00000 -0.00055 0.00170
Sr2 0.00000 0.00006 -0.00252
Sr3 0.00000 0.00057 0.00176
Sr4 0.00000 0.00000 -0.00246
Nb1 0.00000 0.00078 -0.00022
Nb2 0.00000 -0.00249 0.00627
Nb3 0.00000 0.00065 -0.00044
Nb4 0.00000 -0.00124 -0.00176
Nb5 0.00000 0.00072 -0.00456
Nb6 0.00000 0.00306 0.00618
Nb7 0.00000 0.00185 -0.04197
Nb8 0.00000 -0.00064 0.13765
Nb9 0.00000 -0.00065 -0.04272
Nb10 0.00000 0.00232 -0.00372
Nb11 0.00000 0.00025 0.00080
Nb12 0.00000 -0.00003 0.00195
Nb13 0.00000 -0.00032 -0.00034
Nb14 0.00000 0.00072 -0.00232
Nb15 0.00000 0.00187 -0.00881
Nb16 0.00000 0.00053 0.00510
Nb17 0.00000 -0.00618 -0.00681
Nb18 0.00000 0.00055 0.01590
Nb19 0.00000 0.00233 -0.00567
Nb20 0.00000 -0.00433 -0.00903
Pt1 0.00000 0.00240 0.00091
Pt2 0.00000 -0.00064 -0.00050
Pt3 0.00000 -0.00026 0.00030
Pt4 0.00000 0.00988 -0.01853
Pt5 0.00000 -0.00133 0.00257
Pt6 0.00000 -0.01109 -0.01758
Pt7 0.00000 -0.00331 0.00052
Pt8 0.00000 0.00063 -0.00021
Pt9 0.00000 0.00025 0.00041
Pt10 0.00000 0.01277 -0.00712
Pt11 0.00000 0.00084 0.00143
Pt12 0.00000 -0.01000 -0.00614

Nb9 moved by 0.01046 0.01075 0.00000
Sr1 -0.00004 -0.00053 0.00182
Sr2 0.00000 -0.00006 -0.00252
Sr3 -0.00003 0.00050 0.00183
Sr4 -0.00005 -0.00002 -0.00247
Nb1 0.00085 0.00121 0.00042
Nb2 -0.00967 -0.00725 -0.00554
Nb3 0.00014 0.00159 -0.00114
Nb4 0.00033 -0.00161 -0.00153
Nb5 0.00930 0.03371 0.00848
Nb6 -0.00028 0.00053 0.00262
Nb7 -0.00093 0.00065 -0.00224
Nb8 0.00576 0.00270 0.00087
Nb9 -0.08952 -0.09679 -0.02976
Nb10 -0.00027 0.00132 0.00074
Nb11 -0.00119 -0.00178 0.00214
Nb12 -0.00381 -0.00217 0.00222
Nb13 -0.00047 -0.00041 -0.00029
Nb14 0.00031 0.00136 -0.00186
Nb15 0.03936 0.00667 -0.00010
Nb16 0.00018 -0.00063 0.00238
Nb17 -0.00060 -0.00051 -0.00108
Nb18 0.00184 0.00463 0.00220
Nb19 0.02065 0.02385 0.00039
Nb20 0.00045 -0.00137 0.00050
Pt1 0.00141 0.00215 -0.00081
Pt2 0.00012 -0.00060 -0.00088
Pt3 0.00001 -0.00022 0.00033
Pt4 -0.00531 0.03512 0.01689
Pt5 0.00013 -0.00046 0.00122
Pt6 -0.00020 -0.00305 0.00129
Pt7 -0.00012 -0.00221 0.00012
Pt8 -0.00001 0.00058 -0.00062
Pt9 -0.00002 0.00021 0.00032
Pt10 0.03030 0.00130 0.00233
Pt11 -0.00015 0.00046 0.00138
Pt12 0.00150 0.00115 0.00035

Nb9 moved by -0.01046 -0.01075 0.00000
Sr1 0.00005 -0.00049 0.00175
Sr2 0.00000 0.00002 -0.00230
Sr3 0.00002 0.00051 0.00174
Sr4 0.00005 0.00006 -0.00235
Nb1 -0.00081 -0.00075 0.00403
Nb2 0.00968 0.00709 0.00541
Nb3 -0.00013 0.00062 -0.00050
Nb4 -0.00035 -0.00135 -0.00255
Nb5 -0.00953 -0.03129 -0.00657
Nb6 0.00028 0.00077 0.00228
Nb7 0.00093 -0.00073 0.00073
Nb8 -0.00596 -0.00366 -0.00317
Nb9 0.09010 0.10207 0.02740
Nb10 0.00029 0.00070 -0.00026
Nb11 0.00112 0.00134 0.00228
Nb12 0.00392 0.00243 -0.00258
Nb13 0.00047 -0.00181 -0.00136
Nb14 -0.00028 0.00161 -0.00224
Nb15 -0.03946 -0.00933 0.00193
Nb16 -0.00017 -0.00067 0.00249
Nb17 0.00055 0.00064 -0.00044
Nb18 -0.00180 -0.00366 -0.00443
Nb19 -0.02047 -0.02823 -0.00382
Nb20 -0.00047 -0.00067 0.00001
Pt1 -0.00140 0.00184 -0.00007
Pt2 -0.00013 -0.00027 -0.00033
Pt3 -0.00001 -0.00020 0.00030
Pt4 0.00547 -0.03490 -0.01881
Pt5 -0.00014 -0.00025 0.00098
Pt6 0.00024 0.00066 0.00198
Pt7 0.00014 -0.00181 -0.00097
Pt8 0.00002 0.00029 -0.00057
Pt9 0.00002 0.00021 0.00031
Pt10 -0.03091 -0.00230 -0.00392
Pt11 0.00016 0.00025 0.00084
Pt12 -0.00148 0.00123 0.00277

Nb9 moved by 0.00000 0.00000 0.01500
Sr1 0.00000 -0.00052 0.00163
Sr2 0.00000 -0.00003 -0.00224
Sr3 0.00000 0.00052 0.00182
Sr4 0.00000 0.00002 -0.00243
Nb1 0.00000 0.00124 -0.00127
Nb2 0.00000 0.00222 0.01909
Nb3 0.00000 0.00122 -0.00188
Nb4 0.00000 -0.00217 -0.00209
Nb5 0.00000 0.00558 0.02776
Nb6 0.00000 0.00144 0.00648
Nb7 0.00000 0.00218 -0.01223
Nb8 0.00000 -0.01093 0.03982
Nb9 0.00000 -0.03703 -0.16356
Nb10 0.00000 0.00170 -0.00026
Nb11 0.00000 0.00010 0.00195
Nb12 0.00000 0.00127 0.01567
Nb13 0.00000 -0.00080 -0.00058
Nb14 0.00000 0.00161 -0.00281
Nb15 0.00000 -0.00115 0.02974
Nb16 0.00000 -0.00067 0.00212
Nb17 0.00000 -0.00120 -0.00115
Nb18 0.00000 0.01092 0.00294
Nb19 0.00000 -0.00544 -0.00608
Nb20 0.00000 -0.00226 -0.00117
Pt1 0.00000 -0.00170 0.00240
Pt2 0.00000 -0.00026 -0.00087
Pt3 0.00000 -0.00017 0.00031
Pt4 0.00000 0.02819 0.01466
Pt5 0.00000 -0.00105 0.00133
Pt6 0.00000 -0.00101 0.00559
Pt7 0.00000 -0.00340 0.00145
Pt8 0.00000 0.00027 0.00009
Pt9 0.00000 0.00017 0.00028
Pt10 0.00000 0.00811 0.01863
Pt11 0.00000 0.00066 0.00134
Pt12 0.00000 0.00235 0.00352

Nb9 moved by 0.00000 0.00000 -0.01500
Sr1 0.00000 -0.00050 0.00195
Sr2 0.00000 -0.00002 -0.00257
Sr3 0.00000 0.00049 0.00175
Sr4 0.00000 0.00002 -0.00239
Nb1 0.00000 -0.00088 0.00536
Nb2 0.00000 -0.00234 -0.01845
Nb3 0.00000 0.00101 0.00026
Nb4 0.00000 -0.00077 -0.00186
Nb5 0.00000 -0.00271 -0.02529
Nb6 0.00000 -0.00009 -0.00166
Nb7 0.00000 -0.00235 0.01105
Nb8 0.00000 0.00995 -0.04324
Nb9 0.00000 0.04270 0.15847
Nb10 0.00000 0.00022 0.00074
Nb11 0.00000 -0.00052 0.00253
Nb12 0.00000 -0.00145 -0.01589
Nb13 0.00000 -0.00148 -0.00106
Nb14 0.00000 0.00136 -0.00126
Nb15 0.00000 -0.00128 -0.02680
Nb16 0.00000 -0.00062 0.00270
Nb17 0.00000 0.00141 -0.00040
Nb18 0.00000 -0.01005 -0.00519
Nb19 0.00000 0.00043 0.00301
Nb20 0.00000 0.00024 0.00178
Pt1 0.00000 0.00569 -0.00330
Pt2 0.00000 -0.00061 -0.00034
Pt3 0.00000 -0.00025 0.00032
Pt4 0.00000 -0.02789 -0.01593
Pt5 0.00000 0.00033 0.00086
Pt6 0.00000 -0.00135 -0.00262
Pt7 0.00000 -0.00044 -0.00215
Pt8 0.00000 0.00061 -0.00136
Pt9 0.00000 0.00025 0.00035
Pt10 0.00000 -0.00918 -0.01973
Pt11 0.00000 0.00006 0.00085
Pt12 0.00000 0.00002 -0.00050

Nb10 moved by 0.01046 0.01075 0.00000
Sr1 -0.00001 -0.00053 0.00179
Sr2 0.00001 -0.00054 -0.00241
Sr3 -0.00003 0.00048 0.00177
Sr4 -0.00052 0.00001 -0.00233
Nb1 0.00013 0.00009 0.00238
Nb2 -0.00004 -0.00043 -0.00010
Nb3 0.00003 0.00114 -0.00112
Nb4 -0.00010 -0.00153 -0.00213
Nb5 -0.00019 0.00177 0.00086
Nb6 0.01330 0.02448 0.00081
Nb7 0.00729 0.03147 -0.00470
Nb8 -0.00052 -0.00212 -0.00197
Nb9 -0.00027 0.00254 -0.00122
Nb10 -0.11754 -0.10906 0.00241
Nb11 0.00016 -0.00018 0.00190
Nb12 0.00028 -0.00008 -0.00059
Nb13 -0.00015 -0.00136 -0.00049
Nb14 0.00003 0.00164 -0.00182
Nb15 0.00022 -0.00110 0.00093
Nb16 0.02728 0.01378 0.00192
Nb17 0.03706 0.00964 -0.00128
Nb18 -0.00070 0.00090 -0.00343
Nb19 0.00046 -0.00260 -0.00086
Nb20 0.03154 0.03381 0.00318
Pt1 0.00010 0.00230 -0.00032
Pt2 -0.00007 -0.00060 -0.00090
Pt3 0.00009 -0.00018 0.00038
Pt4 -0.00096 0.00037 -0.00066
Pt5 -0.00037 -0.00265 0.00001
Pt6 0.00132 -0.00215 0.00588
Pt7 -0.00013 -0.00203 -0.00049
Pt8 0.00005 0.00060 -0.00038
Pt9 0.00000 0.00025 0.00030
Pt10 -0.00054 -0.00144 -0.00108
Pt11 0.00034 0.00032 0.00193
Pt12 0.00247 0.00298 0.00183

Nb10 moved by -0.01046 -0.01075 0.00000
Sr1 0.00001 -0.00048 0.00178
Sr2 -0.00001 0.00050 -0.00242
Sr3 0.00002 0.00053 0.00180
Sr4 0.00053 0.00003 -0.00250
Nb1 -0.00013 0.00039 0.00203
Nb2 0.00005 0.00039 -0.00038
Nb3 -0.00003 0.00109 -0.00049
Nb4 0.00011 -0.00146 -0.00194
Nb5 0.00022 0.00042 0.00062
Nb6 -0.01329 -0.02320 0.00289
Nb7 -0.00737 -0.03177 0.00434
Nb8 0.00060 0.00139 -0.00009
Nb9 0.00028 0.00192 -0.00229
Nb10 0.11787 0.11205 -0.00215
Nb11 -0.00016 -0.00031 0.00251
Nb12 -0.00028 0.00011 0.00012
Nb13 0.00015 -0.00087 -0.00114
Nb14 -0.00003 0.00134 -0.00224
Nb15 -0.00025 -0.00107 0.00048
Nb16 -0.02738 -0.01524 0.00171
Nb17 -0.03743 -0.00967 0.00100
Nb18 0.00065 -0.00019 0.00132
Nb19 -0.00046 -0.00190 -0.00265
Nb20 -0.03156 -0.03616 -0.00269
Pt1 -0.00010 0.00164 -0.00053
Pt2 0.00007 -0.00025 -0.00028
Pt3 -0.00009 -0.00024 0.00023
Pt4 0.00094 0.00069 0.00000
Pt5 0.00036 0.00194 0.00282
Pt6 -0.00126 -0.00019 -0.00307
Pt7 0.00012 -0.00189 -0.00036
Pt8 -0.00006 0.00026 -0.00079
Pt9 0.00000 0.00017 0.00032
Pt10 0.00055 0.00040 0.00035
Pt11 -0.00034 0.00035 0.00035
Pt12 -0.00232 -0.00069 0.00133

Nb10 moved by 0.00000 0.00000 0.01500
Sr1 0.00000 -0.00048 0.00188
Sr2 0.00000 -0.00024 -0.00307
Sr3 0.00000 0.00047 0.00193
Sr4 0.00000 -0.00009 -0.00290
Nb1 0.00000 0.00045 0.00184
Nb2 0.00000 0.00020 -0.00137
Nb3 0.00000 0.00155 -0.00003
Nb4 0.00000 -0.00178 -0.00125
Nb5 0.00000 0.00095 0.00166
Nb6 0.00000 0.00192 0.02463
Nb7 0.00000 -0.01228 0.03005
Nb8 0.00000 -0.00243 0.00285
Nb9 0.00000 0.00288 -0.00222
Nb10 0.00000 0.00429 -0.20039
Nb11 0.00000 -0.00027 0.00275
Nb12 0.00000 -0.00024 -0.00034
Nb13 0.00000 -0.00102 -0.00244
Nb14 0.00000 0.00146 -0.00162
Nb15 0.00000 -0.00120 0.00210
Nb16 0.00000 0.00214 0.03606
Nb17 0.00000 -0.00052 0.02875
Nb18 0.00000 0.00437 0.00826
Nb19 0.00000 -0.00256 -0.00319
Nb20 0.00000 -0.00529 -0.01358
Pt1 0.00000 0.00199 -0.00039
Pt2 0.00000 -0.00039 -0.00034
Pt3 0.00000 -0.00020 -0.00090
Pt4 0.00000 -0.00143 0.00054
Pt5 0.00000 -0.00004 0.05108
Pt6 0.00000 0.00428 0.02803
Pt7 0.00000 -0.00212 -0.00052
Pt8 0.00000 0.00046 -0.00161
Pt9 0.00000 0.00020 -0.00002
Pt10 0.00000 -0.00006 -0.00115
Pt11 0.00000 0.00058 0.00530
Pt12 0.00000 0.00446 0.00961

Nb10 moved by 0.00000 0.00000 -0.01500
Sr1 0.00000 -0.00054 0.00168
Sr2 0.00000 0.00020 -0.00180
Sr3 0.00000 0.00054 0.00163
Sr4 0.00000 0.00013 -0.00198
Nb1 0.00000 0.00002 0.00257
Nb2 0.00000 -0.00024 0.00094
Nb3 0.00000 0.00064 -0.00154
Nb4 0.00000 -0.00118 -0.00286
Nb5 0.00000 0.00122 -0.00037
Nb6 0.00000 -0.00075 -0.02157
Nb7 0.00000 0.01227 -0.03026
Nb8 0.00000 0.00168 -0.00500
Nb9 0.00000 0.00148 -0.00122
Nb10 0.00000 -0.00207 0.20257
Nb11 0.00000 -0.00020 0.00165
Nb12 0.00000 0.00032 -0.00006
Nb13 0.00000 -0.00119 0.00081
Nb14 0.00000 0.00151 -0.00247
Nb15 0.00000 -0.00096 -0.00070
Nb16 0.00000 -0.00335 -0.03287
Nb17 0.00000 0.00041 -0.02911
Nb18 0.00000 -0.00342 -0.01034
Nb19 0.00000 -0.00188 -0.00024
Nb20 0.00000 0.00291 0.01388
Pt1 0.00000 0.00200 -0.00044
Pt2 0.00000 -0.00050 -0.00076
Pt3 0.00000 -0.00022 0.00154
Pt4 0.00000 0.00243 -0.00107
Pt5 0.00000 -0.00060 -0.05006
Pt6 0.00000 -0.00638 -0.02424
Pt7 0.00000 -0.00187 -0.00030
Pt8 0.00000 0.00043 0.00044
Pt9 0.00000 0.00022 0.00062
Pt10 0.00000 -0.00098 0.00019
Pt11 0.00000 0.00009 -0.00293
Pt12 0.00000 -0.00219 -0.00629

Pt1 moved by 0.01046 0.01075 0.00000
Sr1 0.00008 -0.00038 0.00175
Sr2 0.00002 -0.00002 -0.00239
Sr3 0.00004 0.00052 0.00157
Sr4 -0.00001 0.00003 -0.00245
Nb1 -0.00901 0.03194 0.01828
Nb2 -0.00961 0.03457 -0.01527
Nb3 0.00288 0.00142 -0.00392
Nb4 0.00088 -0.00189 0.00047
Nb5 0.00213 0.00077 0.00245
Nb6 0.00015 0.00059 0.00239
Nb7 0.00015 -0.00006 -0.00072
Nb8 0.00063 -0.00113 -0.00137
Nb9 0.00137 0.00238 -0.00441
Nb10 0.00010 0.00135 0.00025
Nb11 0.03209 -0.00424 -0.00525
Nb12 0.03309 -0.00399 0.00785
Nb13 0.00085 -0.00136 0.00137
Nb14 -0.00061 0.00243 -0.00286
Nb15 0.00111 -0.00040 -0.00209
Nb16 -0.00020 -0.00069 0.00231
Nb17 -0.00008 -0.00012 -0.00083
Nb18 -0.00046 0.00109 -0.00205
Nb19 -0.00014 -0.00248 -0.00072
Nb20 -0.00013 -0.00109 0.00035
Pt1 -0.04560 -0.07168 -0.00006
Pt2 -0.00020 -0.00049 -0.00113
Pt3 0.00001 -0.00021 0.00042
Pt4 -0.00023 0.00017 0.00026
Pt5 0.00015 -0.00038 0.00116
Pt6 0.00028 -0.00177 0.00165
Pt7 -0.00886 0.01370 -0.00011
Pt8 0.00001 0.00029 -0.00007
Pt9 0.00000 0.00022 0.00041
Pt10 -0.00062 -0.00115 -0.00053
Pt11 -0.00019 0.00037 0.00121
Pt12 -0.00007 0.00170 0.00210

Pt1 moved by -0.01046 -0.01075 0.00000
Sr1 -0.00008 -0.00063 0.00182
Sr2 -0.00002 -0.00003 -0.00241
Sr3 -0.00005 0.00049 0.00201
Sr4 0.00002 0.00002 -0.00236
Nb1 0.00904 -0.03127 -0.01290
Nb2 0.00968 -0.03425 0.01379
Nb3 -0.00291 0.00074 0.00198
Nb4 -0.00095 -0.00109 -0.00452
Nb5 -0.00216 0.00138 -0.00069
Nb6 -0.00015 0.00072 0.00246
Nb7 -0.00015 -0.00010 -0.00081
Nb8 -0.00067 0.00027 -0.00080
Nb9 -0.00145 0.00208 0.00089
Nb10 -0.00011 0.00069 0.00026
Nb11 -0.03227 0.00423 0.01106
Nb12 -0.03331 0.00440 -0.00973
Nb13 -0.00073 -0.00057 -0.00265
Nb14 0.00062 0.00050 -0.00117
Nb15 -0.00100 -0.00140 0.00324
Nb16 0.00021 -0.00062 0.00254
Nb17 0.00008 0.00030 -0.00068
Nb18 0.00053 -0.00025 -0.00014
Nb19 0.00011 -0.00207 -0.00284
Nb20 0.00013 -0.00095 0.00017
Pt1 0.04425 0.07197 -0.00071
Pt2 0.00022 -0.00032 -0.00011
Pt3 -0.00001 -0.00021 0.00020
Pt4 0.00024 0.00090 -0.00094
Pt5 -0.00015 -0.00032 0.00105
Pt6 -0.00029 -0.00061 0.00157
Pt7 0.01046 -0.01578 -0.00078
Pt8 -0.00002 0.00052 -0.00100
Pt9 0.00000 0.00021 0.00021
Pt10 0.00065 0.00007 -0.00013
Pt11 0.00019 0.00034 0.00100
Pt12 0.00005 0.00065 0.00113

Pt1 moved by 0.00000 0.00000 0.01500
Sr1 0.00000 -0.00066 0.00167
Sr2 0.00000 0.00000 -0.00249
Sr3 0.00000 0.00057 0.00164
Sr4 0.00000 0.00002 -0.00253
Nb1 0.00000 0.01528 0.01427
Nb2 0.00000 -0.01520 0.01147
Nb3 0.00000 -0.00360 0.03363
Nb4 0.00000 -0.00053 0.00022
Nb5 0.00000 0.00524 0.03535
Nb6 0.00000 0.00068 0.00281
Nb7 0.00000 -0.00019 -0.00027
Nb8 0.00000 -0.00097 -0.00247
Nb9 0.00000 0.00178 0.00114
Nb10 0.00000 0.00116 0.00030
Nb11 0.00000 -0.00096 0.01632
Nb12 0.00000 0.00249 0.01148
Nb13 0.00000 0.00006 0.00317
Nb14 0.00000 0.00175 0.00051
Nb15 0.00000 -0.00103 0.00488
Nb16 0.00000 -0.00072 0.00306
Nb17 0.00000 -0.00004 -0.00089
Nb18 0.00000 -0.00063 -0.00208
Nb19 0.00000 -0.00304 0.00019
Nb20 0.00000 -0.00094 0.00016
Pt1 0.00000 0.00201 -0.13563
Pt2 0.00000 -0.00036 0.00069
Pt3 0.00000 -0.00020 0.00030
Pt4 0.00000 0.00020 0.00137
Pt5 0.00000 -0.00031 0.00051
Pt6 0.00000 -0.00117 0.00216
Pt7 0.00000 -0.00239 -0.00284
Pt8 0.00000 0.00042 -0.00003
Pt9 0.00000 0.00019 0.00040
Pt10 0.00000 -0.00036 -0.00067
Pt11 0.00000 0.00033 0.00094
Pt12 0.00000 0.00113 0.00128

Pt1 moved by 0.00000 0.00000 -0.01500
Sr1 0.00000 -0.00036 0.00190
Sr2 0.00000 -0.00004 -0.00233
Sr3 0.00000 0.00044 0.00194
Sr4 0.00000 0.00003 -0.00228
Nb1 0.00000 -0.01439 -0.00919
Nb2 0.00000 0.01569 -0.01246
Nb3 0.00000 0.00580 -0.03353
Nb4 0.00000 -0.00241 -0.00435
Nb5 0.00000 -0.00310 -0.03573
Nb6 0.00000 0.00062 0.00205
Nb7 0.00000 0.00006 -0.00130
Nb8 0.00000 0.00010 0.00028
Nb9 0.00000 0.00281 -0.00456
Nb10 0.00000 0.00087 0.00025
Nb11 0.00000 0.00032 -0.01117
Nb12 0.00000 -0.00261 -0.01265
Nb13 0.00000 -0.00226 -0.00465
Nb14 0.00000 0.00123 -0.00463
Nb15 0.00000 -0.00117 -0.00351
Nb16 0.00000 -0.00056 0.00179
Nb17 0.00000 0.00018 -0.00067
Nb18 0.00000 0.00154 -0.00015
Nb19 0.00000 -0.00152 -0.00340
Nb20 0.00000 -0.00112 0.00037
Pt1 0.00000 0.00110 0.13450
Pt2 0.00000 -0.00053 -0.00181
Pt3 0.00000 -0.00022 0.00032
Pt4 0.00000 0.00088 -0.00207
Pt5 0.00000 -0.00041 0.00173
Pt6 0.00000 -0.00119 0.00106
Pt7 0.00000 -0.00145 0.00200
Pt8 0.00000 0.00047 -0.00115
Pt9 0.00000 0.00023 0.00022
Pt10 0.00000 -0.00066 -0.00008
Pt11 0.00000 0.00039 0.00129
Pt12 0.00000 0.00125 0.00201

Pt2 moved by 0.01046 0.01075 0.00000
Sr1 -0.00021 0.00779 0.00168
Sr2 0.00008 -0.00011 -0.00247
Sr3 0.00910 -0.00001 0.00190
Sr4 -0.00007 0.00013 -0.00248
Nb1 0.00037 0.00001 0.00210
Nb2 -0.00051 0.00017 -0.00024
Nb3 -0.00018 -0.00034 -0.00107
Nb4 0.00464 0.03448 -0.00232
Nb5 0.00056 0.00117 0.00053
Nb6 -0.00004 0.00067 0.00246
Nb7 0.00002 -0.00004 -0.00087
Nb8 -0.00002 -0.00045 -0.00094
Nb9 0.00013 0.00209 -0.00159
Nb10 -0.00007 0.00084 0.00031
Nb11 0.00035 0.00033 0.00215
Nb12 0.00028 -0.00026 -0.00016
Nb13 0.00086 -0.00144 -0.00079
Nb14 0.04333 0.00641 -0.00322
Nb15 -0.00045 -0.00110 0.00043
Nb16 0.00002 -0.00069 0.00249
Nb17 0.00004 0.00014 -0.00093
Nb18 0.00006 0.00052 -0.00095
Nb19 -0.00002 -0.00212 -0.00159
Nb20 0.00005 -0.00085 0.00025
Pt1 -0.00020 0.00188 -0.00038
Pt2 -0.04831 -0.03497 0.00096
Pt3 0.00021 -0.00013 0.00041
Pt4 -0.00054 0.00041 -0.00037
Pt5 0.00004 -0.00040 0.00115
Pt6 0.00005 -0.00106 0.00153
Pt7 0.00001 -0.00209 -0.00042
Pt8 -0.00978 -0.01205 -0.00005
Pt9 -0.00010 0.00012 0.00038
Pt10 0.00040 -0.00041 -0.00052
Pt11 -0.00004 0.00040 0.00108
Pt12 -0.00006 0.00096 0.00156

Pt2 moved by -0.01046 -0.01075 0.00000
Sr1 0.00021 -0.00881 0.00205
Sr2 -0.00009 0.00006 -0.00234
Sr3 -0.00910 0.00102 0.00185
Sr4 0.00007 -0.00008 -0.00233
Nb1 -0.00035 0.00047 0.00219
Nb2 0.00050 -0.00022 -0.00020
Nb3 0.00018 0.00260 -0.00033
Nb4 -0.00466 -0.03754 -0.00244
Nb5 -0.00055 0.00102 0.00091
Nb6 0.00004 0.00064 0.00240
Nb7 -0.00002 -0.00010 -0.00069
Nb8 0.00003 -0.00042 -0.00123
Nb9 -0.00012 0.00242 -0.00185
Nb10 0.00007 0.00119 0.00023
Nb11 -0.00037 -0.00083 0.00216
Nb12 -0.00028 0.00031 -0.00028
Nb13 -0.00087 -0.00078 -0.00097
Nb14 -0.04330 -0.00340 -0.00181
Nb15 0.00045 -0.00109 0.00099
Nb16 -0.00002 -0.00060 0.00236
Nb17 -0.00005 0.00001 -0.00064
Nb18 -0.00006 0.00036 -0.00122
Nb19 0.00001 -0.00240 -0.00183
Nb20 -0.00005 -0.00119 0.00028
Pt1 0.00022 0.00204 -0.00050
Pt2 0.04827 0.03418 -0.00054
Pt3 -0.00021 -0.00030 0.00022
Pt4 0.00053 0.00063 -0.00036
Pt5 -0.00004 -0.00031 0.00108
Pt6 -0.00005 -0.00131 0.00172
Pt7 -0.00002 -0.00186 -0.00046
Pt8 0.00979 0.01288 -0.00132
Pt9 0.00010 0.00030 0.00027
Pt10 -0.00039 -0.00063 -0.00024
Pt11 0.00004 0.00031 0.00113
Pt12 0.00006 0.00141 0.00172

Pt2 moved by 0.00000 0.00000 0.01500
Sr1 0.00000 -0.00080 0.00524
Sr2 0.00000 -0.00005 -0.00396
Sr3 0.00000 0.00054 0.00651
Sr4 0.00000 0.00001 -0.00411
Nb1 0.00000 -0.00005 0.00084
Nb2 0.00000 0.00045 -0.00136
Nb3 0.00000 0.00146 0.05051
Nb4 0.00000 -0.00144 0.01682
Nb5 0.00000 0.00106 0.00189
Nb6 0.00000 0.00109 0.00241
Nb7 0.00000 -0.00021 -0.00046
Nb8 0.00000 -0.00030 -0.00118
Nb9 0.00000 0.00187 -0.00202
Nb10 0.00000 0.00059 0.00046
Nb11 0.00000 -0.00073 0.00000
Nb12 0.00000 -0.00023 -0.00056
Nb13 0.00000 0.00010 0.00290
Nb14 0.00000 0.00185 0.02057
Nb15 0.00000 -0.00102 -0.00078
Nb16 0.00000 -0.00059 0.00252
Nb17 0.00000 0.00020 -0.00058
Nb18 0.00000 0.00064 -0.00147
Nb19 0.00000 -0.00221 -0.00101
Nb20 0.00000 -0.00131 -0.00076
Pt1 0.00000 0.00127 0.00090
Pt2 0.00000 0.00060 -0.10323
Pt3 0.00000 -0.00017 0.00734
Pt4 0.00000 0.00042 0.00007
Pt5 0.00000 -0.00039 0.00447
Pt6 0.00000 -0.00102 0.00089
Pt7 0.00000 -0.00264 0.00009
Pt8 0.00000 -0.00044 -0.00822
Pt9 0.00000 0.00017 0.00196
Pt10 0.00000 -0.00034 -0.00027
Pt11 0.00000 0.00034 0.00156
Pt12 0.00000 0.00129 0.00205

Pt2 moved by 0.00000 0.00000 -0.01500
Sr1 0.00000 -0.00022 -0.00150
Sr2 0.00000 0.00001 -0.00082
Sr3 0.00000 0.00047 -0.00269
Sr4 0.00000 0.00003 -0.00067
Nb1 0.00000 0.00053 0.00362
Nb2 0.00000 -0.00047 0.00097
Nb3 0.00000 0.00074 -0.05403
Nb4 0.00000 -0.00152 -0.02182
Nb5 0.00000 0.00112 -0.00056
Nb6 0.00000 0.00019 0.00245
Nb7 0.00000 0.00009 -0.00107
Nb8 0.00000 -0.00056 -0.00099
Nb9 0.00000 0.00262 -0.00149
Nb10 0.00000 0.00146 0.00004
Nb11 0.00000 0.00027 0.00451
Nb12 0.00000 0.00029 0.00009
Nb13 0.00000 -0.00236 -0.00465
Nb14 0.00000 0.00117 -0.02563
Nb15 0.00000 -0.00121 0.00230
Nb16 0.00000 -0.00071 0.00236
Nb17 0.00000 -0.00006 -0.00097
Nb18 0.00000 0.00023 -0.00070
Nb19 0.00000 -0.00227 -0.00247
Nb20 0.00000 -0.00073 0.00129
Pt1 0.00000 0.00269 -0.00159
Pt2 0.00000 -0.00149 0.10539
Pt3 0.00000 -0.00025 -0.00680
Pt4 0.00000 0.00064 -0.00080
Pt5 0.00000 -0.00030 -0.00226
Pt6 0.00000 -0.00136 0.00241
Pt7 0.00000 -0.00134 -0.00102
Pt8 0.00000 0.00134 0.00700
Pt9 0.00000 0.00026 -0.00130
Pt10 0.00000 -0.00070 -0.00040
Pt11 0.00000 0.00036 0.00065
Pt12 0.00000 0.00109 0.00117

Pt3 moved by 0.01046 0.01075 0.00000
Sr1 -0.00115 0.01903 0.00150
Sr2 -0.00114 0.01944 -0.00219
Sr3 0.02197 -0.00100 0.00150
Sr4 0.02183 -0.00154 -0.00213
Nb1 0.00000 0.00018 0.00218
Nb2 0.00000 0.00000 -0.00025
Nb3 0.00005 0.00115 -0.00081
Nb4 -0.00008 -0.00160 -0.00205
Nb5 -0.00003 0.00108 0.00072
Nb6 -0.00009 0.00057 0.00243
Nb7 0.00001 -0.00012 -0.00078
Nb8 -0.00002 -0.00043 -0.00106
Nb9 0.00001 0.00224 -0.00168
Nb10 0.00009 0.00105 0.00028
Nb11 -0.00007 -0.00024 0.00220
Nb12 0.00001 0.00001 -0.00024
Nb13 0.00002 -0.00107 -0.00080
Nb14 -0.00014 0.00147 -0.00206
Nb15 0.00003 -0.00108 0.00070
Nb16 -0.00013 -0.00073 0.00244
Nb17 -0.00012 0.00008 -0.00079
Nb18 0.00002 0.00045 -0.00106
Nb19 -0.00002 -0.00226 -0.00168
Nb20 0.00000 -0.00097 0.00028
Pt1 0.00001 0.00197 -0.00043
Pt2 0.00021 -0.00035 -0.00053
Pt3 -0.03829 -0.03251 0.00039
Pt4 0.00001 0.00049 -0.00040
Pt5 0.00021 -0.00025 0.00107
Pt6 0.00002 -0.00119 0.00163
Pt7 0.00000 -0.00197 -0.00041
Pt8 -0.00011 0.00034 -0.00057
Pt9 -0.00300 -0.00319 0.00030
Pt10 0.00000 -0.00050 -0.00040
Pt11 -0.00011 0.00027 0.00110
Pt12 -0.00001 0.00118 0.00162

Pt3 moved by -0.01046 -0.01075 0.00000
Sr1 0.00115 -0.02005 0.00156
Sr2 0.00114 -0.01948 -0.00211
Sr3 -0.02197 0.00202 0.00153
Sr4 -0.02182 0.00158 -0.00215
Nb1 0.00000 0.00029 0.00223
Nb2 -0.00001 -0.00004 -0.00022
Nb3 -0.00005 0.00108 -0.00082
Nb4 0.00008 -0.00139 -0.00200
Nb5 0.00003 0.00110 0.00070
Nb6 0.00009 0.00073 0.00242
Nb7 -0.00001 -0.00002 -0.00077
Nb8 0.00002 -0.00045 -0.00112
Nb9 -0.00001 0.00226 -0.00174
Nb10 -0.00009 0.00098 0.00027
Nb11 0.00007 -0.00023 0.00221
Nb12 -0.00001 0.00003 -0.00023
Nb13 -0.00002 -0.00116 -0.00082
Nb14 0.00014 0.00152 -0.00199
Nb15 -0.00003 -0.00110 0.00073
Nb16 0.00013 -0.00057 0.00241
Nb17 0.00011 0.00007 -0.00077
Nb18 -0.00002 0.00043 -0.00112
Nb19 0.00002 -0.00225 -0.00174
Nb20 0.00000 -0.00106 0.00026
Pt1 -0.00001 0.00197 -0.00044
Pt2 -0.00021 -0.00051 -0.00060
Pt3 0.03829 0.03208 0.00024
Pt4 -0.00001 0.00056 -0.00032
Pt5 -0.00021 -0.00045 0.00109
Pt6 -0.00002 -0.00118 0.00162
Pt7 0.00000 -0.00198 -0.00044
Pt8 0.00010 0.00052 -0.00063
Pt9 0.00300 0.00361 0.00032
Pt10 0.00000 -0.00055 -0.00032
Pt11 0.00011 0.00043 0.00113
Pt12 0.00001 0.00119 0.00163

Pt3 moved by 0.00000 0.00000 0.01500
Sr1 0.00000 -0.00050 0.01701
Sr2 0.00000 -0.00012 0.01305
Sr3 0.00000 0.00044 0.02054
Sr4 0.00000 0.00006 0.01655
Nb1 0.00000 0.00028 0.00230
Nb2 0.00000 0.00000 -0.00040
Nb3 0.00000 0.00107 -0.00189
Nb4 0.00000 -0.00185 -0.00196
Nb5 0.00000 0.00100 0.00069
Nb6 0.00000 0.00087 0.00221
Nb7 0.00000 -0.00015 -0.00070
Nb8 0.00000 -0.00045 -0.00107
Nb9 0.00000 0.00228 -0.00172
Nb10 0.00000 0.00111 -0.00096
Nb11 0.00000 -0.00028 0.00232
Nb12 0.00000 -0.00003 -0.00029
Nb13 0.00000 -0.00106 -0.00124
Nb14 0.00000 0.00180 -0.00216
Nb15 0.00000 -0.00098 0.00088
Nb16 0.00000 -0.00082 0.00239
Nb17 0.00000 -0.00001 -0.00061
Nb18 0.00000 0.00047 -0.00118
Nb19 0.00000 -0.00226 -0.00175
Nb20 0.00000 -0.00100 -0.00006
Pt1 0.00000 0.00212 -0.00044
Pt2 0.00000 -0.00029 0.00645
Pt3 0.00000 -0.00011 -0.07849
Pt4 0.00000 0.00054 -0.00039
Pt5 0.00000 -0.00046 0.00818
Pt6 0.00000 -0.00113 0.00162
Pt7 0.00000 -0.00211 -0.00034
Pt8 0.00000 0.00035 0.00100
Pt9 0.00000 0.00022 -0.00377
Pt10 0.00000 -0.00058 -0.00034
Pt11 0.00000 0.00038 0.00295
Pt12 0.00000 0.00121 0.00164

Pt3 moved by 0.00000 0.00000 -0.01500
Sr1 0.00000 -0.00051 -0.01380
Sr2 0.00000 0.00007 -0.01751
Sr3 0.00000 0.00058 -0.01740
Sr4 0.00000 -0.00001 -0.02094
Nb1 0.00000 0.00018 0.00212
Nb2 0.00000 -0.00004 -0.00007
Nb3 0.00000 0.00117 0.00029
Nb4 0.00000 -0.00112 -0.00208
Nb5 0.00000 0.00118 0.00073
Nb6 0.00000 0.00043 0.00262
Nb7 0.00000 0.00001 -0.00085
Nb8 0.00000 -0.00044 -0.00111
Nb9 0.00000 0.00223 -0.00170
Nb10 0.00000 0.00092 0.00147
Nb11 0.00000 -0.00018 0.00210
Nb12 0.00000 0.00007 -0.00018
Nb13 0.00000 -0.00117 -0.00037
Nb14 0.00000 0.00117 -0.00188
Nb15 0.00000 -0.00120 0.00054
Nb16 0.00000 -0.00049 0.00245
Nb17 0.00000 0.00016 -0.00094
Nb18 0.00000 0.00042 -0.00100
Nb19 0.00000 -0.00224 -0.00167
Nb20 0.00000 -0.00103 0.00058
Pt1 0.00000 0.00182 -0.00042
Pt2 0.00000 -0.00056 -0.00769
Pt3 0.00000 -0.00032 0.07912
Pt4 0.00000 0.00051 -0.00033
Pt5 0.00000 -0.00024 -0.00591
Pt6 0.00000 -0.00124 0.00163
Pt7 0.00000 -0.00183 -0.00052
Pt8 0.00000 0.00051 -0.00226
Pt9 0.00000 0.00020 0.00440
Pt10 0.00000 -0.00047 -0.00038
Pt11 0.00000 0.00032 -0.00064
Pt12 0.00000 0.00116 0.00161

Pt4 moved by 0.01046 0.01075 0.00000
Sr1 0.00008 -0.00051 0.00183
Sr2 0.00003 0.00001 -0.00242
Sr3 -0.00008 0.00051 0.00179
Sr4 0.00001 0.00003 -0.00243
Nb1 0.00007 0.00066 0.00195
Nb2 0.00134 -0.00080 0.00262
Nb3 0.00025 0.00099 -0.00090
Nb4 -0.00033 -0.00123 -0.00129
Nb5 0.00161 0.00049 -0.00320
Nb6 -0.00035 0.00110 0.00315
Nb7 0.00000 -0.00182 -0.00043
Nb8 -0.00995 0.03843 -0.00830
Nb9 -0.00527 0.03764 0.01886
Nb10 -0.00096 0.00089 -0.00114
Nb11 -0.00029 -0.00044 0.00278
Nb12 -0.00040 0.00075 -0.00129
Nb13 0.00008 -0.00098 -0.00183
Nb14 0.00028 0.00114 -0.00159
Nb15 0.00246 0.00123 0.00289
Nb16 0.00080 -0.00049 0.00247
Nb17 0.00157 0.00043 -0.00012
Nb18 0.03475 0.00640 0.00753
Nb19 0.03035 -0.00042 -0.00722
Nb20 -0.00054 -0.00192 -0.00005
Pt1 -0.00021 0.00161 -0.00070
Pt2 -0.00053 -0.00054 -0.00067
Pt3 0.00000 -0.00024 0.00032
Pt4 -0.07291 -0.11604 -0.01663
Pt5 -0.00008 -0.00033 0.00092
Pt6 0.00248 0.00156 0.00036
Pt7 -0.00062 -0.00259 -0.00052
Pt8 0.00040 0.00053 -0.00073
Pt9 0.00000 0.00024 0.00035
Pt10 0.01451 0.02497 0.00358
Pt11 0.00021 0.00044 0.00140
Pt12 0.00123 0.00829 -0.00134

Pt4 moved by -0.01046 -0.01075 0.00000
Sr1 -0.00008 -0.00050 0.00174
Sr2 -0.00003 -0.00006 -0.00240
Sr3 0.00008 0.00050 0.00178
Sr4 -0.00001 0.00001 -0.00239
Nb1 -0.00007 -0.00020 0.00245
Nb2 -0.00141 0.00074 -0.00294
Nb3 -0.00024 0.00123 -0.00072
Nb4 0.00032 -0.00176 -0.00276
Nb5 -0.00168 0.00165 0.00420
Nb6 0.00032 0.00017 0.00175
Nb7 0.00003 0.00165 -0.00124
Nb8 0.01044 -0.03941 0.00546
Nb9 0.00549 -0.03240 -0.02135
Nb10 0.00094 0.00121 0.00163
Nb11 0.00027 -0.00002 0.00164
Nb12 0.00035 -0.00073 0.00102
Nb13 -0.00010 -0.00124 0.00017
Nb14 -0.00028 0.00186 -0.00245
Nb15 -0.00228 -0.00336 -0.00144
Nb16 -0.00079 -0.00084 0.00239
Nb17 -0.00159 -0.00028 -0.00149
Nb18 -0.03579 -0.00514 -0.01130
Nb19 -0.03088 -0.00403 0.00518
Nb20 0.00056 -0.00007 0.00061
Pt1 0.00026 0.00234 -0.00022
Pt2 0.00054 -0.00031 -0.00051
Pt3 0.00000 -0.00018 0.00030
Pt4 0.07222 0.11489 0.01635
Pt5 0.00007 -0.00039 0.00130
Pt6 -0.00237 -0.00400 0.00279
Pt7 0.00064 -0.00138 -0.00031
Pt8 -0.00040 0.00031 -0.00047
Pt9 0.00000 0.00018 0.00027
Pt10 -0.01324 -0.02483 -0.00425
Pt11 -0.00021 0.00028 0.00085
Pt12 -0.00109 -0.00590 0.00437

Pt4 moved by 0.00000 0.00000 0.01500
Sr1 0.00000 -0.00049 0.00179
Sr2 0.00000 -0.00004 -0.00245
Sr3 0.00000 0.00054 0.00172
Sr4 0.00000 0.00012 -0.00241
Nb1 0.00000 0.00038 0.00100
Nb2 0.00000 0.00083 0.00339
Nb3 0.00000 0.00140 0.00066
Nb4 0.00000 -0.00124 -0.00178
Nb5 0.00000 -0.00427 0.03013
Nb6 0.00000 0.00169 0.00231
Nb7 0.00000 -0.00007 0.00304
Nb8 0.00000 0.00558 0.01704
Nb9 0.00000 0.02734 0.01385
Nb10 0.00000 0.00053 0.00101
Nb11 0.00000 -0.00028 0.00074
Nb12 0.00000 -0.00039 -0.00002
Nb13 0.00000 -0.00062 -0.00162
Nb14 0.00000 0.00076 -0.00250
Nb15 0.00000 -0.00061 0.00545
Nb16 0.00000 -0.00094 0.00370
Nb17 0.00000 -0.00108 0.00164
Nb18 0.00000 0.00868 0.00533
Nb19 0.00000 -0.00663 0.01772
Nb20 0.00000 0.00000 -0.00038
Pt1 0.00000 0.00285 0.00129
Pt2 0.00000 -0.00043 -0.00018
Pt3 0.00000 -0.00027 0.00028
Pt4 0.00000 -0.02271 -0.15036
Pt5 0.00000 -0.00088 0.00203
Pt6 0.00000 -0.00124 0.04806
Pt7 0.00000 -0.00170 -0.00073
Pt8 0.00000 0.00062 -0.00055
Pt9 0.00000 0.00027 0.00032
Pt10 0.00000 -0.00590 -0.00306
Pt11 0.00000 0.00063 0.00045
Pt12 0.00000 -0.00243 0.00309

Pt4 moved by 0.00000 0.00000 -0.01500
Sr1 0.00000 -0.00052 0.00178
Sr2 0.00000 0.00000 -0.00237
Sr3 0.00000 0.00047 0.00185
Sr4 0.00000 -0.00008 -0.00241
Nb1 0.00000 0.00008 0.00348
Nb2 0.00000 -0.00086 -0.00389
Nb3 0.00000 0.00086 -0.00221
Nb4 0.00000 -0.00175 -0.00218
Nb5 0.00000 0.00632 -0.02710
Nb6 0.00000 -0.00043 0.00249
Nb7 0.00000 -0.00006 -0.00461
Nb8 0.00000 -0.00648 -0.01973
Nb9 0.00000 -0.02246 -0.01673
Nb10 0.00000 0.00146 -0.00060
Nb11 0.00000 -0.00018 0.00366
Nb12 0.00000 0.00039 -0.00048
Nb13 0.00000 -0.00161 -0.00016
Nb14 0.00000 0.00220 -0.00152
Nb15 0.00000 -0.00160 -0.00397
Nb16 0.00000 -0.00036 0.00106
Nb17 0.00000 0.00120 -0.00319
Nb18 0.00000 -0.00741 -0.00822
Nb19 0.00000 0.00209 -0.02063
Nb20 0.00000 -0.00199 0.00096
Pt1 0.00000 0.00119 -0.00215
Pt2 0.00000 -0.00041 -0.00105
Pt3 0.00000 -0.00016 0.00034
Pt4 0.00000 0.02327 0.15247
Pt5 0.00000 0.00017 0.00017
Pt6 0.00000 -0.00147 -0.04876
Pt7 0.00000 -0.00225 -0.00012
Pt8 0.00000 0.00023 -0.00068
Pt9 0.00000 0.00015 0.00029
Pt10 0.00000 0.00501 0.00228
Pt11 0.00000 0.00006 0.00182
Pt12 0.00000 0.00494 0.00011

Pt5 moved by 0.01046 0.01075 0.00000
Sr1 0.00010 -0.00057 0.00186
Sr2 -0.00020 0.00873 -0.00251
Sr3 -0.00007 0.00060 0.00187
Sr4 0.00955 -0.00070 -0.00253
Nb1 0.00014 0.00025 0.00217
Nb2 0.00006 0.00003 -0.00015
Nb3 -0.00008 0.00099 -0.00079
Nb4 0.00001 -0.00148 -0.00212
Nb5 0.00003 0.00120 0.00091
Nb6 0.00415 0.03650 0.00283
Nb7 0.00085 0.00018 -0.00073
Nb8 0.00040 -0.00075 -0.00039
Nb9 0.00014 0.00215 -0.00219
Nb10 -0.00037 -0.00125 0.00035
Nb11 -0.00009 -0.00020 0.00215
Nb12 -0.00007 -0.00002 -0.00019
Nb13 0.00007 -0.00096 -0.00075
Nb14 -0.00003 0.00144 -0.00205
Nb15 -0.00010 -0.00129 0.00084
Nb16 0.04341 0.00341 0.00290
Nb17 0.00019 0.00037 -0.00077
Nb18 -0.00026 0.00087 -0.00074
Nb19 -0.00015 -0.00215 -0.00192
Nb20 0.00034 -0.00103 0.00015
Pt1 0.00015 0.00194 -0.00040
Pt2 0.00004 -0.00047 -0.00063
Pt3 0.00021 -0.00011 0.00023
Pt4 -0.00007 0.00056 -0.00075
Pt5 -0.04868 -0.03407 0.00009
Pt6 0.00009 -0.00112 0.00154
Pt7 -0.00019 -0.00196 -0.00042
Pt8 -0.00004 0.00048 -0.00058
Pt9 -0.00010 0.00013 0.00028
Pt10 0.00021 -0.00044 -0.00059
Pt11 -0.00903 -0.01194 0.00109
Pt12 -0.00062 0.00066 0.00195

Pt5 moved by -0.01046 -0.01075 0.00000
Sr1 -0.00010 -0.00045 0.00171
Sr2 0.00020 -0.00878 -0.00249
Sr3 0.00007 0.00040 0.00169
Sr4 -0.00955 0.00075 -0.00249
Nb1 -0.00014 0.00020 0.00225
Nb2 -0.00005 -0.00007 -0.00032
Nb3 0.00009 0.00124 -0.00082
Nb4 -0.00001 -0.00150 -0.00194
Nb5 -0.00004 0.00100 0.00053
Nb6 -0.00418 -0.03524 0.00278
Nb7 -0.00081 -0.00031 -0.00076
Nb8 -0.00043 -0.00015 -0.00177
Nb9 -0.00014 0.00236 -0.00121
Nb10 0.00036 0.00334 -0.00004
Nb11 0.00009 -0.00026 0.00226
Nb12 0.00007 0.00005 -0.00027
Nb13 -0.00007 -0.00128 -0.00086
Nb14 0.00003 0.00155 -0.00201
Nb15 0.00010 -0.00090 0.00059
Nb16 -0.04338 -0.00468 0.00287
Nb17 -0.00023 -0.00027 -0.00067
Nb18 0.00028 0.00000 -0.00144
Nb19 0.00015 -0.00236 -0.00148
Nb20 -0.00033 -0.00100 0.00050
Pt1 -0.00015 0.00200 -0.00047
Pt2 -0.00004 -0.00039 -0.00056
Pt3 -0.00021 -0.00031 0.00039
Pt4 0.00007 0.00049 -0.00001
Pt5 0.04865 0.03334 0.00062
Pt6 -0.00005 -0.00124 0.00173
Pt7 0.00019 -0.00198 -0.00046
Pt8 0.00004 0.00039 -0.00059
Pt9 0.00011 0.00029 0.00032
Pt10 -0.00021 -0.00060 -0.00018
Pt11 0.00905 0.01266 0.00133
Pt12 0.00058 0.00172 0.00130

Pt5 moved by 0.00000 0.00000 0.01500
Sr1 0.00000 -0.00048 0.00010
Sr2 0.00000 -0.00014 0.00047
Sr3 0.00000 0.00052 -0.00003
Sr4 0.00000 0.00000 0.00203
Nb1 0.00000 0.00045 0.00222
Nb2 0.00000 -0.00013 -0.00023
Nb3 0.00000 0.00150 -0.00043
Nb4 0.00000 -0.00190 -0.00176
Nb5 0.00000 0.00070 0.00133
Nb6 0.00000 0.00119 0.01879
Nb7 0.00000 0.00179 -0.00116
Nb8 0.00000 -0.00009 -0.00253
Nb9 0.00000 0.00240 -0.00144
Nb10 0.00000 -0.00095 0.05177
Nb11 0.00000 -0.00033 0.00256
Nb12 0.00000 0.00016 -0.00034
Nb13 0.00000 -0.00106 -0.00182
Nb14 0.00000 0.00151 -0.00208
Nb15 0.00000 -0.00091 0.00093
Nb16 0.00000 -0.00075 0.02843
Nb17 0.00000 -0.00059 -0.00306
Nb18 0.00000 0.00260 -0.00139
Nb19 0.00000 -0.00264 -0.00144
Nb20 0.00000 -0.00214 0.00449
Pt1 0.00000 0.00206 -0.00104
Pt2 0.00000 -0.00039 0.00277
Pt3 0.00000 -0.00022 0.00740
Pt4 0.00000 0.00027 0.00057
Pt5 0.00000 -0.00073 -0.10293
Pt6 0.00000 -0.00081 0.00192
Pt7 0.00000 -0.00213 -0.00060
Pt8 0.00000 0.00046 -0.00014
Pt9 0.00000 0.00023 0.00208
Pt10 0.00000 -0.00090 -0.00109
Pt11 0.00000 0.00053 -0.00715
Pt12 0.00000 0.00089 0.00280

Pt5 moved by 0.00000 0.00000 -0.01500
Sr1 0.00000 -0.00053 0.00345
Sr2 0.00000 0.00010 -0.00546
Sr3 0.00000 0.00049 0.00357
Sr4 0.00000 0.00004 -0.00711
Nb1 0.00000 0.00003 0.00221
Nb2 0.00000 0.00010 -0.00030
Nb3 0.00000 0.00074 -0.00117
Nb4 0.00000 -0.00109 -0.00233
Nb5 0.00000 0.00146 0.00010
Nb6 0.00000 0.00014 -0.01308
Nb7 0.00000 -0.00184 -0.00037
Nb8 0.00000 -0.00081 0.00037
Nb9 0.00000 0.00207 -0.00191
Nb10 0.00000 0.00297 -0.04937
Nb11 0.00000 -0.00014 0.00188
Nb12 0.00000 -0.00014 -0.00015
Nb13 0.00000 -0.00119 0.00019
Nb14 0.00000 0.00147 -0.00198
Nb15 0.00000 -0.00127 0.00053
Nb16 0.00000 -0.00054 -0.02261
Nb17 0.00000 0.00072 0.00137
Nb18 0.00000 -0.00172 -0.00073
Nb19 0.00000 -0.00187 -0.00193
Nb20 0.00000 0.00006 -0.00376
Pt1 0.00000 0.00190 0.00017
Pt2 0.00000 -0.00048 -0.00396
Pt3 0.00000 -0.00019 -0.00669
Pt4 0.00000 0.00080 -0.00129
Pt5 0.00000 -0.00001 0.10183
Pt6 0.00000 -0.00157 0.00108
Pt7 0.00000 -0.00183 -0.00025
Pt8 0.00000 0.00040 -0.00104
Pt9 0.00000 0.00019 -0.00150
Pt10 0.00000 -0.00014 0.00028
Pt11 0.00000 0.00019 0.00945
Pt12 0.00000 0.00147 0.00052

Pt6 moved by 0.01046 0.01075 0.00000
Sr1 0.00001 -0.00050 0.00179
Sr2 0.00015 0.00017 -0.00264
Sr3 -0.00001 0.00050 0.00180
Sr4 0.00008 0.00011 -0.00253
Nb1 0.00019 -0.00011 0.00184
Nb2 -0.00007 0.00055 -0.00140
Nb3 0.00012 0.00139 -0.00050
Nb4 0.00003 -0.00161 -0.00192
Nb5 -0.00047 0.00159 0.00214
Nb6 0.00107 -0.00004 0.00012
Nb7 -0.00486 0.03451 -0.02148
Nb8 -0.00930 0.04000 0.00623
Nb9 -0.00021 0.00038 -0.00153
Nb10 0.00126 0.00001 0.00432
Nb11 -0.00046 -0.00007 0.00236
Nb12 0.00038 -0.00023 -0.00098
Nb13 -0.00008 -0.00103 -0.00096
Nb14 0.00002 0.00156 -0.00209
Nb15 -0.00054 -0.00190 0.00164
Nb16 0.00010 0.00040 0.00297
Nb17 0.02867 0.00147 0.00501
Nb18 0.03484 0.00708 -0.00840
Nb19 0.00149 -0.00229 -0.00249
Nb20 0.00249 0.00084 -0.00216
Pt1 0.00028 0.00138 -0.00042
Pt2 0.00005 -0.00031 -0.00046
Pt3 0.00002 -0.00022 0.00035
Pt4 0.00247 0.00329 -0.00023
Pt5 0.00007 -0.00029 0.00143
Pt6 -0.07376 -0.11938 0.01798
Pt7 -0.00006 -0.00144 -0.00039
Pt8 -0.00006 0.00021 -0.00067
Pt9 -0.00001 0.00021 0.00029
Pt10 0.00123 0.00659 0.00234
Pt11 -0.00059 -0.00018 0.00128
Pt12 0.01549 0.02738 -0.00264

Pt6 moved by -0.01046 -0.01075 0.00000
Sr1 -0.00001 -0.00052 0.00178
Sr2 -0.00014 -0.00022 -0.00219
Sr3 0.00001 0.00051 0.00177
Sr4 -0.00009 -0.00007 -0.00231
Nb1 -0.00018 0.00057 0.00257
Nb2 0.00007 -0.00055 0.00088
Nb3 -0.00011 0.00085 -0.00111
Nb4 -0.00003 -0.00138 -0.00213
Nb5 0.00043 0.00066 -0.00068
Nb6 -0.00118 0.00135 0.00458
Nb7 0.00508 -0.03391 0.01905
Nb8 0.00982 -0.04093 -0.00765
Nb9 0.00022 0.00409 -0.00178
Nb10 -0.00131 0.00197 -0.00332
Nb11 0.00045 -0.00038 0.00207
Nb12 -0.00037 0.00021 0.00045
Nb13 0.00008 -0.00121 -0.00067
Nb14 -0.00002 0.00143 -0.00197
Nb15 0.00056 -0.00027 -0.00021
Nb16 -0.00013 -0.00169 0.00169
Nb17 -0.02918 -0.00130 -0.00788
Nb18 -0.03595 -0.00584 0.00789
Nb19 -0.00149 -0.00222 -0.00082
Nb20 -0.00230 -0.00284 0.00261
Pt1 -0.00029 0.00254 -0.00043
Pt2 -0.00005 -0.00055 -0.00071
Pt3 -0.00001 -0.00020 0.00028
Pt4 -0.00238 -0.00227 -0.00040
Pt5 -0.00007 -0.00041 0.00088
Pt6 0.07302 0.11479 -0.01533
Pt7 0.00006 -0.00249 -0.00048
Pt8 0.00006 0.00065 -0.00052
Pt9 0.00001 0.00021 0.00033
Pt10 -0.00109 -0.00761 -0.00294
Pt11 0.00061 0.00087 0.00086
Pt12 -0.01411 -0.02384 0.00585

Pt6 moved by 0.00000 0.00000 0.01500
Sr1 0.00000 -0.00055 0.00167
Sr2 0.00000 0.00025 -0.00226
Sr3 0.00000 0.00050 0.00166
Sr4 0.00000 0.00010 -0.00270
Nb1 0.00000 -0.00002 0.00181
Nb2 0.00000 -0.00013 -0.00031
Nb3 0.00000 0.00070 -0.00142
Nb4 0.00000 -0.00115 -0.00233
Nb5 0.00000 0.00104 0.00246
Nb6 0.00000 -0.00077 0.00518
Nb7 0.00000 -0.02475 0.01570
Nb8 0.00000 -0.00613 0.01812
Nb9 0.00000 0.00177 0.00239
Nb10 0.00000 0.00718 0.02567
Nb11 0.00000 0.00042 0.00112
Nb12 0.00000 0.00023 0.00068
Nb13 0.00000 -0.00112 0.00084
Nb14 0.00000 0.00134 -0.00125
Nb15 0.00000 -0.00212 0.00049
Nb16 0.00000 -0.00164 0.00057
Nb17 0.00000 0.00392 0.01907
Nb18 0.00000 -0.00705 0.00694
Nb19 0.00000 -0.00057 0.00032
Nb20 0.00000 -0.00135 0.00821
Pt1 0.00000 0.00204 0.00014
Pt2 0.00000 -0.00057 -0.00137
Pt3 0.00000 -0.00021 0.00031
Pt4 0.00000 -0.00137 0.05002
Pt5 0.00000 -0.00049 0.00155
Pt6 0.00000 0.02177 -0.15362
Pt7 0.00000 -0.00266 -0.00082
Pt8 0.00000 0.00055 -0.00015
Pt9 0.00000 0.00022 0.00033
Pt10 0.00000 0.00352 0.00112
Pt11 0.00000 -0.00008 0.00223
Pt12 0.00000 0.00718 -0.00235

Pt6 moved by 0.00000 0.00000 -0.01500
Sr1 0.00000 -0.00046 0.00190
Sr2 0.00000 -0.00030 -0.00257
Sr3 0.00000 0.00051 0.00191
Sr4 0.00000 -0.00006 -0.00214
Nb1 0.00000 0.00049 0.00260
Nb2 0.00000 0.00007 -0.00006
Nb3 0.00000 0.00151 -0.00028
Nb4 0.00000 -0.00181 -0.00170
Nb5 0.00000 0.00109 -0.00096
Nb6 0.00000 0.00209 -0.00045
Nb7 0.00000 0.02502 -0.01771
Nb8 0.00000 0.00533 -0.01977
Nb9 0.00000 0.00274 -0.00582
Nb10 0.00000 -0.00531 -0.02662
Nb11 0.00000 -0.00089 0.00330
Nb12 0.00000 -0.00019 -0.00106
Nb13 0.00000 -0.00113 -0.00243
Nb14 0.00000 0.00164 -0.00279
Nb15 0.00000 -0.00003 0.00097
Nb16 0.00000 0.00035 0.00438
Nb17 0.00000 -0.00387 -0.02128
Nb18 0.00000 0.00831 -0.00843
Nb19 0.00000 -0.00395 -0.00371
Nb20 0.00000 -0.00065 -0.00769
Pt1 0.00000 0.00193 -0.00096
Pt2 0.00000 -0.00030 0.00015
Pt3 0.00000 -0.00022 0.00032
Pt4 0.00000 0.00202 -0.04680
Pt5 0.00000 -0.00022 0.00071
Pt6 0.00000 -0.02468 0.15410
Pt7 0.00000 -0.00130 -0.00009
Pt8 0.00000 0.00032 -0.00104
Pt9 0.00000 0.00020 0.00030
Pt10 0.00000 -0.00443 -0.00187
Pt11 0.00000 0.00082 -0.00005
Pt12 0.00000 -0.00466 0.00563
```

### The modes' shifts

Each relaxed mode's eigenvector was applied to the two cells' dynamical matrices, which gives its frequency in each to first order and keeps the modes paired. The bulk modulus from the two cells is 3.6274/0.02400 = 151.1 GPa. For the highest mode the slope is (248.86 − 240.66)/3.6274 = 2.26 cm⁻¹ per GPa, and its Grüneisen parameter, the modulus times the slope over the frequency, is 151.1 × 2.26/244.8 = 1.40. An error bar is half the difference between the slopes from squeezing and from stretching, so it holds both the noise and the curvature.

| cm⁻¹ | Symmetry | Squeezed | Stretched | Slope (cm⁻¹ per GPa) | Grüneisen parameter | Kinetic energy and motion |
| --- | --- | --- | --- | --- | --- | --- |
| 11.70 | A2 | 6.17 | 14.83 | -2.39 ± 0.60 | -30.82 | Pt 86% |
| 21.23 | B2 | 21.76 | 20.70 | 0.29 ± 0.01 | 2.09 | Pt 55%, Nb 38% |
| 22.74 | B1 | 23.36 | 22.12 | 0.34 ± 0.01 | 2.26 | Pt 57%, Nb 32% |
| 23.48 | B2 | 24.12 | 22.86 | 0.35 ± 0.01 | 2.23 | Pt 54%, Nb 32% |
| 24.82 | B1 | 25.53 | 24.13 | 0.39 ± 0.01 | 2.36 | Pt 51%, Nb 40% |
| 36.78 | A1 | 38.00 | 35.63 | 0.65 ± 0.01 | 2.68 | Pt 93% |
| 39.98 | A1 | 41.88 | 38.16 | 1.02 ± 0.01 | 3.87 | Pt 94% |
| 41.14 | B2 | 42.17 | 40.12 | 0.56 ± 0.02 | 2.08 | Pt 68%, Nb 26% |
| 43.02 | B2 | 44.40 | 41.67 | 0.75 ± 0.02 | 2.64 | Pt 61%, Nb 33% |
| 43.89 | B1 | 44.91 | 42.87 | 0.56 ± 0.02 | 1.93 | Pt 65%, Nb 32% |
| 45.33 | B1 | 47.02 | 43.70 | 0.92 ± 0.01 | 3.05 | Pt 59%, Nb 30% |
| 48.21 | A1 | 49.09 | 47.33 | 0.49 ± 0.02 | 1.52 | Pt 56%, Nb 40% |
| 49.97 | A2 | 50.70 | 49.24 | 0.40 ± 0.02 | 1.22 | Pt 90% |
| 52.22 | A1 | 53.34 | 51.11 | 0.62 ± 0.02 | 1.78 | Pt 63%, Nb 19%, Sr 18% |
| 52.58 | A1 | 55.13 | 50.07 | 1.40 ± 0.03 | 4.01 | Pt 93% |
| 57.38 | A2 | 58.94 | 55.89 | 0.84 ± 0.01 | 2.21 | Pt 93% |
| 58.57 | A2 | 59.70 | 57.46 | 0.62 ± 0.02 | 1.59 | Pt 75%, Nb 25% |
| 62.28 | A2 | 64.70 | 59.93 | 1.32 ± 0.02 | 3.19 | Pt 94% |
| 63.93 | B2 | 65.33 | 62.53 | 0.77 ± 0.03 | 1.82 | Nb 56%, Pt 43% |
| 66.10 | B1 | 67.49 | 64.71 | 0.77 ± 0.03 | 1.75 | Pt 57%, Nb 42% |
| 74.53 | B2 | 76.64 | 72.52 | 1.13 ± 0.01 | 2.30 | Nb 50%, Pt 39% |
| 80.65 | B2 | 83.42 | 77.97 | 1.50 ± 0.02 | 2.82 | Pt 63%, Sr 23% |
| 81.99 | A1 | 83.77 | 80.25 | 0.97 ± 0.02 | 1.79 | Pt 75%, Nb 22% |
| 84.99 | B2 | 87.54 | 82.53 | 1.38 ± 0.02 | 2.45 | Sr 49%, Pt 37% |
| 85.26 | A1 | 85.34 | 85.11 | 0.06 ± 0.02 | 0.11 | Pt 84%, Nb 16% |
| 85.68 | B2 | 88.17 | 83.23 | 1.36 ± 0.03 | 2.40 | Pt 77%, Sr 16% |
| 88.36 | B2 | 90.43 | 86.40 | 1.11 ± 0.01 | 1.90 | Pt 70%, Nb 20% |
| 89.06 | B1 | 91.48 | 86.68 | 1.32 ± 0.03 | 2.25 | Sr 51%, Nb 41% |
| 90.96 | B2 | 93.09 | 88.94 | 1.14 ± 0.01 | 1.90 | Pt 87% |
| 93.71 | B2 | 98.67 | 88.75 | 2.74 ± 0.08 | 4.41 | Sr 75%, Pt 21% |
| 95.20 | B1 | 97.94 | 92.52 | 1.49 ± 0.03 | 2.37 | Sr 41%, Nb 40%, Pt 19% |
| 95.60 | A1 | 97.17 | 94.07 | 0.85 ± 0.02 | 1.35 | Pt 82%, Nb 16% |
| 96.05 | B2 | 97.96 | 94.16 | 1.05 ± 0.03 | 1.65 | Pt 48%, Nb 48% |
| 100.57 | A2 | 103.04 | 98.13 | 1.35 ± 0.03 | 2.03 | Pt 88% |
| 104.60 | B2 | 106.89 | 102.32 | 1.26 ± 0.04 | 1.82 | Pt 57%, Nb 38% |
| 107.24 | B1 | 109.64 | 104.85 | 1.32 ± 0.04 | 1.86 | Nb 56%, Pt 41% |
| 109.23 | B2 | 112.49 | 106.05 | 1.77 ± 0.03 | 2.45 | Sr 55%, Pt 36% |
| 111.98 | B2 | 116.79 | 107.24 | 2.63 ± 0.06 | 3.55 | Sr 84% |
| 112.40 | B1 | 115.15 | 109.65 | 1.52 ± 0.05 | 2.04 | Pt 56%, Nb 42% |
| 112.68 | B2 | 115.30 | 110.07 | 1.44 ± 0.04 | 1.93 | Pt 61%, Nb 28% |
| 118.86 | B1 | 122.38 | 115.42 | 1.92 ± 0.03 | 2.44 | Sr 60%, Pt 35% |
| 119.25 | A1 | 120.84 | 117.70 | 0.87 ± 0.02 | 1.10 | Pt 74%, Nb 25% |
| 121.24 | B2 | 123.65 | 118.83 | 1.33 ± 0.04 | 1.66 | Pt 57%, Nb 42% |
| 123.38 | A1 | 125.72 | 121.12 | 1.27 ± 0.02 | 1.56 | Pt 75%, Nb 24% |
| 125.49 | A1 | 128.00 | 123.02 | 1.37 ± 0.03 | 1.65 | Pt 87% |
| 127.52 | B2 | 129.89 | 125.12 | 1.31 ± 0.05 | 1.56 | Nb 59%, Pt 40% |
| 131.60 | B1 | 134.67 | 128.49 | 1.70 ± 0.06 | 1.96 | Nb 81%, Pt 19% |
| 132.43 | A1 | 136.71 | 128.29 | 2.32 ± 0.03 | 2.65 | Pt 41%, Sr 38%, Nb 21% |
| 134.17 | B2 | 136.53 | 131.75 | 1.32 ± 0.06 | 1.48 | Nb 75%, Pt 24% |
| 137.33 | B2 | 139.54 | 135.13 | 1.22 ± 0.03 | 1.34 | Pt 56%, Nb 44% |
| 137.56 | A1 | 140.87 | 134.30 | 1.81 ± 0.04 | 1.99 | Pt 44%, Nb 44% |
| 139.20 | A1 | 142.33 | 136.48 | 1.61 ± 0.07 | 1.75 | Pt 35%, Nb 34%, Sr 31% |
| 141.59 | B1 | 144.04 | 139.11 | 1.36 ± 0.05 | 1.45 | Nb 71%, Pt 27% |
| 144.81 | B1 | 147.87 | 141.76 | 1.68 ± 0.05 | 1.76 | Nb 71%, Pt 28% |
| 148.00 | B2 | 151.13 | 144.87 | 1.72 ± 0.05 | 1.76 | Nb 86% |
| 148.04 | A1 | 151.24 | 144.89 | 1.75 ± 0.04 | 1.79 | Nb 45%, Pt 34%, Sr 22% |
| 148.69 | A1 | 152.05 | 145.44 | 1.82 ± 0.03 | 1.85 | Sr 44%, Nb 42% |
| 148.74 | B1 | 151.66 | 145.83 | 1.61 ± 0.05 | 1.63 | Nb 82%, Pt 18% |
| 161.04 | A2 | 164.65 | 157.45 | 1.99 ± 0.05 | 1.86 | Nb 100% |
| 162.51 | A1 | 164.69 | 160.42 | 1.18 ± 0.01 | 1.10 | Sr 98% |
| 162.67 | B2 | 165.65 | 159.68 | 1.65 ± 0.05 | 1.53 | Nb 95% |
| 163.53 | A2 | 165.99 | 161.18 | 1.32 ± 0.01 | 1.22 | Sr 98% |
| 165.68 | A1 | 168.63 | 162.77 | 1.62 ± 0.03 | 1.47 | Nb 89% |
| 166.58 | A1 | 169.56 | 163.71 | 1.61 ± 0.02 | 1.46 | Sr 91% |
| 167.57 | A2 | 171.12 | 164.06 | 1.95 ± 0.05 | 1.76 | Nb 95% |
| 168.92 | B2 | 172.58 | 165.41 | 1.98 ± 0.02 | 1.77 | Nb 95% |
| 169.38 | A2 | 172.65 | 166.21 | 1.78 ± 0.02 | 1.59 | Sr 86% |
| 170.49 | A2 | 174.26 | 166.76 | 2.07 ± 0.05 | 1.83 | Nb 86% |
| 171.54 | B2 | 175.27 | 167.93 | 2.02 ± 0.03 | 1.78 | Nb 94% |
| 171.72 | A1 | 175.09 | 168.37 | 1.85 ± 0.05 | 1.63 | Nb 92% |
| 175.48 | B2 | 178.76 | 172.20 | 1.81 ± 0.06 | 1.56 | Nb 97% |
| 176.14 | A1 | 179.55 | 172.73 | 1.88 ± 0.06 | 1.61 | Nb 91% |
| 177.34 | A1 | 180.78 | 173.88 | 1.90 ± 0.06 | 1.62 | Nb 92% |
| 178.85 | A1 | 182.40 | 175.38 | 1.94 ± 0.03 | 1.64 | Nb 87% |
| 181.60 | A2 | 185.25 | 177.94 | 2.02 ± 0.06 | 1.68 | Nb 92% |
| 183.09 | A1 | 187.45 | 178.75 | 2.40 ± 0.06 | 1.98 | Nb 89% |
| 188.67 | A2 | 192.50 | 184.82 | 2.12 ± 0.07 | 1.70 | Nb 93% |
| 188.99 | A1 | 192.10 | 185.94 | 1.70 ± 0.04 | 1.36 | Nb 89% |
| 189.03 | B2 | 193.06 | 185.00 | 2.22 ± 0.07 | 1.78 | Nb 98% |
| 189.80 | A2 | 194.09 | 185.54 | 2.36 ± 0.06 | 1.88 | Nb 90% |
| 191.61 | A1 | 195.38 | 187.88 | 2.07 ± 0.05 | 1.63 | Nb 87% |
| 191.76 | B2 | 196.13 | 187.40 | 2.41 ± 0.07 | 1.90 | Nb 85%, Pt 15% |
| 193.22 | B2 | 197.49 | 188.99 | 2.35 ± 0.06 | 1.83 | Nb 95% |
| 194.16 | A2 | 198.37 | 189.98 | 2.31 ± 0.06 | 1.80 | Nb 77%, Pt 23% |
| 196.80 | B2 | 199.92 | 193.72 | 1.71 ± 0.04 | 1.31 | Nb 92% |
| 199.30 | B2 | 202.33 | 196.23 | 1.68 ± 0.06 | 1.27 | Nb 94% |
| 200.12 | B1 | 204.36 | 195.93 | 2.32 ± 0.05 | 1.76 | Nb 97% |
| 202.27 | B2 | 205.03 | 199.49 | 1.53 ± 0.05 | 1.14 | Nb 97% |
| 203.74 | A1 | 207.33 | 200.19 | 1.97 ± 0.05 | 1.46 | Nb 93% |
| 206.68 | B2 | 210.87 | 202.52 | 2.30 ± 0.06 | 1.68 | Nb 91% |
| 207.77 | B1 | 212.13 | 203.41 | 2.40 ± 0.07 | 1.75 | Nb 98% |
| 210.39 | A1 | 215.47 | 205.37 | 2.78 ± 0.06 | 2.00 | Nb 98% |
| 211.40 | B1 | 215.11 | 207.69 | 2.05 ± 0.06 | 1.46 | Nb 99% |
| 212.33 | A1 | 217.28 | 207.44 | 2.71 ± 0.06 | 1.93 | Nb 98% |
| 213.00 | B2 | 216.33 | 209.64 | 1.84 ± 0.06 | 1.31 | Nb 94% |
| 217.05 | A2 | 222.51 | 211.60 | 3.01 ± 0.08 | 2.09 | Nb 99% |
| 217.68 | A1 | 222.19 | 213.22 | 2.47 ± 0.06 | 1.72 | Nb 95% |
| 219.58 | B2 | 223.53 | 215.62 | 2.18 ± 0.07 | 1.50 | Nb 95% |
| 221.50 | A1 | 225.61 | 217.47 | 2.24 ± 0.05 | 1.53 | Nb 95% |
| 223.46 | A2 | 228.91 | 218.01 | 3.00 ± 0.09 | 2.03 | Nb 99% |
| 227.23 | A1 | 231.02 | 223.46 | 2.09 ± 0.05 | 1.39 | Nb 98% |
| 227.50 | A2 | 232.66 | 222.35 | 2.84 ± 0.08 | 1.89 | Nb 99% |
| 237.60 | A1 | 241.91 | 233.32 | 2.37 ± 0.06 | 1.51 | Nb 97% |
| 241.69 | A1 | 246.16 | 237.23 | 2.46 ± 0.07 | 1.54 | Nb 97% |
| 244.76 | A1 | 248.86 | 240.66 | 2.26 ± 0.07 | 1.40 | Nb 98% |

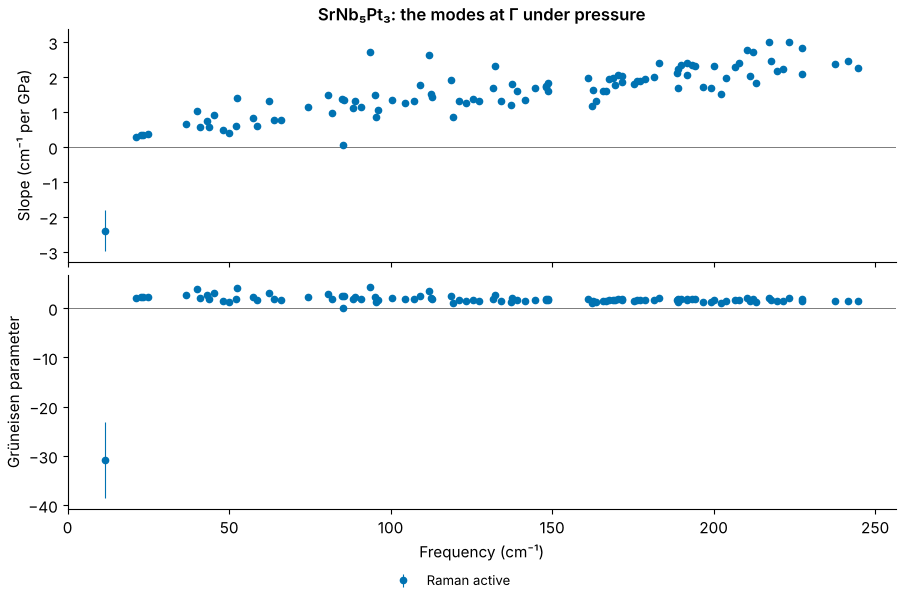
The slope with pressure (top) and the Grüneisen parameter (bottom) of each mode at Γ of polymorph F2 of SrNb5Pt3. An error bar is half the difference between the slopes from squeezing and from stretching.

The error bars are numerical, and rounded up. They leave out the functional's own error, which is usually the larger, and all effects of temperature.


```
Our DFT code, r²SCAN+rVV10, the stress and forces of a strained cell: 36 atoms (Pma2 at rest), 9×8×2 k-points, 500 eV, 14 s (median of 12 runs) on one NVIDIA H100 GPU
Our DFT code, r²SCAN+rVV10, the forces in the squeezed cell: 36 atoms (Pma2 at rest), 8×7×2 k-points, 500 eV, 6 s (median of 73 runs) on one NVIDIA H100 GPU
Our DFT code, r²SCAN+rVV10, the forces in the stretched cell: 36 atoms (Pma2 at rest), 8×7×2 k-points, 500 eV, 6 s (median of 73 runs) on one NVIDIA H100 GPU
```

## Optical properties of SrNb5Pt3 in polymorph F2

Values are weighted means over 2 orderings of this polymorph, ordering F2-1 (Pma2) (99%) and ordering F2-4 (Pm) (1%), which together stand for 100% of its weight at 300 K. Each one's share includes the orderings that it stands for, which have no DFT of their own.

### Ordering F2-1 (Pma2)

#### Set-up

The cell has 36 atoms, and these vectors in Å, which fix the axes x, y and z and all fractional coordinates: a₁ = (4.6746, 0.0000, 0.0000); a₂ = (0.0000, 4.8129, 0.0000); a₃ = (0.0000, 0.0000, 29.7182). The ground state is that of r²SCAN+rVV10 in VASP, at 600 eV on a 7×7×1 mesh, with 516 valence electrons.

```
       N       E                     dE             d eps       ncg     rms          rms(c)
DAV:   1     0.664592787875E+04    0.66459E+04   -0.36096E+05  9896   0.213E+03
DAV:   2    -0.751901119008E+03   -0.73978E+04   -0.72414E+04 13256   0.929E+02
DAV:   3    -0.155627311834E+04   -0.80437E+03   -0.78061E+03 15720   0.268E+02
DAV:   4    -0.160855618804E+04   -0.52283E+02   -0.49054E+02 15056   0.603E+01
DAV:   5    -0.161456242642E+04   -0.60062E+01   -0.56785E+01 15808   0.163E+01
DAV:   6    -0.161549236051E+04   -0.92993E+00   -0.88316E+00 15504   0.445E+00    0.598E+02
DAV:   7    -0.123731885097E+04    0.37817E+03   -0.87558E+01 12624   0.266E+01    0.394E+02
DAV:   8    -0.124409044659E+04   -0.67716E+01   -0.72991E+01 13496   0.235E+01    0.310E+02
DAV:   9    -0.122779233231E+04    0.16298E+02   -0.76742E+01 12992   0.211E+01    0.227E+02
DAV:  10    -0.123750984801E+04   -0.97175E+01   -0.13117E+02 13152   0.282E+01    0.573E+01
DAV:  11    -0.123703441812E+04    0.47543E+00   -0.24316E+01 12896   0.126E+01    0.620E+01
DAV:  12    -0.123626279140E+04    0.77163E+00   -0.87655E+00 13712   0.581E+00    0.800E+01
DAV:  13    -0.123134976341E+04    0.49130E+01   -0.92131E+00 13460   0.580E+00    0.764E+01
DAV:  14    -0.123008730294E+04    0.12625E+01   -0.18080E+00 13816   0.337E+00    0.690E+01
DAV:  15    -0.122807710759E+04    0.20102E+01   -0.18646E+00 13624   0.328E+00    0.573E+01
DAV:  16    -0.122596051943E+04    0.21166E+01   -0.95038E+00 13240   0.673E+00    0.592E+01
DAV:  17    -0.122588869630E+04    0.71823E-01   -0.14362E+00 15200   0.278E+00    0.535E+01
DAV:  18    -0.122542953132E+04    0.45916E+00   -0.64772E-01 13784   0.222E+00    0.386E+01
DAV:  19    -0.122528584809E+04    0.14368E+00   -0.95476E-01 14808   0.221E+00    0.362E+01
DAV:  20    -0.122523150978E+04    0.54338E-01   -0.75048E-01 13760   0.227E+00    0.210E+01
DAV:  21    -0.122523174947E+04   -0.23968E-03   -0.14028E-01 13352   0.112E+00    0.176E+01
DAV:  22    -0.122521532864E+04    0.16421E-01   -0.10740E-01 14928   0.674E-01    0.119E+01
DAV:  23    -0.122518761316E+04    0.27715E-01   -0.58076E-02 14208   0.667E-01    0.110E+01
DAV:  24    -0.122517435626E+04    0.13257E-01   -0.47206E-02 13520   0.641E-01    0.386E+00
DAV:  25    -0.122517366798E+04    0.68828E-03   -0.10419E-02 13848   0.244E-01    0.246E+00
DAV:  26    -0.122517390734E+04   -0.23936E-03   -0.94963E-04 13760   0.919E-02    0.239E+00
DAV:  27    -0.122517388946E+04    0.17876E-04   -0.94117E-05 10512   0.257E-02    0.239E+00
DAV:  28    -0.122517302696E+04    0.86250E-03   -0.12147E-03 12952   0.804E-02    0.192E+00
DAV:  29    -0.122517255736E+04    0.46960E-03   -0.37444E-03 14632   0.157E-01    0.145E+00
DAV:  30    -0.122517255083E+04    0.65317E-05   -0.38516E-03 12808   0.158E-01    0.118E+00
DAV:  31    -0.122517232522E+04    0.22561E-03   -0.13375E-03 14912   0.867E-02    0.132E+00
DAV:  32    -0.122517209865E+04    0.22656E-03   -0.28796E-04 12616   0.495E-02    0.109E+00
DAV:  33    -0.122517177070E+04    0.32795E-03   -0.51083E-04 13560   0.537E-02    0.923E-01
DAV:  34    -0.122517163269E+04    0.13801E-03   -0.28427E-04 12988   0.400E-02    0.722E-01
DAV:  35    -0.122517154154E+04    0.91148E-04   -0.20838E-04 13080   0.353E-02    0.437E-01
DAV:  36    -0.122517149882E+04    0.42717E-04   -0.28202E-04 13352   0.409E-02    0.298E-01
DAV:  37    -0.122517150704E+04   -0.82140E-05   -0.19496E-04 12928   0.324E-02    0.362E-01
DAV:  38    -0.122517145462E+04    0.52418E-04   -0.11245E-04 11200   0.305E-02    0.371E-01
DAV:  39    -0.122517142911E+04    0.25514E-04   -0.89317E-05 11640   0.239E-02    0.285E-01
DAV:  40    -0.122517140442E+04    0.24687E-04   -0.10406E-04 12144   0.272E-02    0.132E-01
DAV:  41    -0.122517140157E+04    0.28503E-05   -0.30133E-05  7904   0.159E-02
   1 F= -.12251714E+04 E0= -.12251082E+04  d E =-.126462E+00
```

Its density was then held while many empty bands were found on other meshes. ε₂ is the sum of the squared dipoles of all the vertical transitions at each energy, broadened by Gaussians of 0.2 eV, and ε₁ follows from it by the Kramers–Kronig relation. This treats electrons and holes as independent, so it has no excitons, no local fields and no transitions that need a phonon. These are the optical run's main settings.

```
ENCUT = 600
NBANDS = 452
ISMEAR = 0
SIGMA = 0.2
METAGGA = R2SCAN
LUSE_VDW = True
BPARAM = 11.95
CPARAM = 0.0093
ICHARG = 11
LOPTICS = True
OMEGAMAX = 120
NEDOS = 12001
CSHIFT = 0.01
```

#### Convergence

Bands cross the Fermi level, so there is no gap, and the free electrons screen light with a plasma energy ωp, which their velocities at the Fermi level set. The run has no spin. Magnetic order or a larger cell, which it doesn't allow, could open a gap. A run is complete up to its top band's lowest level, measured from the Fermi level, and VASP rounds the number of bands up to suit its processors.

On the 5×5×2 mesh VASP gives this tensor of ωp², in eV²:

```
 plasma frequency squared (from intraband transitions)
       7.044       0.000       0.000
       0.000       6.974       0.000
       0.000       0.000       0.000
```

On the 6×5×2 mesh VASP gives this tensor of ωp², in eV²:

```
 plasma frequency squared (from intraband transitions)
       8.985       0.000       0.000
       0.000       7.348       0.000
       0.000       0.000       0.006
```

On the 6×6×2 mesh VASP gives this tensor of ωp², in eV²:

```
 plasma frequency squared (from intraband transitions)
       7.908       0.000       0.000
       0.000       6.020       0.000
       0.000       0.000       0.005
```

| Mesh | Distinct points | Bands | Complete to (eV) | ωp² along x (eV²) | Along y | Along z |
| --- | --- | --- | --- | --- | --- | --- |
| 5×5×2 | 18 | 464 | 18.31 | 7.04 | 6.97 | 0.00 |
| 6×5×2 | 24 | 464 | 18.35 | 8.98 | 7.35 | 0.01 |
| 6×6×2 | 32 | 464 | 18.28 | 7.91 | 6.02 | 0.01 |

A metal's sums are rough, so the meshes are averaged. The free electrons add −ωp² / (ω (ω + iγ)) to the tensor, with an assumed damping γ of 0.1 eV. VASP's mean ωp² is 4.921 eV², whose root is 2.22 eV. That is rough, and its filling is smeared by 0.2 eV. The calculation of the carriers, which interpolates the bands to a far denser mesh, gave principal plasma energies of 0.549, 2.127 and 2.321 eV. Those are used from here on, along their own axes: 0.549 eV along (0.00, 0.00, 1.00), 2.127 eV along (1.00, 0.00, 0.00) and 2.321 eV along (0.00, 1.00, 0.00).

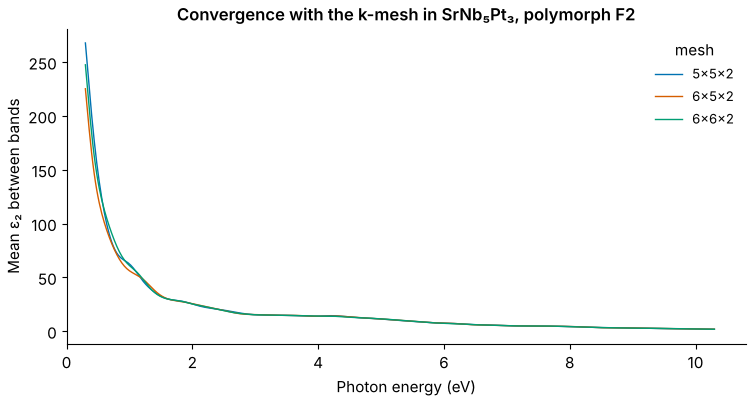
Ordering F2-1 (Pma2). The mean ε₂ of transitions between bands on each k-mesh, as calculated, with no shift and no further smoothing.

#### The spectrum

 These are rows of VASP's imaginary part, every 0.1 eV and then every 0.5, on the 6×6×2 mesh, which has only the transitions between bands.

```
  frequency dependent IMAGINARY DIELECTRIC FUNCTION (independent particle, no local field effects) density-density
     E(ev)      X         Y         Z
    0.100000  271.248015  248.678563  127.685982
    0.200000  356.277443  332.502760  180.779628
    0.300000  293.304897  277.254245  171.917980
    0.400000  207.422433  195.057744  147.101830
    0.500000  151.346658  140.695918  125.568844
    0.600000  119.700527  110.989289  107.496294
    0.700000   98.887990   91.856172   90.950527
    0.800000   82.882985   78.109251   75.327338
    0.900000   71.813946   69.940317   61.420483
    1.000000   66.274979   65.780322   50.887629
    1.100000   62.341667   61.098658   44.311373
    1.200000   55.200790   52.698336   40.439360
    1.300000   45.699683   42.450485   37.817922
    1.400000   37.714874   34.091509   35.948576
    1.500000   32.747501   28.718031   34.794851
    1.600000   30.098953   25.685639   34.234238
    1.700000   28.640931   24.393220   33.831370
    1.800000   27.594302   24.052230   32.554083
    1.900000   26.806140   23.962072   29.558168
    2.000000   26.342147   24.141844   25.408442
    2.100000   25.855191   24.609374   21.583387
    2.200000   24.735455   24.728672   19.125657
    2.300000   22.955808   23.907121   18.038211
    2.400000   21.094706   22.253406   17.635771
    2.500000   19.544725   20.248370   17.337733
    2.600000   18.304243   18.340037   16.909317
    2.700000   17.308662   16.938431   16.356396
    2.800000   16.536489   16.054595   15.874432
    2.900000   15.983460   15.290893   15.612965
    3.000000   15.637058   14.548903   15.632276
    3.100000   15.392445   14.057850   15.889056
    3.200000   15.117058   13.857872   16.130559
    3.300000   14.755624   13.822951   16.210552
    3.400000   14.351287   13.903823   16.231054
    3.500000   14.037812   14.023077   16.183097
    3.600000   13.902025   14.063776   15.974968
    3.700000   13.845458   13.976723   15.689009
    3.800000   13.728346   13.767264   15.451974
    3.900000   13.530518   13.469022   15.372192
    4.000000   13.284480   13.131721   15.598214
    4.100000   13.031145   12.848232   16.079376
    4.200000   12.763786   12.654311   16.426344
    4.300000   12.444979   12.456506   16.252124
    4.400000   12.151122   12.190044   15.619198
    4.500000   11.961863   11.865426   15.005349
    4.600000   11.788400   11.504650   14.744235
    4.700000   11.502121   11.159865   14.683438
    4.800000   11.101848   10.870937   14.493068
    4.900000   10.726926   10.625023   14.077093
    5.000000   10.491320   10.404873   13.460788
    5.100000   10.351134   10.194360   12.603891
    5.200000   10.219803    9.941932   11.623249
    5.300000   10.023680    9.585545   10.778261
    5.400000    9.683926    9.138661   10.120610
    5.500000    9.238900    8.720992    9.475192
    5.600000    8.829834    8.424548    8.750304
    5.700000    8.504913    8.183412    8.064734
    5.800000    8.187267    7.880591    7.580288
    5.900000    7.827793    7.493034    7.343316
    6.000000    7.486924    7.089186    7.280535
    6.100000    7.229604    6.774470    7.254843
    6.200000    6.999120    6.596560    7.104055
    6.300000    6.702724    6.457123    6.737319
    6.400000    6.388360    6.238936    6.253431
    6.500000    6.178465    5.989857    5.821779
    6.600000    6.076359    5.830826    5.481463
    6.700000    5.966791    5.766248    5.201830
    6.800000    5.761217    5.697734    4.987459
    6.900000    5.497641    5.565720    4.841185
    7.000000    5.252314    5.390360    4.748526
    7.100000    5.040222    5.204972    4.702550
    7.200000    4.877340    5.039723    4.705462
    7.300000    4.792274    4.932083    4.748299
    7.400000    4.797417    4.866649    4.790905
    7.500000    4.880504    4.766802    4.811806
    7.600000    4.955664    4.590810    4.842538
    7.700000    4.922198    4.363750    4.869063
    7.800000    4.784331    4.129442    4.814260
    7.900000    4.610921    3.955159    4.666706
    8.000000    4.422001    3.911037    4.458175
    8.100000    4.206166    3.947144    4.183759
    8.200000    3.958453    3.905395    3.889812
    8.300000    3.682463    3.726485    3.676905
    8.400000    3.447405    3.507686    3.550919
    8.500000    3.320239    3.335788    3.434454
    8.600000    3.249262    3.201547    3.303640
    8.700000    3.141781    3.086267    3.193907
    8.800000    2.983479    2.999063    3.108789
    8.900000    2.812442    2.915125    3.015623
    9.000000    2.671455    2.808468    2.930245
    9.100000    2.605200    2.719235    2.899827
    9.200000    2.609608    2.672674    2.904915
    9.300000    2.610772    2.623550    2.877652
    9.400000    2.545813    2.538665    2.803039
    9.500000    2.432812    2.442750    2.736117
    9.600000    2.322615    2.377062    2.697834
    9.700000    2.220375    2.352056    2.636335
    9.800000    2.103809    2.328598    2.534545
    9.900000    1.973995    2.244108    2.437946
   10.000000    1.862333    2.081695    2.359451
   10.100000    1.792430    1.892639    2.266611
   10.200000    1.741058    1.734181    2.145632
   10.300000    1.676131    1.626100    2.015676
   10.500000    1.528007    1.494499    1.797600
   11.000000    1.328618    1.288193    1.586871
   11.500000    1.271885    1.426480    1.466090
   12.000000    1.493102    1.720467    1.514627
   12.500000    1.875698    1.722453    1.576755
   13.000000    1.949146    1.775464    1.477684
   13.500000    1.689265    1.737124    1.472599
   14.000000    1.606422    1.617992    1.655435
   14.500000    1.813704    1.861746    1.796596
   15.000000    1.704141    1.983344    1.987236
   15.500000    1.698457    1.988980    2.038237
   16.000000    1.904185    1.849765    1.753133
   16.500000    1.823128    1.856447    1.939527
   17.000000    1.661366    1.720635    1.853965
   17.500000    1.469140    1.573755    1.641751
   18.000000    1.417825    1.583049    1.580963
```

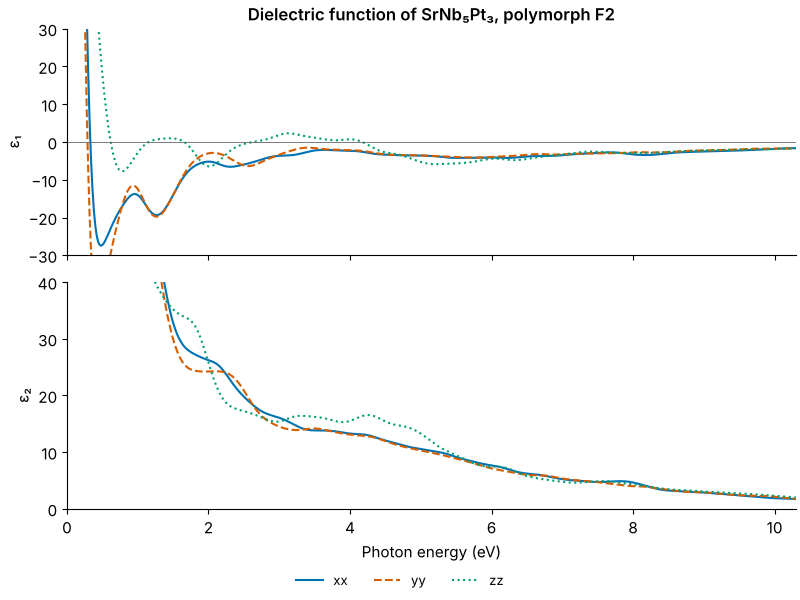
Ordering F2-1 (Pma2). The real (top) and imaginary (bottom) diagonal parts of the dielectric tensor from independent transitions in r²SCAN+rVV10, with the free electrons' term. It is drawn from 0.1 eV, with the scales cut.

The table gives the tensor that results, in the axes above, each value as a mean over 0.02 eV. The complex index is n + ik = √ε, the absorption coefficient is α = 4πk/λ, and the reflectance face on is |(√ε − 1)/(√ε + 1)|². In the table n, k and α are those of the mean of the tensor's diagonal, and R is the mean over its three principal polarisations.

| Energy (eV) | ε₁ xx | ε₁ yy | ε₁ zz | ε₂ xx | ε₂ yy | ε₂ zz | n | k | α (1/µm) | R (%) |
| --- | --- | --- | --- | --- | --- | --- | --- | --- | --- | --- |
| 0.2 | 122.17 | 95.47 | 170.80 | 375.47 | 395.23 | 195.38 | 15.436 | 10.431 | 21.14 | 83.4 |
| 0.3 | 18.48 | -6.97 | 89.01 | 292.38 | 298.36 | 183.69 | 12.121 | 10.649 | 32.38 | 82.8 |
| 0.4 | -22.05 | -42.68 | 43.34 | 207.01 | 201.96 | 154.72 | 9.511 | 9.878 | 40.05 | 81.6 |
| 0.5 | -27.29 | -40.58 | 17.99 | 150.35 | 140.18 | 128.88 | 7.879 | 8.872 | 44.96 | 80.0 |
| 0.6 | -23.66 | -31.10 | 2.12 | 116.90 | 105.76 | 106.13 | 6.836 | 8.017 | 48.75 | 78.3 |
| 0.7 | -19.65 | -22.61 | -6.11 | 96.28 | 85.56 | 85.23 | 6.097 | 7.300 | 51.80 | 76.5 |
| 0.8 | -16.48 | -15.70 | -7.71 | 82.51 | 73.79 | 68.06 | 5.597 | 6.680 | 54.17 | 74.5 |
| 0.9 | -14.21 | -11.82 | -5.67 | 73.38 | 68.03 | 56.08 | 5.296 | 6.214 | 56.69 | 72.8 |
| 1.0 | -14.05 | -12.46 | -2.85 | 67.37 | 64.56 | 48.61 | 5.059 | 5.948 | 60.29 | 71.6 |
| 1.1 | -16.30 | -16.05 | -0.73 | 61.58 | 59.43 | 44.11 | 4.749 | 5.795 | 64.61 | 71.0 |
| 1.2 | -18.78 | -19.15 | 0.35 | 54.07 | 51.64 | 41.10 | 4.358 | 5.614 | 68.29 | 70.7 |
| 1.3 | -19.23 | -19.59 | 0.76 | 45.67 | 42.93 | 38.68 | 3.975 | 5.337 | 70.32 | 70.0 |
| 1.4 | -17.33 | -17.48 | 0.94 | 38.24 | 35.38 | 36.67 | 3.686 | 4.988 | 70.77 | 68.8 |
| 1.5 | -14.07 | -14.05 | 0.94 | 32.86 | 29.95 | 35.19 | 3.524 | 4.635 | 70.46 | 67.0 |
| 1.6 | -10.66 | -10.38 | 0.55 | 29.69 | 26.60 | 34.24 | 3.472 | 4.346 | 70.47 | 64.9 |
| 1.7 | -8.03 | -7.20 | -0.65 | 28.11 | 24.96 | 33.61 | 3.470 | 4.163 | 71.74 | 63.2 |
| 1.8 | -6.41 | -4.98 | -2.90 | 27.29 | 24.39 | 32.44 | 3.441 | 4.074 | 74.33 | 62.2 |
| 1.9 | -5.53 | -3.67 | -5.33 | 26.69 | 24.22 | 29.72 | 3.352 | 4.010 | 77.22 | 61.6 |
| 2.0 | -5.20 | -3.00 | -6.47 | 26.23 | 24.21 | 25.79 | 3.239 | 3.922 | 79.51 | 61.1 |
| 2.1 | -5.52 | -2.92 | -5.83 | 25.68 | 24.26 | 22.03 | 3.139 | 3.822 | 81.35 | 60.5 |
| 2.2 | -6.21 | -3.40 | -4.16 | 24.55 | 24.16 | 19.47 | 3.049 | 3.727 | 83.10 | 59.7 |
| 2.3 | -6.58 | -4.31 | -2.46 | 22.84 | 23.69 | 18.17 | 2.964 | 3.638 | 84.81 | 58.8 |
| 2.4 | -6.39 | -5.41 | -1.25 | 21.16 | 22.61 | 17.58 | 2.877 | 3.554 | 86.44 | 58.1 |
| 2.5 | -5.97 | -6.22 | -0.53 | 19.79 | 20.87 | 17.22 | 2.785 | 3.464 | 87.77 | 57.5 |
| 2.6 | -5.50 | -6.33 | -0.11 | 18.61 | 18.83 | 16.85 | 2.697 | 3.355 | 88.41 | 56.7 |
| 2.7 | -4.94 | -5.74 | 0.21 | 17.62 | 17.07 | 16.37 | 2.635 | 3.230 | 88.38 | 55.5 |
| 2.8 | -4.34 | -4.88 | 0.62 | 16.90 | 15.86 | 15.85 | 2.607 | 3.109 | 88.22 | 54.2 |
| 2.9 | -3.89 | -4.07 | 1.19 | 16.44 | 15.07 | 15.45 | 2.603 | 3.006 | 88.36 | 53.0 |
| 3.0 | -3.68 | -3.37 | 1.86 | 16.05 | 14.50 | 15.40 | 2.616 | 2.928 | 89.02 | 52.0 |
| 3.1 | -3.61 | -2.72 | 2.27 | 15.54 | 14.11 | 15.78 | 2.632 | 2.877 | 90.40 | 51.4 |
| 3.2 | -3.45 | -2.14 | 2.18 | 14.89 | 13.90 | 16.24 | 2.638 | 2.845 | 92.29 | 51.0 |
| 3.3 | -3.09 | -1.68 | 1.79 | 14.29 | 13.92 | 16.40 | 2.637 | 2.819 | 94.30 | 50.6 |
| 3.4 | -2.62 | -1.50 | 1.43 | 13.93 | 14.08 | 16.34 | 2.638 | 2.802 | 96.57 | 50.3 |
| 3.5 | -2.26 | -1.62 | 1.13 | 13.82 | 14.17 | 16.22 | 2.632 | 2.800 | 99.33 | 50.2 |
| 3.6 | -2.11 | -1.84 | 0.82 | 13.82 | 14.03 | 16.05 | 2.611 | 2.803 | 102.28 | 50.3 |
| 3.7 | -2.12 | -1.99 | 0.54 | 13.78 | 13.77 | 15.79 | 2.579 | 2.800 | 105.02 | 50.3 |
| 3.8 | -2.22 | -2.06 | 0.44 | 13.65 | 13.50 | 15.45 | 2.547 | 2.787 | 107.36 | 50.2 |
| 3.9 | -2.31 | -2.11 | 0.57 | 13.45 | 13.27 | 15.29 | 2.528 | 2.770 | 109.49 | 50.0 |
| 4.0 | -2.36 | -2.16 | 0.69 | 13.27 | 13.09 | 15.50 | 2.524 | 2.764 | 112.08 | 50.0 |
| 4.1 | -2.44 | -2.24 | 0.47 | 13.18 | 12.96 | 16.01 | 2.521 | 2.786 | 115.77 | 50.3 |
| 4.2 | -2.68 | -2.44 | -0.24 | 13.09 | 12.87 | 16.45 | 2.496 | 2.832 | 120.54 | 50.9 |
| 4.3 | -3.01 | -2.75 | -1.26 | 12.83 | 12.69 | 16.48 | 2.435 | 2.876 | 125.33 | 51.6 |
| 4.4 | -3.25 | -3.06 | -2.19 | 12.43 | 12.36 | 16.04 | 2.352 | 2.893 | 129.00 | 52.1 |
| 4.5 | -3.36 | -3.29 | -2.75 | 12.04 | 11.94 | 15.40 | 2.276 | 2.883 | 131.51 | 52.3 |
| 4.6 | -3.45 | -3.40 | -3.05 | 11.70 | 11.51 | 14.93 | 2.217 | 2.866 | 133.64 | 52.3 |
| 4.7 | -3.53 | -3.44 | -3.40 | 11.35 | 11.13 | 14.68 | 2.169 | 2.856 | 136.06 | 52.4 |
| 4.8 | -3.54 | -3.46 | -3.97 | 11.02 | 10.82 | 14.43 | 2.118 | 2.854 | 138.85 | 52.5 |
| 4.9 | -3.54 | -3.50 | -4.67 | 10.76 | 10.54 | 13.97 | 2.059 | 2.854 | 141.73 | 52.8 |
| 5.0 | -3.58 | -3.56 | -5.30 | 10.55 | 10.28 | 13.25 | 1.993 | 2.850 | 144.41 | 53.1 |
| 5.1 | -3.67 | -3.64 | -5.73 | 10.34 | 10.03 | 12.36 | 1.923 | 2.836 | 146.59 | 53.4 |
| 5.2 | -3.78 | -3.73 | -5.89 | 10.13 | 9.77 | 11.43 | 1.856 | 2.813 | 148.24 | 53.6 |
| 5.3 | -3.96 | -3.83 | -5.83 | 9.90 | 9.48 | 10.63 | 1.795 | 2.786 | 149.68 | 53.8 |
| 5.4 | -4.15 | -3.93 | -5.74 | 9.54 | 9.18 | 10.00 | 1.735 | 2.760 | 151.03 | 53.9 |
| 5.5 | -4.22 | -4.00 | -5.67 | 9.12 | 8.86 | 9.42 | 1.675 | 2.727 | 152.03 | 54.0 |
| 5.6 | -4.21 | -4.07 | -5.57 | 8.76 | 8.54 | 8.83 | 1.619 | 2.690 | 152.68 | 54.0 |
| 5.7 | -4.20 | -4.12 | -5.37 | 8.46 | 8.19 | 8.27 | 1.567 | 2.650 | 153.08 | 53.9 |
| 5.8 | -4.19 | -4.13 | -5.07 | 8.14 | 7.81 | 7.80 | 1.521 | 2.603 | 153.03 | 53.7 |
| 5.9 | -4.13 | -4.08 | -4.71 | 7.86 | 7.45 | 7.51 | 1.489 | 2.554 | 152.75 | 53.2 |
| 6.0 | -4.11 | -3.97 | -4.46 | 7.65 | 7.13 | 7.43 | 1.470 | 2.518 | 153.13 | 52.7 |
| 6.1 | -4.16 | -3.86 | -4.45 | 7.42 | 6.86 | 7.42 | 1.446 | 2.500 | 154.56 | 52.7 |
| 6.2 | -4.22 | -3.76 | -4.65 | 7.10 | 6.63 | 7.23 | 1.405 | 2.486 | 156.25 | 53.0 |
| 6.3 | -4.17 | -3.67 | -4.82 | 6.72 | 6.40 | 6.78 | 1.350 | 2.458 | 156.95 | 53.2 |
| 6.4 | -4.01 | -3.56 | -4.75 | 6.40 | 6.17 | 6.23 | 1.300 | 2.408 | 156.22 | 53.1 |
| 6.5 | -3.84 | -3.39 | -4.50 | 6.20 | 5.98 | 5.77 | 1.273 | 2.352 | 154.92 | 52.4 |
| 6.6 | -3.74 | -3.24 | -4.21 | 6.08 | 5.91 | 5.47 | 1.261 | 2.307 | 154.32 | 51.7 |
| 6.7 | -3.73 | -3.21 | -3.95 | 5.93 | 5.89 | 5.26 | 1.249 | 2.279 | 154.75 | 51.3 |
| 6.8 | -3.72 | -3.29 | -3.74 | 5.70 | 5.79 | 5.08 | 1.225 | 2.255 | 155.40 | 51.3 |
| 6.9 | -3.64 | -3.33 | -3.55 | 5.43 | 5.57 | 4.91 | 1.195 | 2.221 | 155.34 | 51.0 |
| 7.0 | -3.50 | -3.29 | -3.33 | 5.21 | 5.34 | 4.75 | 1.171 | 2.178 | 154.52 | 50.5 |
| 7.1 | -3.33 | -3.20 | -3.09 | 5.07 | 5.16 | 4.63 | 1.161 | 2.134 | 153.54 | 49.7 |
| 7.2 | -3.21 | -3.11 | -2.84 | 4.97 | 5.03 | 4.60 | 1.160 | 2.097 | 153.03 | 48.8 |
| 7.3 | -3.11 | -3.06 | -2.64 | 4.87 | 4.92 | 4.66 | 1.163 | 2.071 | 153.22 | 48.1 |
| 7.4 | -3.00 | -3.03 | -2.55 | 4.76 | 4.82 | 4.76 | 1.164 | 2.053 | 154.00 | 47.7 |
| 7.5 | -2.87 | -3.02 | -2.57 | 4.72 | 4.69 | 4.86 | 1.164 | 2.043 | 155.29 | 47.5 |
| 7.6 | -2.77 | -3.00 | -2.68 | 4.74 | 4.54 | 4.88 | 1.158 | 2.039 | 157.06 | 47.5 |
| 7.7 | -2.76 | -2.97 | -2.82 | 4.80 | 4.40 | 4.79 | 1.144 | 2.039 | 159.16 | 47.8 |
| 7.8 | -2.87 | -2.94 | -2.90 | 4.86 | 4.23 | 4.62 | 1.121 | 2.039 | 161.20 | 48.3 |
| 7.9 | -3.08 | -2.86 | -2.90 | 4.82 | 4.07 | 4.45 | 1.093 | 2.034 | 162.87 | 48.7 |
| 8.0 | -3.30 | -2.74 | -2.90 | 4.63 | 3.98 | 4.32 | 1.062 | 2.027 | 164.38 | 49.2 |
| 8.1 | -3.44 | -2.71 | -2.93 | 4.32 | 3.95 | 4.16 | 1.025 | 2.019 | 165.79 | 49.8 |
| 8.2 | -3.46 | -2.76 | -2.92 | 3.97 | 3.86 | 3.94 | 0.980 | 2.002 | 166.38 | 50.5 |
| 8.3 | -3.37 | -2.78 | -2.85 | 3.63 | 3.69 | 3.74 | 0.936 | 1.969 | 165.66 | 50.9 |
| 8.4 | -3.19 | -2.75 | -2.76 | 3.36 | 3.50 | 3.58 | 0.903 | 1.927 | 164.05 | 50.8 |
| 8.5 | -2.98 | -2.68 | -2.65 | 3.21 | 3.33 | 3.44 | 0.883 | 1.884 | 162.28 | 50.2 |
| 8.6 | -2.81 | -2.59 | -2.53 | 3.13 | 3.18 | 3.33 | 0.871 | 1.844 | 160.77 | 49.6 |
| 8.7 | -2.71 | -2.47 | -2.43 | 3.07 | 3.05 | 3.27 | 0.864 | 1.811 | 159.73 | 48.9 |
| 8.8 | -2.63 | -2.35 | -2.37 | 3.01 | 2.98 | 3.22 | 0.859 | 1.786 | 159.30 | 48.3 |
| 8.9 | -2.58 | -2.27 | -2.34 | 2.94 | 2.93 | 3.13 | 0.850 | 1.766 | 159.32 | 48.0 |
| 9.0 | -2.53 | -2.24 | -2.28 | 2.85 | 2.88 | 3.03 | 0.836 | 1.746 | 159.29 | 47.9 |
| 9.1 | -2.48 | -2.22 | -2.20 | 2.76 | 2.79 | 2.95 | 0.822 | 1.725 | 159.06 | 47.8 |
| 9.2 | -2.43 | -2.19 | -2.14 | 2.67 | 2.68 | 2.91 | 0.808 | 1.704 | 158.85 | 47.7 |
| 9.3 | -2.39 | -2.12 | -2.10 | 2.57 | 2.57 | 2.85 | 0.791 | 1.682 | 158.58 | 47.6 |
| 9.4 | -2.33 | -2.04 | -2.07 | 2.45 | 2.47 | 2.78 | 0.774 | 1.658 | 157.94 | 47.5 |
| 9.5 | -2.26 | -1.95 | -2.03 | 2.34 | 2.39 | 2.71 | 0.760 | 1.631 | 157.02 | 47.3 |
| 9.6 | -2.18 | -1.87 | -2.00 | 2.25 | 2.34 | 2.65 | 0.750 | 1.607 | 156.36 | 46.9 |
| 9.7 | -2.12 | -1.81 | -1.99 | 2.16 | 2.30 | 2.57 | 0.738 | 1.587 | 156.01 | 46.8 |
| 9.8 | -2.05 | -1.77 | -1.97 | 2.04 | 2.27 | 2.47 | 0.721 | 1.566 | 155.51 | 46.8 |
| 9.9 | -1.95 | -1.77 | -1.92 | 1.93 | 2.22 | 2.36 | 0.704 | 1.541 | 154.66 | 46.8 |
| 10.0 | -1.83 | -1.78 | -1.86 | 1.86 | 2.12 | 2.27 | 0.688 | 1.516 | 153.65 | 46.6 |
| 10.1 | -1.73 | -1.77 | -1.81 | 1.82 | 2.00 | 2.19 | 0.672 | 1.491 | 152.65 | 46.5 |
| 10.2 | -1.67 | -1.73 | -1.77 | 1.78 | 1.85 | 2.10 | 0.652 | 1.465 | 151.40 | 46.6 |
| 10.5 | -1.46 | -1.38 | -1.52 | 1.55 | 1.48 | 1.79 | 0.597 | 1.346 | 143.27 | 45.4 |
| 11.0 | -0.94 | -0.72 | -1.11 | 1.31 | 1.29 | 1.67 | 0.623 | 1.144 | 127.59 | 36.8 |
| 11.5 | -0.37 | -0.17 | -0.70 | 1.28 | 1.37 | 1.43 | 0.709 | 0.958 | 111.62 | 26.1 |
| 12.0 | -0.06 | -0.10 | -0.38 | 1.50 | 1.76 | 1.51 | 0.843 | 0.944 | 114.83 | 21.5 |
| 12.5 | 0.17 | -0.02 | -0.26 | 1.82 | 1.78 | 1.61 | 0.923 | 0.941 | 119.24 | 19.7 |
| 13.0 | -0.17 | -0.05 | -0.17 | 2.06 | 1.80 | 1.47 | 0.908 | 0.978 | 128.90 | 21.1 |
| 13.5 | -0.24 | -0.04 | 0.12 | 1.69 | 1.70 | 1.45 | 0.884 | 0.913 | 124.86 | 19.3 |
| 14.0 | -0.02 | 0.17 | 0.21 | 1.62 | 1.60 | 1.66 | 0.936 | 0.870 | 123.43 | 17.0 |
| 14.5 | 0.03 | 0.30 | 0.41 | 1.72 | 1.81 | 1.77 | 1.007 | 0.876 | 128.76 | 16.2 |
| 15.0 | 0.05 | 0.22 | 0.12 | 1.71 | 1.97 | 2.08 | 1.013 | 0.947 | 144.04 | 18.2 |
| 15.5 | 0.08 | 0.04 | 0.01 | 1.74 | 2.00 | 1.92 | 0.982 | 0.960 | 150.78 | 19.0 |
| 16.0 | 0.04 | -0.09 | -0.06 | 1.85 | 1.87 | 1.87 | 0.956 | 0.975 | 158.03 | 19.9 |
| 16.5 | -0.18 | -0.15 | -0.08 | 1.85 | 1.86 | 1.86 | 0.929 | 0.999 | 167.04 | 21.3 |
| 17.0 | -0.27 | -0.24 | -0.25 | 1.68 | 1.74 | 1.85 | 0.873 | 1.006 | 173.29 | 22.8 |
| 17.5 | -0.32 | -0.29 | -0.29 | 1.48 | 1.59 | 1.66 | 0.808 | 0.975 | 173.00 | 23.5 |
| 18.0 | -0.20 | -0.25 | -0.32 | 1.39 | 1.54 | 1.58 | 0.798 | 0.944 | 172.28 | 22.6 |

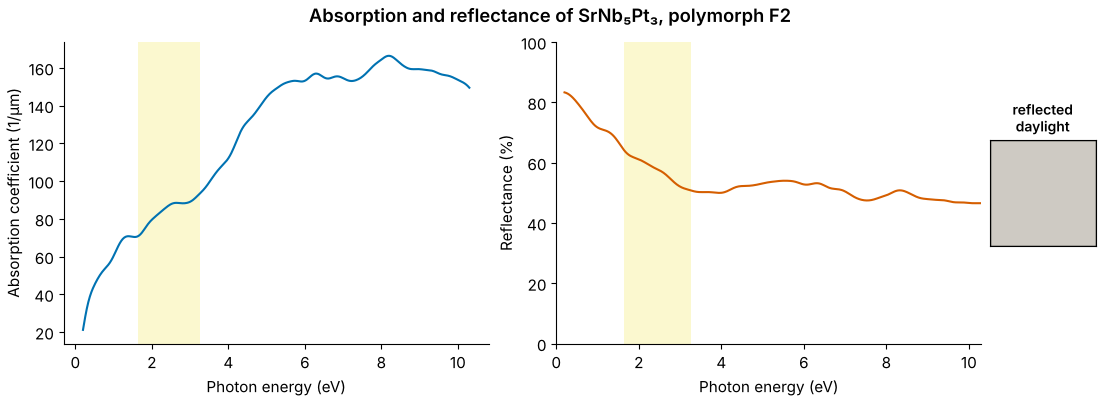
Ordering F2-1 (Pma2). The absorption coefficient of the mean permittivity (left), and the reflectance face on as a mean over polarisations, smoothed by 0.05 eV (middle). Yellow marks the visible range. The square is the colour of reflected daylight.

Reflected daylight has the CIELAB coordinates L* 81, a* 0, b* 4, which is light grey.

#### Energy loss and films

A fast electron loses energy in proportion to −Im(1/ε), which peaks at a plasmon, where ε₁ passes through zero. A peak at which ε₁ stays far from zero comes from transitions between bands, and the main plasmon can lie above the range shown. Local fields, which are left out, move such peaks.

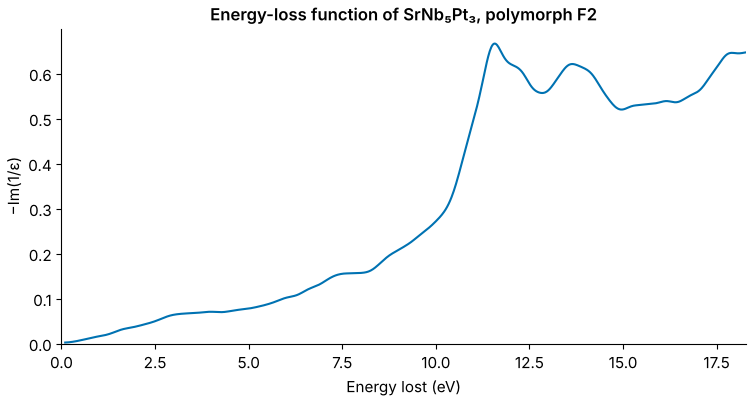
Ordering F2-1 (Pma2). The loss function of the mean permittivity, as fast electrons would see it at small angles, smoothed by 0.1 eV.

| Peak (eV) | −Im(1/ε) | ε₁ there | ε₂ there |
| --- | --- | --- | --- |
| 11.58 | 0.67 | -0.33 | 1.40 |

A free-standing film of thickness d passes the share |(1 − r²) e^(iδ) / (1 − r² e^(2iδ))|² of the light, with r = (√ε − 1)/(√ε + 1) and δ = 2π √ε d/λ. The table gives it in %, for the mean permittivity.

| Wavelength (nm) | 5 nm | 20 nm | 50 nm |
| --- | --- | --- | --- |
| 193 | 40.0 | 4.1 | 0.0 |
| 248 | 32.0 | 3.5 | 0.0 |
| 355 | 36.4 | 6.5 | 0.4 |
| 405 | 39.3 | 7.7 | 0.6 |
| 486 | 38.3 | 7.2 | 0.6 |
| 589 | 36.8 | 6.9 | 0.7 |
| 656 | 36.5 | 6.9 | 0.7 |
| 1064 | 32.0 | 5.6 | 0.7 |
| 1550 | 32.1 | 5.8 | 1.0 |
| 2500 | 27.9 | 4.7 | 0.9 |

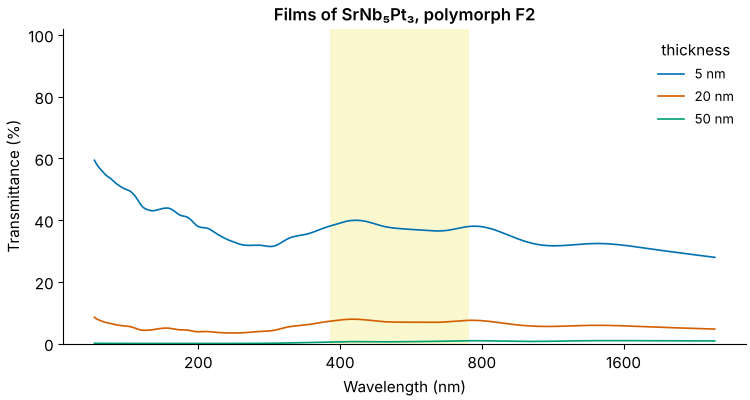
Ordering F2-1 (Pma2). The transmittance of free-standing films of fine grains. Yellow marks the visible range.

#### Error bars

Each value was found again on each mesh alone. Its error bar is their standard deviation. The meshes are close to each other, and all have the same count along a₃, so that covers only part of the sampling's error, and not the smearing, the functional or the assumed damping. Every mesh has the carriers' plasma energies, whose own error is left out.

|  | Value | 5×5×2 | 6×5×2 | 6×6×2 | ± |
| --- | --- | --- | --- | --- | --- |
| Reflectance at 193 nm (%) | 52.9 | 53.0 | 52.9 | 52.9 | 0.1 |
| Reflectance at 450 nm (%) | 54.8 | 55.5 | 54.1 | 54.8 | 0.7 |
| Reflectance at 589 nm (%) | 60.4 | 60.7 | 60.1 | 60.6 | 0.4 |
| Reflectance at 1550 nm (%) | 74.5 | 74.5 | 73.5 | 75.4 | 0.9 |

### Ordering F2-4 (Pm)

#### Set-up

The cell has 36 atoms, and these vectors in Å, which fix the axes x, y and z and all fractional coordinates: a₁ = (0.0000, -4.6397, 0.0000); a₂ = (-4.8002, 0.0000, 0.0000); a₃ = (0.1013, 0.0000, -29.8724). The ground state is that of r²SCAN+rVV10 in VASP, at 600 eV on a 7×7×1 mesh, with 516 valence electrons.

```
       N       E                     dE             d eps       ncg     rms          rms(c)
DAV:   1     0.664223630268E+04    0.66422E+04   -0.35977E+05  9880   0.214E+03
DAV:   2    -0.757374851881E+03   -0.73996E+04   -0.72433E+04 13280   0.931E+02
DAV:   3    -0.155720409396E+04   -0.79983E+03   -0.77666E+03 15760   0.268E+02
DAV:   4    -0.160901292397E+04   -0.51809E+02   -0.48758E+02 15112   0.600E+01
DAV:   5    -0.161490765701E+04   -0.58947E+01   -0.55889E+01 15856   0.162E+01
DAV:   6    -0.161580756384E+04   -0.89991E+00   -0.85504E+00 15512   0.436E+00    0.595E+02
DAV:   7    -0.123692028479E+04    0.37889E+03   -0.90423E+01 12512   0.283E+01    0.398E+02
DAV:   8    -0.126151685745E+04   -0.24597E+02   -0.11704E+02 13096   0.289E+01    0.306E+02
DAV:   9    -0.122902641229E+04    0.32490E+02   -0.94363E+01 12888   0.256E+01    0.241E+02
DAV:  10    -0.123837261836E+04   -0.93462E+01   -0.12242E+02 12704   0.280E+01    0.659E+01
DAV:  11    -0.123422553758E+04    0.41471E+01   -0.46678E+01 12220   0.159E+01    0.541E+01
DAV:  12    -0.123626867723E+04   -0.20431E+01   -0.14764E+01 13360   0.955E+00    0.862E+01
DAV:  13    -0.123362545995E+04    0.26432E+01   -0.31541E+00 13328   0.426E+00    0.832E+01
DAV:  14    -0.123126661646E+04    0.23588E+01   -0.22787E+00 13712   0.322E+00    0.807E+01
DAV:  15    -0.122771923142E+04    0.35474E+01   -0.52836E+00 13376   0.519E+00    0.675E+01
DAV:  16    -0.122629944415E+04    0.14198E+01   -0.29822E+00 14024   0.407E+00    0.569E+01
DAV:  17    -0.122521462237E+04    0.10848E+01   -0.27234E+00 13960   0.470E+00    0.375E+01
DAV:  18    -0.122510274079E+04    0.11188E+00   -0.17739E+00 14176   0.349E+00    0.322E+01
DAV:  19    -0.122500429759E+04    0.98443E-01   -0.53145E-01 13312   0.176E+00    0.301E+01
DAV:  20    -0.122499529175E+04    0.90058E-02   -0.33205E-01 13688   0.117E+00    0.214E+01
DAV:  21    -0.122499936409E+04   -0.40723E-02   -0.66787E-02 14224   0.572E-01    0.196E+01
DAV:  22    -0.122496016046E+04    0.39204E-01   -0.95412E-02 14864   0.881E-01    0.137E+01
DAV:  23    -0.122495657456E+04    0.35859E-02   -0.82576E-02 14680   0.738E-01    0.594E+00
DAV:  24    -0.122495618257E+04    0.39199E-03   -0.12502E-02 13552   0.356E-01    0.325E+00
DAV:  25    -0.122495631639E+04   -0.13382E-03   -0.50504E-03 14824   0.150E-01    0.374E+00
DAV:  26    -0.122495133077E+04    0.49856E-02   -0.61221E-03 13496   0.188E-01    0.360E+00
DAV:  27    -0.122494935199E+04    0.19788E-02   -0.35207E-02 13384   0.495E-01    0.180E+00
DAV:  28    -0.122494878618E+04    0.56582E-03   -0.41295E-03 14064   0.208E-01    0.153E+00
DAV:  29    -0.122494886183E+04   -0.75656E-04   -0.10145E-03 13928   0.872E-02    0.143E+00
DAV:  30    -0.122494697418E+04    0.18877E-02   -0.49775E-03 14440   0.166E-01    0.107E+00
DAV:  31    -0.122494708425E+04   -0.11008E-03   -0.10420E-03 12320   0.796E-02    0.798E-01
DAV:  32    -0.122494702377E+04    0.60483E-04   -0.25936E-04 11936   0.314E-02    0.716E-01
DAV:  33    -0.122494705971E+04   -0.35936E-04   -0.24176E-05  7264   0.151E-02    0.725E-01
DAV:  34    -0.122494703204E+04    0.27664E-04   -0.99236E-06  5824   0.107E-02    0.726E-01
DAV:  35    -0.122494698498E+04    0.47064E-04   -0.29673E-04 12912   0.424E-02    0.700E-01
DAV:  36    -0.122494704370E+04   -0.58723E-04   -0.18236E-04 13416   0.351E-02    0.450E-01
DAV:  37    -0.122494705738E+04   -0.13675E-04   -0.39794E-05  7992   0.167E-02    0.376E-01
DAV:  38    -0.122494701802E+04    0.39361E-04   -0.55561E-05  8440   0.178E-02    0.277E-01
DAV:  39    -0.122494700395E+04    0.14070E-04   -0.81654E-05  9896   0.220E-02    0.212E-01
DAV:  40    -0.122494699212E+04    0.11822E-04   -0.28401E-05  6656   0.150E-02    0.133E-01
DAV:  41    -0.122494698252E+04    0.95984E-05   -0.12779E-05  5384   0.121E-02
   1 F= -.12249470E+04 E0= -.12248910E+04  d E =-.112032E+00
```

Its density was then held while many empty bands were found on other meshes. ε₂ is the sum of the squared dipoles of all the vertical transitions at each energy, broadened by Gaussians of 0.2 eV, and ε₁ follows from it by the Kramers–Kronig relation. This treats electrons and holes as independent, so it has no excitons, no local fields and no transitions that need a phonon. These are the optical run's main settings.

```
ENCUT = 600
NBANDS = 451
ISMEAR = 0
SIGMA = 0.2
METAGGA = R2SCAN
LUSE_VDW = True
BPARAM = 11.95
CPARAM = 0.0093
ICHARG = 11
LOPTICS = True
OMEGAMAX = 120
NEDOS = 12001
CSHIFT = 0.01
```

#### Convergence

Bands cross the Fermi level, so there is no gap, and the free electrons screen light with a plasma energy ωp, which their velocities at the Fermi level set. The run has no spin. Magnetic order or a larger cell, which it doesn't allow, could open a gap. A run is complete up to its top band's lowest level, measured from the Fermi level, and VASP rounds the number of bands up to suit its processors.

On the 4×4×2 mesh VASP gives this tensor of ωp², in eV²:

```
 plasma frequency squared (from intraband transitions)
       7.078       0.000      -0.021
       0.000       4.399       0.000
      -0.021       0.000       0.057
```

On the 5×4×2 mesh VASP gives this tensor of ωp², in eV²:

```
 plasma frequency squared (from intraband transitions)
       8.134       0.000      -0.010
       0.000       5.893       0.000
      -0.010       0.000       0.124
```

On the 5×5×2 mesh VASP gives this tensor of ωp², in eV²:

```
 plasma frequency squared (from intraband transitions)
       5.255       0.000       0.074
       0.000       6.262       0.000
       0.074       0.000       0.132
```

| Mesh | Distinct points | Bands | Complete to (eV) | ωp² along x (eV²) | Along y | Along z |
| --- | --- | --- | --- | --- | --- | --- |
| 4×4×2 | 18 | 464 | 18.16 | 7.08 | 4.40 | 0.06 |
| 5×4×2 | 18 | 464 | 18.16 | 8.13 | 5.89 | 0.12 |
| 5×5×2 | 18 | 464 | 18.16 | 5.25 | 6.26 | 0.13 |

A metal's sums are rough, so the meshes are averaged. The free electrons add −ωp² / (ω (ω + iγ)) to the tensor, with an assumed damping γ of 0.1 eV. VASP's mean ωp² is 4.148 eV², whose root is 2.04 eV.

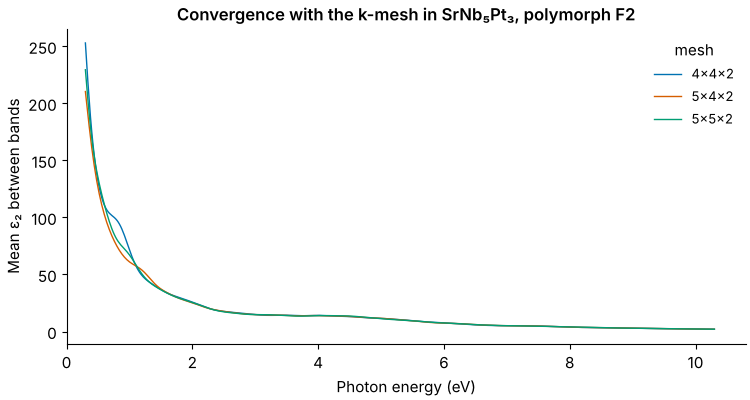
Ordering F2-4 (Pm). The mean ε₂ of transitions between bands on each k-mesh, as calculated, with no shift and no further smoothing.

#### The spectrum

 These are rows of VASP's imaginary part, every 0.1 eV and then every 0.5, on the 5×5×2 mesh, which has only the transitions between bands.

```
  frequency dependent IMAGINARY DIELECTRIC FUNCTION (independent particle, no local field effects) density-density
     E(ev)      X         Y         Z
    0.100000  282.213784  270.024127  109.259625
    0.200000  347.227706  338.801163  160.098955
    0.300000  262.570224  265.853906  159.934265
    0.400000  179.486111  187.420821  143.458595
    0.500000  136.860085  141.525747  126.248595
    0.600000  112.013389  113.696197  109.121453
    0.700000   91.671533   94.721838   93.174152
    0.800000   77.200214   83.486932   81.519402
    0.900000   69.431221   77.204720   74.212196
    1.000000   63.218566   70.379753   67.926941
    1.100000   54.628388   61.041739   60.629584
    1.200000   45.716561   52.134393   53.274765
    1.300000   39.151330   45.913258   47.369356
    1.400000   34.598212   41.727813   43.335550
    1.500000   31.027419   38.039255   40.670127
    1.600000   28.195807   34.045066   38.627421
    1.700000   26.158414   30.222847   36.813306
    1.800000   24.733044   27.271753   35.082942
    1.900000   23.623461   25.070551   33.087552
    2.000000   22.611241   23.288737   30.363812
    2.100000   21.411590   21.801393   27.058763
    2.200000   19.906013   20.455905   23.900604
    2.300000   18.398763   19.283784   21.251242
    2.400000   17.313868   18.428976   18.971585
    2.500000   16.767746   17.805592   17.108260
    2.600000   16.441043   17.275794   15.854243
    2.700000   16.005713   16.771645   15.040790
    2.800000   15.503859   16.272290   14.381571
    2.900000   15.136695   15.869151   13.942121
    3.000000   14.974939   15.622432   13.867281
    3.100000   14.867716   15.432827   14.055891
    3.200000   14.615991   15.170228   14.338205
    3.300000   14.232123   14.808246   14.519658
    3.400000   13.867651   14.444415   14.394327
    3.500000   13.589289   14.131120   14.030850
    3.600000   13.406681   13.801817   13.714103
    3.700000   13.396451   13.491990   13.638035
    3.800000   13.566245   13.329026   13.856819
    3.900000   13.736088   13.284274   14.310679
    4.000000   13.705387   13.267522   14.815760
    4.100000   13.435125   13.285042   15.162521
    4.200000   13.107841   13.328069   15.279492
    4.300000   12.962820   13.355107   15.219196
    4.400000   13.014911   13.323411   14.984846
    4.500000   13.040524   13.154896   14.554419
    4.600000   12.821432   12.819831   14.033724
    4.700000   12.332286   12.386331   13.543624
    4.800000   11.727120   11.936972   13.063170
    4.900000   11.172653   11.515371   12.510114
    5.000000   10.727898   11.127745   11.881960
    5.100000   10.359122   10.759878   11.282775
    5.200000   10.013542   10.428363   10.776519
    5.300000    9.721038   10.166293   10.310436
    5.400000    9.513081    9.923415    9.858862
    5.500000    9.252062    9.582293    9.439568
    5.600000    8.786070    9.112102    9.015175
    5.700000    8.188092    8.615562    8.582261
    5.800000    7.675570    8.167733    8.233349
    5.900000    7.363405    7.739444    8.036212
    6.000000    7.167171    7.319245    7.947297
    6.100000    6.962530    6.968015    7.808381
    6.200000    6.731871    6.731039    7.460179
    6.300000    6.494935    6.566557    6.927705
    6.400000    6.246876    6.380555    6.380148
    6.500000    5.999273    6.140055    5.945920
    6.600000    5.774247    5.902666    5.649409
    6.700000    5.566058    5.690137    5.431637
    6.800000    5.376388    5.474977    5.216905
    6.900000    5.251165    5.311255    4.999722
    7.000000    5.209253    5.251756    4.825991
    7.100000    5.190386    5.209090    4.717422
    7.200000    5.129079    5.099061    4.667896
    7.300000    5.011939    4.944946    4.664914
    7.400000    4.844376    4.770161    4.690471
    7.500000    4.634616    4.583067    4.719341
    7.600000    4.405027    4.422720    4.723452
    7.700000    4.179293    4.309994    4.669702
    7.800000    3.974542    4.224062    4.513520
    7.900000    3.798124    4.138979    4.277580
    8.000000    3.644836    4.030296    4.087015
    8.100000    3.511668    3.874300    4.003815
    8.200000    3.397369    3.682229    3.954282
    8.300000    3.278843    3.506892    3.874908
    8.400000    3.133054    3.387415    3.755651
    8.500000    2.989371    3.302622    3.582814
    8.600000    2.901012    3.198545    3.389816
    8.700000    2.886558    3.067123    3.245577
    8.800000    2.918955    2.948700    3.146292
    8.900000    2.950769    2.855227    3.034654
    9.000000    2.953321    2.755891    2.900499
    9.100000    2.924225    2.639175    2.780027
    9.200000    2.874011    2.532295    2.688531
    9.300000    2.815806    2.456131    2.616046
    9.400000    2.757274    2.400467    2.558970
    9.500000    2.685081    2.349083    2.523658
    9.600000    2.569558    2.296611    2.505908
    9.700000    2.415758    2.244858    2.469811
    9.800000    2.271549    2.198596    2.382362
    9.900000    2.173814    2.150320    2.268638
   10.000000    2.127694    2.085078    2.175661
   10.100000    2.116261    2.013138    2.100895
   10.200000    2.109856    1.967633    2.013789
   10.300000    2.084541    1.964764    1.918517
   10.500000    1.964430    1.965080    1.791194
   11.000000    1.593685    1.490012    1.786217
   11.500000    1.506061    1.401254    1.675318
   12.000000    1.644093    1.571058    1.733228
   12.500000    1.796558    1.831340    1.643263
   13.000000    1.627371    1.838814    1.643829
   13.500000    1.640044    1.601751    1.650966
   14.000000    1.563276    1.589658    1.649823
   14.500000    1.766897    1.655710    1.800645
   15.000000    1.894892    1.780609    1.937408
   15.500000    1.994747    1.760644    1.853325
   16.000000    2.038505    1.725879    1.859039
   16.500000    2.040232    1.821295    1.791534
   17.000000    1.891560    1.750209    1.635167
   17.500000    1.673062    1.622016    1.639395
   18.000000    1.527604    1.489551    1.430928
```

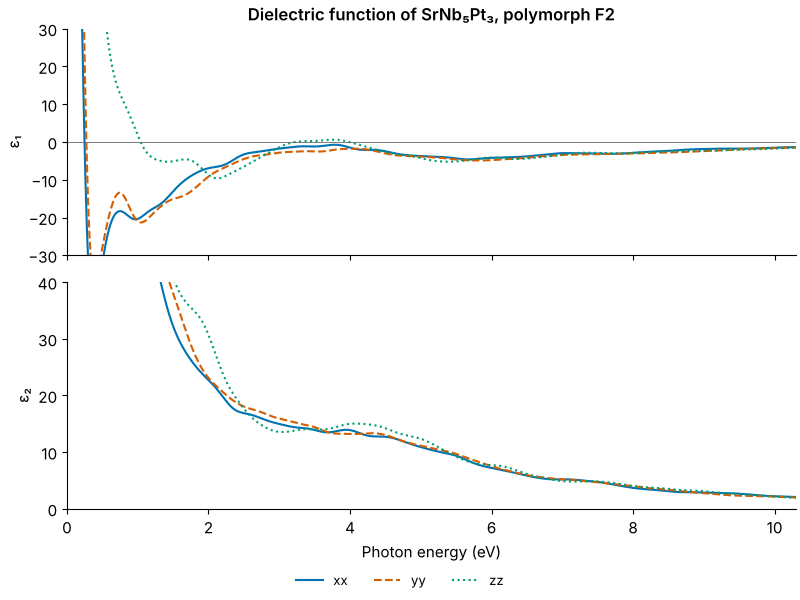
Ordering F2-4 (Pm). The real (top) and imaginary (bottom) diagonal parts of the dielectric tensor from independent transitions in r²SCAN+rVV10, with the free electrons' term. It is drawn from 0.1 eV, with the scales cut.

The table gives the tensor that results, in the axes above, each value as a mean over 0.02 eV. The complex index is n + ik = √ε, the absorption coefficient is α = 4πk/λ, and the reflectance face on is |(√ε − 1)/(√ε + 1)|². In the table n, k and α are those of the mean of the tensor's diagonal, and R is the mean over its three principal polarisations.

| Energy (eV) | ε₁ xx | ε₁ yy | ε₁ zz | ε₂ xx | ε₂ yy | ε₂ zz | n | k | α (1/µm) | R (%) |
| --- | --- | --- | --- | --- | --- | --- | --- | --- | --- | --- |
| 0.2 | 44.44 | 82.73 | 179.35 | 402.42 | 421.18 | 148.25 | 14.864 | 10.897 | 22.09 | 83.5 |
| 0.3 | -31.68 | -16.59 | 116.00 | 280.39 | 297.23 | 156.64 | 11.584 | 10.564 | 32.12 | 82.7 |
| 0.4 | -44.16 | -36.19 | 70.81 | 183.83 | 197.04 | 144.98 | 9.277 | 9.447 | 38.30 | 81.2 |
| 0.5 | -32.22 | -27.99 | 41.55 | 132.61 | 142.90 | 127.01 | 8.003 | 8.383 | 42.48 | 79.2 |
| 0.6 | -22.70 | -19.15 | 24.23 | 107.51 | 114.88 | 108.56 | 7.232 | 7.627 | 46.38 | 77.3 |
| 0.7 | -18.71 | -14.03 | 15.35 | 93.00 | 99.93 | 93.16 | 6.699 | 7.118 | 50.50 | 75.8 |
| 0.8 | -18.63 | -14.19 | 10.66 | 82.29 | 90.95 | 82.45 | 6.252 | 6.817 | 55.27 | 74.9 |
| 0.9 | -20.05 | -18.01 | 6.45 | 72.01 | 81.80 | 75.19 | 5.767 | 6.618 | 60.37 | 74.4 |
| 1.0 | -20.37 | -20.99 | 1.75 | 61.87 | 70.73 | 68.63 | 5.252 | 6.386 | 64.73 | 73.9 |
| 1.1 | -19.16 | -20.96 | -2.06 | 53.44 | 60.23 | 61.54 | 4.797 | 6.088 | 67.88 | 73.1 |
| 1.2 | -17.82 | -19.27 | -4.08 | 46.99 | 52.21 | 54.78 | 4.439 | 5.781 | 70.32 | 72.0 |
| 1.3 | -16.72 | -17.48 | -4.91 | 41.33 | 46.31 | 49.18 | 4.147 | 5.499 | 72.45 | 71.0 |
| 1.4 | -15.14 | -16.02 | -5.24 | 36.23 | 41.77 | 44.59 | 3.905 | 5.232 | 74.25 | 69.9 |
| 1.5 | -13.10 | -15.12 | -5.13 | 32.23 | 38.03 | 40.78 | 3.710 | 4.988 | 75.84 | 68.7 |
| 1.6 | -11.18 | -14.58 | -4.74 | 29.35 | 34.38 | 37.97 | 3.552 | 4.773 | 77.40 | 67.6 |
| 1.7 | -9.65 | -13.75 | -4.62 | 27.20 | 30.69 | 36.18 | 3.419 | 4.586 | 79.01 | 66.6 |
| 1.8 | -8.48 | -12.37 | -5.34 | 25.45 | 27.42 | 34.91 | 3.302 | 4.431 | 80.83 | 65.6 |
| 1.9 | -7.56 | -10.73 | -6.91 | 23.98 | 24.90 | 33.30 | 3.182 | 4.304 | 82.89 | 64.8 |
| 2.0 | -6.95 | -9.17 | -8.65 | 22.72 | 23.09 | 30.69 | 3.045 | 4.187 | 84.87 | 64.0 |
| 2.1 | -6.62 | -7.94 | -9.59 | 21.39 | 21.78 | 27.27 | 2.896 | 4.054 | 86.29 | 63.2 |
| 2.2 | -6.21 | -7.01 | -9.36 | 19.80 | 20.64 | 23.92 | 2.758 | 3.890 | 86.73 | 62.2 |
| 2.3 | -5.35 | -6.15 | -8.46 | 18.27 | 19.56 | 21.31 | 2.660 | 3.705 | 86.37 | 60.7 |
| 2.4 | -4.20 | -5.30 | -7.49 | 17.28 | 18.68 | 19.34 | 2.610 | 3.532 | 85.91 | 59.0 |
| 2.5 | -3.30 | -4.52 | -6.55 | 16.87 | 18.04 | 17.68 | 2.587 | 3.388 | 85.86 | 57.5 |
| 2.6 | -2.85 | -3.93 | -5.51 | 16.60 | 17.61 | 16.27 | 2.571 | 3.272 | 86.23 | 56.2 |
| 2.7 | -2.60 | -3.59 | -4.43 | 16.17 | 17.25 | 15.19 | 2.554 | 3.172 | 86.81 | 55.0 |
| 2.8 | -2.31 | -3.38 | -3.39 | 15.69 | 16.78 | 14.39 | 2.538 | 3.077 | 87.33 | 53.8 |
| 2.9 | -2.01 | -3.11 | -2.37 | 15.29 | 16.29 | 13.83 | 2.534 | 2.986 | 87.77 | 52.6 |
| 3.0 | -1.75 | -2.83 | -1.40 | 14.96 | 15.92 | 13.56 | 2.545 | 2.910 | 88.50 | 51.5 |
| 3.1 | -1.53 | -2.67 | -0.61 | 14.67 | 15.63 | 13.57 | 2.560 | 2.856 | 89.74 | 50.8 |
| 3.2 | -1.32 | -2.58 | -0.08 | 14.42 | 15.30 | 13.76 | 2.571 | 2.818 | 91.40 | 50.3 |
| 3.3 | -1.16 | -2.48 | 0.15 | 14.28 | 14.98 | 13.98 | 2.578 | 2.795 | 93.48 | 50.0 |
| 3.4 | -1.16 | -2.45 | 0.20 | 14.15 | 14.72 | 14.05 | 2.571 | 2.783 | 95.90 | 49.9 |
| 3.5 | -1.20 | -2.51 | 0.26 | 13.89 | 14.39 | 14.01 | 2.549 | 2.766 | 98.10 | 49.7 |
| 3.6 | -1.08 | -2.52 | 0.41 | 13.59 | 13.91 | 13.98 | 2.530 | 2.732 | 99.70 | 49.3 |
| 3.7 | -0.84 | -2.30 | 0.57 | 13.49 | 13.47 | 14.11 | 2.536 | 2.699 | 101.22 | 48.9 |
| 3.8 | -0.74 | -2.00 | 0.60 | 13.66 | 13.26 | 14.41 | 2.558 | 2.694 | 103.74 | 48.8 |
| 3.9 | -0.99 | -1.85 | 0.38 | 13.90 | 13.23 | 14.75 | 2.565 | 2.721 | 107.54 | 49.1 |
| 4.0 | -1.50 | -1.81 | -0.06 | 13.88 | 13.19 | 14.98 | 2.543 | 2.756 | 111.72 | 49.6 |
| 4.1 | -1.95 | -1.80 | -0.59 | 13.51 | 13.20 | 15.03 | 2.504 | 2.778 | 115.44 | 50.0 |
| 4.2 | -2.10 | -1.91 | -1.10 | 13.06 | 13.27 | 14.96 | 2.466 | 2.790 | 118.78 | 50.2 |
| 4.3 | -2.09 | -2.19 | -1.62 | 12.80 | 13.34 | 14.82 | 2.432 | 2.807 | 122.34 | 50.5 |
| 4.4 | -2.17 | -2.60 | -2.18 | 12.75 | 13.26 | 14.59 | 2.389 | 2.833 | 126.33 | 51.0 |
| 4.5 | -2.47 | -3.04 | -2.71 | 12.70 | 13.01 | 14.21 | 2.329 | 2.857 | 130.31 | 51.6 |
| 4.6 | -2.88 | -3.40 | -3.10 | 12.50 | 12.61 | 13.72 | 2.257 | 2.867 | 133.68 | 52.1 |
| 4.7 | -3.25 | -3.62 | -3.34 | 12.12 | 12.14 | 13.28 | 2.187 | 2.861 | 136.30 | 52.3 |
| 4.8 | -3.49 | -3.72 | -3.55 | 11.68 | 11.73 | 12.96 | 2.128 | 2.848 | 138.56 | 52.4 |
| 4.9 | -3.63 | -3.78 | -3.85 | 11.26 | 11.40 | 12.70 | 2.075 | 2.839 | 141.00 | 52.6 |
| 5.0 | -3.73 | -3.87 | -4.28 | 10.88 | 11.12 | 12.35 | 2.020 | 2.835 | 143.68 | 52.9 |
| 5.1 | -3.83 | -3.98 | -4.71 | 10.54 | 10.84 | 11.84 | 1.957 | 2.829 | 146.23 | 53.2 |
| 5.2 | -3.90 | -4.10 | -5.02 | 10.21 | 10.57 | 11.19 | 1.893 | 2.815 | 148.36 | 53.5 |
| 5.3 | -3.99 | -4.23 | -5.18 | 9.94 | 10.32 | 10.51 | 1.833 | 2.798 | 150.29 | 53.7 |
| 5.4 | -4.14 | -4.44 | -5.23 | 9.68 | 10.05 | 9.85 | 1.772 | 2.782 | 152.27 | 54.0 |
| 5.5 | -4.37 | -4.66 | -5.16 | 9.36 | 9.68 | 9.21 | 1.704 | 2.763 | 154.01 | 54.4 |
| 5.6 | -4.57 | -4.82 | -4.98 | 8.88 | 9.23 | 8.64 | 1.633 | 2.730 | 154.97 | 54.6 |
| 5.7 | -4.62 | -4.87 | -4.72 | 8.31 | 8.77 | 8.19 | 1.570 | 2.683 | 155.02 | 54.5 |
| 5.8 | -4.50 | -4.89 | -4.43 | 7.82 | 8.35 | 7.90 | 1.524 | 2.632 | 154.75 | 54.1 |
| 5.9 | -4.33 | -4.89 | -4.21 | 7.47 | 7.92 | 7.76 | 1.491 | 2.588 | 154.76 | 53.8 |
| 6.0 | -4.21 | -4.82 | -4.13 | 7.20 | 7.50 | 7.69 | 1.461 | 2.554 | 155.30 | 53.5 |
| 6.1 | -4.13 | -4.70 | -4.20 | 6.95 | 7.13 | 7.60 | 1.429 | 2.528 | 156.27 | 53.5 |
| 6.2 | -4.07 | -4.58 | -4.37 | 6.69 | 6.81 | 7.39 | 1.390 | 2.505 | 157.39 | 53.6 |
| 6.3 | -4.02 | -4.47 | -4.51 | 6.42 | 6.51 | 7.01 | 1.342 | 2.477 | 158.15 | 53.8 |
| 6.4 | -3.94 | -4.35 | -4.51 | 6.12 | 6.21 | 6.56 | 1.291 | 2.437 | 158.06 | 53.8 |
| 6.5 | -3.81 | -4.18 | -4.39 | 5.83 | 5.93 | 6.13 | 1.250 | 2.385 | 157.13 | 53.5 |
| 6.6 | -3.64 | -3.99 | -4.20 | 5.58 | 5.71 | 5.79 | 1.222 | 2.332 | 155.97 | 52.9 |
| 6.7 | -3.46 | -3.82 | -4.02 | 5.38 | 5.56 | 5.53 | 1.202 | 2.283 | 155.04 | 52.2 |
| 6.8 | -3.26 | -3.69 | -3.84 | 5.23 | 5.41 | 5.28 | 1.186 | 2.237 | 154.19 | 51.5 |
| 6.9 | -3.07 | -3.56 | -3.63 | 5.17 | 5.28 | 5.04 | 1.178 | 2.192 | 153.32 | 50.7 |
| 7.0 | -2.96 | -3.43 | -3.38 | 5.18 | 5.19 | 4.87 | 1.178 | 2.156 | 152.94 | 49.8 |
| 7.1 | -2.96 | -3.37 | -3.13 | 5.17 | 5.12 | 4.80 | 1.180 | 2.132 | 153.42 | 49.2 |
| 7.2 | -3.00 | -3.34 | -2.95 | 5.09 | 5.02 | 4.81 | 1.176 | 2.116 | 154.41 | 48.9 |
| 7.3 | -3.02 | -3.31 | -2.85 | 4.98 | 4.90 | 4.85 | 1.167 | 2.103 | 155.58 | 48.8 |
| 7.4 | -3.03 | -3.26 | -2.85 | 4.86 | 4.78 | 4.87 | 1.155 | 2.094 | 157.04 | 48.8 |
| 7.5 | -3.07 | -3.23 | -2.91 | 4.73 | 4.66 | 4.83 | 1.135 | 2.088 | 158.71 | 49.1 |
| 7.6 | -3.12 | -3.21 | -2.96 | 4.55 | 4.53 | 4.72 | 1.107 | 2.078 | 160.09 | 49.5 |
| 7.7 | -3.13 | -3.17 | -3.00 | 4.33 | 4.39 | 4.59 | 1.075 | 2.063 | 161.00 | 49.8 |
| 7.8 | -3.09 | -3.13 | -3.04 | 4.09 | 4.27 | 4.42 | 1.042 | 2.043 | 161.50 | 50.1 |
| 7.9 | -3.01 | -3.10 | -3.02 | 3.87 | 4.15 | 4.18 | 1.009 | 2.015 | 161.37 | 50.2 |
| 8.0 | -2.89 | -3.09 | -2.91 | 3.68 | 4.01 | 3.98 | 0.981 | 1.981 | 160.65 | 50.0 |
| 8.1 | -2.75 | -3.06 | -2.78 | 3.53 | 3.83 | 3.86 | 0.961 | 1.946 | 159.77 | 49.6 |
| 8.2 | -2.63 | -2.97 | -2.69 | 3.43 | 3.66 | 3.77 | 0.946 | 1.913 | 159.01 | 49.2 |
| 8.3 | -2.55 | -2.87 | -2.62 | 3.33 | 3.55 | 3.70 | 0.935 | 1.886 | 158.62 | 48.8 |
| 8.4 | -2.48 | -2.81 | -2.59 | 3.21 | 3.46 | 3.62 | 0.921 | 1.864 | 158.66 | 48.6 |
| 8.5 | -2.37 | -2.78 | -2.56 | 3.08 | 3.36 | 3.50 | 0.900 | 1.839 | 158.45 | 48.5 |
| 8.6 | -2.23 | -2.74 | -2.49 | 2.97 | 3.21 | 3.37 | 0.881 | 1.807 | 157.47 | 48.2 |
| 8.7 | -2.09 | -2.66 | -2.40 | 2.92 | 3.07 | 3.28 | 0.872 | 1.772 | 156.26 | 47.5 |
| 8.8 | -1.98 | -2.56 | -2.33 | 2.91 | 2.96 | 3.24 | 0.869 | 1.746 | 155.70 | 46.8 |
| 8.9 | -1.91 | -2.49 | -2.31 | 2.89 | 2.87 | 3.18 | 0.863 | 1.728 | 155.84 | 46.5 |
| 9.0 | -1.86 | -2.43 | -2.31 | 2.86 | 2.77 | 3.09 | 0.850 | 1.711 | 156.04 | 46.4 |
| 9.1 | -1.81 | -2.37 | -2.29 | 2.83 | 2.66 | 2.96 | 0.834 | 1.689 | 155.79 | 46.3 |
| 9.2 | -1.78 | -2.28 | -2.23 | 2.81 | 2.54 | 2.84 | 0.820 | 1.664 | 155.16 | 46.1 |
| 9.3 | -1.76 | -2.18 | -2.15 | 2.78 | 2.44 | 2.73 | 0.809 | 1.639 | 154.45 | 45.8 |
| 9.4 | -1.77 | -2.06 | -2.08 | 2.73 | 2.36 | 2.65 | 0.799 | 1.615 | 153.83 | 45.4 |
| 9.5 | -1.77 | -1.95 | -2.02 | 2.65 | 2.30 | 2.58 | 0.789 | 1.592 | 153.25 | 45.0 |
| 9.6 | -1.76 | -1.85 | -1.96 | 2.55 | 2.27 | 2.52 | 0.779 | 1.570 | 152.72 | 44.7 |
| 9.7 | -1.73 | -1.77 | -1.92 | 2.44 | 2.24 | 2.45 | 0.767 | 1.548 | 152.14 | 44.4 |
| 9.8 | -1.66 | -1.71 | -1.89 | 2.33 | 2.22 | 2.36 | 0.755 | 1.524 | 151.34 | 44.1 |
| 9.9 | -1.58 | -1.66 | -1.83 | 2.25 | 2.19 | 2.25 | 0.745 | 1.499 | 150.36 | 43.7 |
| 10.0 | -1.50 | -1.63 | -1.76 | 2.20 | 2.15 | 2.15 | 0.735 | 1.473 | 149.31 | 43.3 |
| 10.1 | -1.44 | -1.59 | -1.68 | 2.16 | 2.08 | 2.07 | 0.726 | 1.447 | 148.13 | 42.8 |
| 10.2 | -1.39 | -1.52 | -1.60 | 2.12 | 2.02 | 2.00 | 0.720 | 1.421 | 146.93 | 42.2 |
| 10.5 | -1.30 | -1.41 | -1.34 | 1.94 | 1.94 | 1.76 | 0.694 | 1.353 | 143.98 | 41.0 |
| 11.0 | -0.94 | -1.12 | -0.87 | 1.55 | 1.45 | 1.73 | 0.663 | 1.189 | 132.62 | 36.8 |
| 11.5 | -0.38 | -0.51 | -0.65 | 1.51 | 1.39 | 1.70 | 0.743 | 1.032 | 120.24 | 27.5 |
| 12.0 | -0.22 | -0.16 | -0.36 | 1.62 | 1.54 | 1.75 | 0.839 | 0.975 | 118.55 | 22.5 |
| 12.5 | -0.07 | -0.09 | -0.27 | 1.69 | 1.81 | 1.68 | 0.891 | 0.968 | 122.67 | 21.1 |
| 13.0 | -0.07 | -0.18 | -0.20 | 1.76 | 1.83 | 1.67 | 0.898 | 0.977 | 128.76 | 21.2 |
| 13.5 | 0.01 | -0.21 | -0.02 | 1.68 | 1.68 | 1.60 | 0.889 | 0.929 | 127.14 | 19.8 |
| 14.0 | 0.19 | -0.03 | 0.10 | 1.64 | 1.61 | 1.66 | 0.930 | 0.881 | 124.98 | 17.4 |
| 14.5 | 0.26 | 0.10 | 0.19 | 1.75 | 1.64 | 1.79 | 0.980 | 0.881 | 129.42 | 16.6 |
| 15.0 | 0.32 | 0.12 | 0.11 | 1.85 | 1.74 | 1.93 | 1.008 | 0.912 | 138.73 | 17.2 |
| 15.5 | 0.21 | 0.10 | -0.01 | 2.00 | 1.77 | 1.89 | 0.998 | 0.946 | 148.58 | 18.4 |
| 16.0 | 0.01 | 0.02 | -0.17 | 2.07 | 1.80 | 1.85 | 0.964 | 0.988 | 160.17 | 20.3 |
| 16.5 | -0.11 | -0.04 | -0.19 | 1.95 | 1.78 | 1.76 | 0.928 | 0.987 | 165.07 | 20.9 |
| 17.0 | -0.22 | -0.20 | -0.22 | 1.90 | 1.71 | 1.63 | 0.880 | 0.993 | 171.16 | 22.2 |
| 17.5 | -0.39 | -0.21 | -0.22 | 1.70 | 1.62 | 1.64 | 0.838 | 0.988 | 175.33 | 23.0 |
| 18.0 | -0.32 | -0.25 | -0.26 | 1.53 | 1.50 | 1.48 | 0.790 | 0.950 | 173.31 | 23.0 |

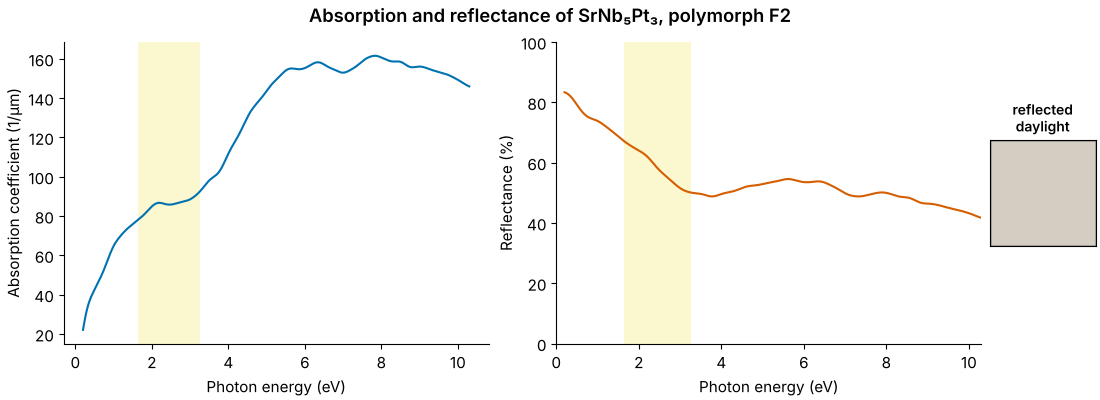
Ordering F2-4 (Pm). The absorption coefficient of the mean permittivity (left), and the reflectance face on as a mean over polarisations, smoothed by 0.05 eV (middle). Yellow marks the visible range. The square is the colour of reflected daylight.

Reflected daylight has the CIELAB coordinates L* 83, a* 0, b* 6, which is pale yellow.

#### Energy loss and films

A fast electron loses energy in proportion to −Im(1/ε), which peaks at a plasmon, where ε₁ passes through zero. A peak at which ε₁ stays far from zero comes from transitions between bands, and the main plasmon can lie above the range shown. Local fields, which are left out, move such peaks. The curve is highest near the end of its range, and isn't reliable there, since local fields can damp such a rise strongly and the calculated bands are running out.

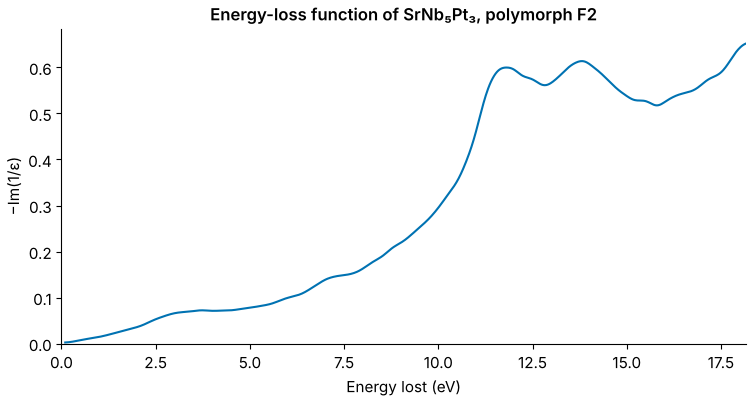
Ordering F2-4 (Pm). The loss function of the mean permittivity, as fast electrons would see it at small angles, smoothed by 0.1 eV.

| Peak (eV) | −Im(1/ε) | ε₁ there | ε₂ there |
| --- | --- | --- | --- |
| 13.80 | 0.61 | 0.02 | 1.62 |

A free-standing film of thickness d passes the share |(1 − r²) e^(iδ) / (1 − r² e^(2iδ))|² of the light, with r = (√ε − 1)/(√ε + 1) and δ = 2π √ε d/λ. The table gives it in %, for the mean permittivity.

| Wavelength (nm) | 5 nm | 20 nm | 50 nm |
| --- | --- | --- | --- |
| 193 | 39.7 | 4.0 | 0.0 |
| 248 | 31.9 | 3.5 | 0.1 |
| 355 | 37.6 | 6.9 | 0.4 |
| 405 | 40.3 | 8.0 | 0.6 |
| 486 | 40.7 | 8.0 | 0.7 |
| 589 | 36.9 | 6.5 | 0.5 |
| 656 | 35.4 | 6.2 | 0.6 |
| 1064 | 30.6 | 5.1 | 0.6 |
| 1550 | 28.7 | 4.9 | 0.8 |
| 2500 | 29.2 | 5.1 | 1.0 |

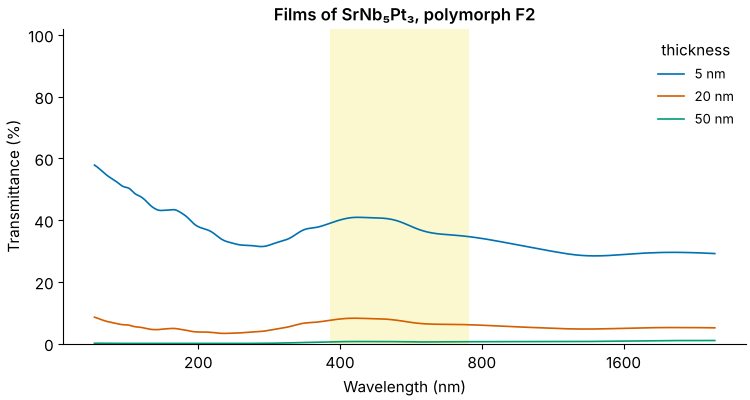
Ordering F2-4 (Pm). The transmittance of free-standing films of fine grains. Yellow marks the visible range.

#### Error bars

Each value was found again on each mesh alone. Its error bar is their standard deviation. The meshes are close to each other, and all have the same count along a₃, so that covers only part of the sampling's error, and not the smearing, the functional or the assumed damping.

|  | Value | 4×4×2 | 5×4×2 | 5×5×2 | ± |
| --- | --- | --- | --- | --- | --- |
| Plasma energy of the free electrons, as a root mean square (eV) | 2.04 | 1.96 | 2.17 | 1.97 | 0.12 |
| Least principal plasma energy (eV) | 0.32 | 0.24 | 0.35 | 0.36 | 0.07 |
| Greatest principal plasma energy (eV) | 2.61 | 2.66 | 2.85 | 2.50 | 0.18 |
| Reflectance at 193 nm (%) | 53.8 | 54.6 | 53.4 | 53.4 | 0.7 |
| Reflectance at 450 nm (%) | 54.4 | 55.3 | 53.9 | 53.9 | 0.8 |
| Reflectance at 589 nm (%) | 63.2 | 64.2 | 62.3 | 63.0 | 0.9 |
| Reflectance at 1550 nm (%) | 74.9 | 75.8 | 74.0 | 74.7 | 0.9 |

### Means over the orderings

The weights are scaled to add to one: 0.987 and 0.013. The spread is the weighted standard deviation, and the error bar is the weighted mean of the orderings' own.

|  | F2-1 (Pma2) | F2-4 (Pm) | Weighted mean | Spread |
| --- | --- | --- | --- | --- |
| Plasma energy of the free electrons, as a root mean square (eV) | 1.84 | 2.04 | 1.85 | 0.02 |
| Least principal plasma energy (eV) | 0.55 | 0.32 | 0.55 | 0.03 |
| Greatest principal plasma energy (eV) | 2.32 | 2.61 | 2.32 | 0.03 |
| Reflectance at 193 nm (%) | 52.9 | 53.8 | 53.0 ± 0.1 | 0.1 |
| Reflectance at 450 nm (%) | 54.8 | 54.4 | 54.8 ± 0.7 | 0.0 |
| Reflectance at 589 nm (%) | 60.4 | 63.2 | 60.5 ± 0.4 | 0.3 |
| Reflectance at 1550 nm (%) | 74.5 | 74.9 | 74.5 ± 0.9 | 0.0 |

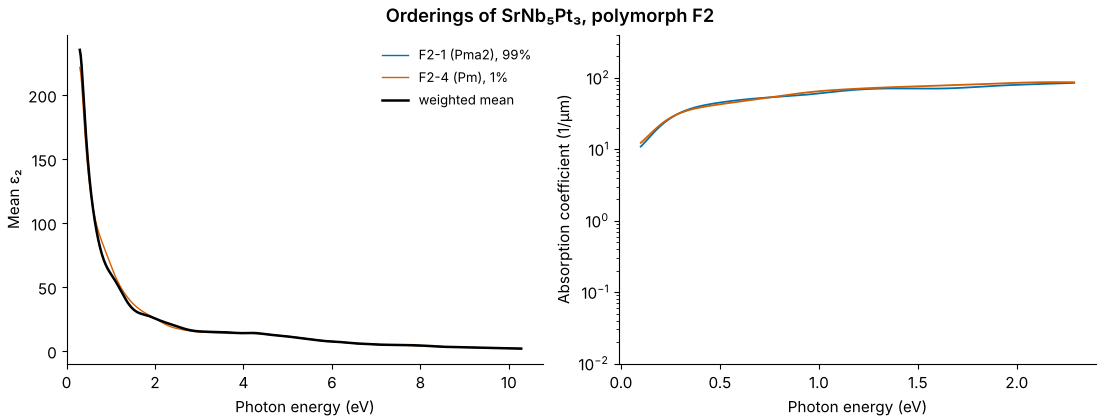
The mean ε₂ of each ordering, with the weight that it stands for at 300 K, and their weighted mean, smoothed by 0.05 eV (left), and each one's absorption near its edge (right). Any shift is each ordering's own.

### Limits

The means and the spread mix two methods: the principal plasma energies are BoltzTraP2's in F2-1 (Pma2) (0.549, 2.127 and 2.321 eV, from a separate interpolation of the bands), and VASP's rougher ones in F2-4 (Pm).

The filling is smeared by 0.2 eV, which lowers the plasma energy of a band not much wider than that. The error bars don't cover it.

Along an axis with only two k-points symmetry can cancel the velocity, so VASP's plasma energy along it is probably too low, and a value near zero isn't a result.

n, k, α, the loss function and the films use the plain mean of ε, which is rough wherever ε₁ has unlike signs along the axes.



Further known sources of error: the limited number of empty bands; the mesh of k-points or wave vectors.

## Fermi surface and conduction of SrNb5Pt3 (F2)

The bands are VASP's, in r²SCAN, with a Hubbard U where the polymorph has one.

The values are those of state F2-1, which stands for 99% of the polymorph at 300 K. The other orderings are left out.

The cell, in Å, is the one relaxed in r²SCAN+rVV10, with 36 atoms. Tensors are in its Cartesian frame.

```
    4.6746     0.0000     0.0000
    0.0000     4.8129     0.0000
    0.0000     0.0000    29.7182
```

The density was found in r²SCAN without spin polarisation or U, in VASP, with plane waves to 500 eV on a 7×7×2 mesh. The density didn't settle in a first try, of 100 steps. The last run stopped on the change in energy, with the density's residual still at 0.048. The levels were then calculated on a 14×14×4 mesh, at 192 distinct points, and BoltzTraP2's Fourier series carried them to a 105×105×21 one. These are the levels of the 8 bands that come nearest to the Fermi level, in eV from VASP's value of it, at the 120 points where one is nearest.

| k | Band 252 | Band 253 | Band 254 | Band 256 | Band 257 | Band 258 | Band 259 | Band 260 |
| --- | --- | --- | --- | --- | --- | --- | --- | --- |
| (0.286, 0.214, 0.5) | −0.440 | −0.358 | −0.328 | −0.208 | −0.131 | −0.025 | 0.000 | 0.015 |
| (0.214, 0.429, 0.5) | −0.436 | −0.383 | −0.208 | −0.131 | −0.043 | 0.000 | 0.030 | 0.183 |
| (0.143, 0.5, 0) | −0.472 | −0.377 | −0.345 | −0.286 | −0.224 | −0.136 | −0.043 | 0.001 |
| (0.214, 0.286, 0.25) | −0.467 | −0.382 | −0.319 | −0.255 | −0.209 | −0.161 | −0.041 | 0.001 |
| (0.357, 0, 0.25) | −0.532 | −0.518 | −0.434 | −0.360 | −0.258 | −0.170 | −0.160 | −0.002 |
| (0, 0, 0.5) | −0.025 | −0.002 | 0.043 | 0.140 | 0.156 | 0.166 | 0.277 | 0.291 |
| (0.286, 0.143, 0.5) | −0.525 | −0.438 | −0.346 | −0.204 | −0.108 | −0.092 | −0.002 | 0.005 |
| (0.357, 0, 0) | −0.540 | −0.519 | −0.450 | −0.355 | −0.259 | −0.176 | −0.150 | 0.003 |
| (0.286, 0.143, 0.25) | −0.530 | −0.436 | −0.366 | −0.204 | −0.105 | −0.089 | −0.003 | 0.007 |
| (0.143, 0.143, 0.5) | −0.322 | −0.183 | −0.141 | −0.103 | −0.084 | −0.049 | −0.003 | 0.168 |
| (0, 0.071, 0) | −0.074 | −0.004 | 0.026 | 0.111 | 0.164 | 0.167 | 0.235 | 0.241 |
| (0.143, 0.143, 0) | −0.231 | −0.207 | −0.147 | −0.096 | −0.075 | −0.048 | −0.004 | 0.064 |
| (0.429, 0.214, 0) | −0.492 | −0.416 | −0.324 | −0.157 | −0.107 | −0.038 | −0.005 | 0.047 |
| (0.286, 0.357, 0) | −0.371 | −0.357 | −0.241 | −0.133 | −0.067 | 0.005 | 0.149 | 0.175 |
| (0, 0.071, 0.25) | −0.075 | −0.005 | 0.030 | 0.111 | 0.163 | 0.167 | 0.235 | 0.245 |
| (0.357, 0.429, 0.25) | −0.303 | −0.217 | −0.176 | −0.076 | −0.005 | 0.063 | 0.171 | 0.279 |
| (0.5, 0.429, 0.25) | −0.362 | −0.251 | −0.251 | −0.146 | 0.005 | 0.018 | 0.230 | 0.257 |
| (0, 0.071, 0.5) | −0.073 | −0.005 | 0.034 | 0.111 | 0.161 | 0.167 | 0.235 | 0.247 |
| (0.429, 0.214, 0.5) | −0.493 | −0.401 | −0.334 | −0.150 | −0.100 | −0.015 | 0.005 | 0.039 |
| (0.071, 0.071, 0) | −0.093 | −0.023 | 0.006 | 0.069 | 0.112 | 0.138 | 0.168 | 0.237 |
| (0.071, 0.143, 0) | −0.242 | −0.203 | −0.135 | −0.061 | −0.006 | 0.111 | 0.115 | 0.242 |
| (0, 0.214, 0) | −0.396 | −0.309 | −0.282 | −0.189 | −0.179 | −0.015 | −0.006 | 0.285 |
| (0.286, 0.214, 0) | −0.446 | −0.363 | −0.335 | −0.183 | −0.125 | −0.051 | 0.006 | 0.022 |
| (0.214, 0.429, 0) | −0.433 | −0.371 | −0.262 | −0.138 | −0.078 | −0.006 | 0.079 | 0.183 |
| (0.214, 0.214, 0.5) | −0.458 | −0.397 | −0.334 | −0.234 | −0.175 | −0.118 | −0.108 | 0.006 |
| (0.286, 0.143, 0) | −0.534 | −0.434 | −0.381 | −0.204 | −0.103 | −0.085 | −0.007 | 0.012 |
| (0, 0, 0.25) | −0.025 | −0.007 | 0.043 | 0.141 | 0.156 | 0.166 | 0.275 | 0.294 |
| (0.071, 0.143, 0.25) | −0.263 | −0.188 | −0.140 | −0.055 | 0.007 | 0.091 | 0.122 | 0.239 |
| (0.286, 0.357, 0.25) | −0.377 | −0.369 | −0.236 | −0.133 | −0.079 | 0.007 | 0.150 | 0.166 |
| (0.214, 0.429, 0.25) | −0.435 | −0.378 | −0.234 | −0.136 | −0.055 | −0.007 | 0.051 | 0.199 |
| (0.071, 0.071, 0.5) | −0.094 | −0.007 | 0.019 | 0.066 | 0.113 | 0.154 | 0.211 | 0.294 |
| (0, 0, 0) | −0.025 | −0.008 | 0.043 | 0.144 | 0.156 | 0.166 | 0.273 | 0.285 |
| (0.143, 0.071, 0) | −0.182 | −0.168 | −0.106 | −0.012 | −0.008 | 0.020 | 0.169 | 0.175 |
| (0.286, 0.071, 0) | −0.538 | −0.478 | −0.374 | −0.308 | −0.090 | −0.065 | −0.008 | 0.066 |
| (0.429, 0.429, 0) | −0.310 | −0.201 | −0.172 | −0.102 | −0.008 | 0.032 | 0.200 | 0.214 |
| (0.286, 0.214, 0.25) | −0.443 | −0.358 | −0.332 | −0.196 | −0.129 | −0.039 | 0.008 | 0.015 |
| (0.143, 0.429, 0.25) | −0.504 | −0.427 | −0.373 | −0.272 | −0.224 | −0.152 | −0.068 | −0.008 |
| (0.357, 0, 0.5) | −0.525 | −0.518 | −0.409 | −0.364 | −0.257 | −0.171 | −0.164 | −0.008 |
| (0.357, 0.214, 0.5) | −0.433 | −0.401 | −0.286 | −0.190 | −0.135 | −0.074 | −0.008 | 0.035 |
| (0.286, 0.357, 0.5) | −0.389 | −0.369 | −0.232 | −0.133 | −0.091 | 0.008 | 0.147 | 0.162 |
| (0.357, 0.071, 0) | −0.550 | −0.521 | −0.439 | −0.338 | −0.272 | −0.186 | −0.075 | −0.009 |
| (0.214, 0.286, 0) | −0.477 | −0.379 | −0.318 | −0.243 | −0.206 | −0.160 | −0.033 | −0.009 |
| (0.071, 0.071, 0.25) | −0.094 | −0.013 | 0.009 | 0.068 | 0.111 | 0.149 | 0.202 | 0.252 |
| (0.429, 0.143, 0.5) | −0.475 | −0.431 | −0.409 | −0.307 | −0.275 | −0.224 | −0.172 | −0.009 |
| (0.143, 0, 0) | −0.198 | −0.118 | −0.050 | 0.010 | 0.048 | 0.116 | 0.192 | 0.203 |
| (0.286, 0.286, 0) | −0.383 | −0.369 | −0.265 | −0.105 | −0.058 | −0.026 | −0.010 | 0.080 |
| (0.357, 0.429, 0) | −0.299 | −0.224 | −0.176 | −0.075 | 0.010 | 0.059 | 0.170 | 0.294 |
| (0.5, 0.429, 0) | −0.386 | −0.239 | −0.239 | −0.150 | 0.010 | 0.010 | 0.244 | 0.244 |
| (0.357, 0.071, 0.25) | −0.543 | −0.488 | −0.435 | −0.348 | −0.277 | −0.183 | −0.084 | −0.010 |
| (0.429, 0.214, 0.25) | −0.493 | −0.408 | −0.330 | −0.154 | −0.104 | −0.023 | 0.010 | 0.027 |
| (0.5, 0.5, 0.25) | −0.354 | −0.141 | −0.141 | −0.106 | 0.010 | 0.010 | 0.135 | 0.135 |
| (0.214, 0.286, 0.5) | −0.453 | −0.384 | −0.330 | −0.257 | −0.212 | −0.164 | −0.046 | 0.010 |
| (0.286, 0.5, 0) | −0.350 | −0.282 | −0.216 | −0.011 | 0.021 | 0.210 | 0.272 | 0.293 |
| (0.286, 0.071, 0.25) | −0.531 | −0.479 | −0.380 | −0.307 | −0.089 | −0.068 | −0.011 | 0.076 |
| (0, 0.214, 0.25) | −0.373 | −0.310 | −0.288 | −0.190 | −0.176 | −0.013 | −0.011 | 0.288 |
| (0.357, 0.143, 0.5) | −0.520 | −0.406 | −0.372 | −0.269 | −0.212 | −0.162 | −0.089 | 0.011 |
| (0.071, 0, 0) | −0.039 | 0.012 | 0.070 | 0.095 | 0.156 | 0.160 | 0.205 | 0.235 |
| (0.429, 0.143, 0.25) | −0.503 | −0.424 | −0.398 | −0.318 | −0.282 | −0.242 | −0.147 | −0.012 |
| (0.357, 0.071, 0.5) | −0.539 | −0.454 | −0.428 | −0.370 | −0.283 | −0.181 | −0.093 | −0.012 |
| (0, 0.214, 0.5) | −0.341 | −0.312 | −0.303 | −0.190 | −0.173 | −0.016 | −0.012 | 0.292 |
| (0.214, 0.143, 0.5) | −0.328 | −0.313 | −0.289 | −0.165 | −0.163 | −0.114 | −0.033 | 0.013 |
| (0.5, 0.214, 0.5) | −0.512 | −0.373 | −0.373 | −0.207 | −0.013 | −0.013 | 0.069 | 0.069 |
| (0.5, 0.429, 0.5) | −0.363 | −0.265 | −0.265 | −0.151 | 0.013 | 0.013 | 0.257 | 0.257 |
| (0.143, 0.429, 0) | −0.526 | −0.436 | −0.397 | −0.276 | −0.219 | −0.144 | −0.064 | 0.014 |
| (0.286, 0.429, 0) | −0.364 | −0.271 | −0.224 | −0.073 | 0.014 | 0.129 | 0.178 | 0.338 |
| (0.143, 0.071, 0.25) | −0.195 | −0.169 | −0.103 | −0.014 | 0.019 | 0.051 | 0.146 | 0.201 |
| (0.214, 0, 0.5) | −0.461 | −0.360 | −0.210 | −0.142 | −0.014 | 0.048 | 0.122 | 0.216 |
| (0.286, 0.071, 0.5) | −0.524 | −0.481 | −0.385 | −0.305 | −0.090 | −0.070 | −0.014 | 0.086 |
| (0.5, 0.5, 0.5) | −0.334 | −0.145 | −0.145 | −0.096 | −0.014 | −0.014 | 0.109 | 0.109 |
| (0.429, 0.143, 0) | −0.512 | −0.424 | −0.391 | −0.333 | −0.301 | −0.233 | −0.134 | −0.015 |
| (0.429, 0.357, 0) | −0.332 | −0.279 | −0.257 | −0.151 | −0.015 | 0.017 | 0.067 | 0.229 |
| (0.357, 0.214, 0.25) | −0.448 | −0.416 | −0.285 | −0.187 | −0.138 | −0.075 | −0.015 | 0.037 |
| (0.429, 0.429, 0.25) | −0.302 | −0.217 | −0.166 | −0.078 | −0.015 | 0.039 | 0.154 | 0.183 |
| (0.071, 0, 0.5) | −0.015 | 0.023 | 0.059 | 0.135 | 0.155 | 0.157 | 0.234 | 0.250 |
| (0.143, 0.071, 0.5) | −0.194 | −0.169 | −0.101 | −0.015 | 0.020 | 0.095 | 0.143 | 0.207 |
| (0.071, 0.214, 0.5) | −0.390 | −0.333 | −0.320 | −0.234 | −0.167 | −0.064 | −0.015 | 0.252 |
| (0, 0.143, 0) | −0.238 | −0.214 | −0.121 | −0.016 | 0.047 | 0.175 | 0.188 | 0.295 |
| (0.071, 0.214, 0) | −0.399 | −0.369 | −0.283 | −0.241 | −0.164 | −0.056 | −0.016 | 0.274 |
| (0.071, 0, 0.25) | −0.026 | 0.016 | 0.061 | 0.125 | 0.155 | 0.158 | 0.232 | 0.245 |
| (0.143, 0.143, 0.25) | −0.281 | −0.191 | −0.146 | −0.098 | −0.079 | −0.038 | −0.016 | 0.107 |
| (0.071, 0.214, 0.25) | −0.393 | −0.358 | −0.298 | −0.240 | −0.165 | −0.060 | −0.016 | 0.260 |
| (0.286, 0.429, 0.25) | −0.366 | −0.276 | −0.223 | −0.077 | 0.016 | 0.130 | 0.180 | 0.343 |
| (0.286, 0.5, 0.25) | −0.354 | −0.289 | −0.216 | −0.016 | 0.025 | 0.211 | 0.270 | 0.297 |
| (0.357, 0.429, 0.5) | −0.309 | −0.211 | −0.175 | −0.079 | −0.016 | 0.067 | 0.174 | 0.258 |
| (0.286, 0.286, 0.25) | −0.378 | −0.373 | −0.268 | −0.111 | −0.075 | −0.035 | −0.017 | 0.083 |
| (0.357, 0.357, 0.25) | −0.318 | −0.255 | −0.187 | −0.093 | −0.044 | 0.017 | 0.161 | 0.198 |
| (0.429, 0.357, 0.25) | −0.333 | −0.282 | −0.244 | −0.151 | −0.017 | 0.018 | 0.061 | 0.221 |
| (0.286, 0.429, 0.5) | −0.369 | −0.281 | −0.222 | −0.081 | 0.018 | 0.131 | 0.183 | 0.348 |
| (0, 0.143, 0.25) | −0.249 | −0.175 | −0.120 | −0.019 | 0.058 | 0.161 | 0.185 | 0.295 |
| (0.357, 0.214, 0) | −0.461 | −0.420 | −0.281 | −0.183 | −0.137 | −0.076 | −0.021 | 0.041 |
| (0.5, 0.5, 0) | −0.359 | −0.131 | −0.131 | −0.123 | 0.021 | 0.021 | 0.175 | 0.175 |
| (0.357, 0.143, 0.25) | −0.489 | −0.424 | −0.381 | −0.266 | −0.236 | −0.150 | −0.077 | 0.021 |
| (0.214, 0.214, 0.25) | −0.460 | −0.398 | −0.336 | −0.217 | −0.171 | −0.117 | −0.108 | −0.021 |
| (0, 0.143, 0.5) | −0.260 | −0.142 | −0.122 | −0.021 | 0.086 | 0.117 | 0.195 | 0.295 |
| (0.429, 0.286, 0.5) | −0.401 | −0.356 | −0.228 | −0.188 | −0.126 | 0.021 | 0.115 | 0.231 |
| (0.357, 0.357, 0.5) | −0.324 | −0.266 | −0.176 | −0.067 | −0.052 | −0.021 | 0.149 | 0.198 |
| (0.286, 0.5, 0.5) | −0.358 | −0.295 | −0.216 | −0.021 | 0.029 | 0.211 | 0.267 | 0.301 |
| (0.214, 0.143, 0.25) | −0.335 | −0.312 | −0.275 | −0.172 | −0.151 | −0.112 | −0.047 | 0.022 |
| (0.5, 0.214, 0.25) | −0.508 | −0.376 | −0.369 | −0.204 | −0.024 | −0.022 | 0.048 | 0.050 |
| (0.429, 0.357, 0.5) | −0.334 | −0.283 | −0.234 | −0.150 | −0.024 | 0.023 | 0.058 | 0.211 |
| (0.5, 0.286, 0) | −0.436 | −0.271 | −0.271 | −0.176 | −0.025 | −0.025 | 0.178 | 0.178 |
| (0.5, 0.286, 0.25) | −0.436 | −0.276 | −0.275 | −0.174 | −0.027 | −0.026 | 0.175 | 0.177 |
| (0.286, 0.286, 0.5) | −0.378 | −0.369 | −0.272 | −0.115 | −0.101 | −0.031 | −0.026 | 0.084 |
| (0.071, 0.429, 0) | −0.632 | −0.516 | −0.408 | −0.347 | −0.273 | −0.231 | −0.130 | −0.027 |
| (0.143, 0.214, 0) | −0.422 | −0.370 | −0.314 | −0.270 | −0.177 | −0.162 | −0.057 | 0.028 |
| (0.5, 0.286, 0.5) | −0.439 | −0.280 | −0.280 | −0.172 | −0.028 | −0.028 | 0.175 | 0.175 |
| (0.429, 0.286, 0.25) | −0.397 | −0.355 | −0.227 | −0.187 | −0.131 | 0.029 | 0.116 | 0.232 |
| (0.143, 0.5, 0.25) | −0.444 | −0.373 | −0.327 | −0.284 | −0.226 | −0.145 | −0.048 | −0.029 |
| (0.214, 0.071, 0.5) | −0.449 | −0.349 | −0.240 | −0.142 | −0.029 | 0.056 | 0.076 | 0.115 |
| (0.071, 0.429, 0.25) | −0.622 | −0.500 | −0.419 | −0.344 | −0.278 | −0.234 | −0.146 | −0.030 |
| (0.214, 0.143, 0) | −0.339 | −0.311 | −0.257 | −0.176 | −0.142 | −0.107 | −0.064 | 0.031 |
| (0.357, 0.143, 0) | −0.467 | −0.442 | −0.387 | −0.260 | −0.254 | −0.145 | −0.065 | 0.031 |
| (0.071, 0.429, 0.5) | −0.605 | −0.462 | −0.445 | −0.337 | −0.288 | −0.238 | −0.160 | −0.031 |
| (0.143, 0.429, 0.5) | −0.493 | −0.403 | −0.346 | −0.283 | −0.212 | −0.170 | −0.071 | −0.031 |
| (0.429, 0.429, 0.5) | −0.288 | −0.227 | −0.167 | −0.056 | −0.031 | 0.048 | 0.116 | 0.159 |
| (0.214, 0.357, 0) | −0.456 | −0.410 | −0.354 | −0.215 | −0.117 | −0.054 | 0.033 | 0.128 |
| (0.286, 0, 0) | −0.495 | −0.468 | −0.445 | −0.262 | −0.154 | −0.063 | −0.035 | 0.094 |
| (0, 0.429, 0) | −0.685 | −0.481 | −0.437 | −0.386 | −0.293 | −0.235 | −0.160 | −0.035 |
| (0.429, 0.5, 0) | −0.293 | −0.251 | −0.216 | −0.079 | 0.035 | 0.044 | 0.164 | 0.288 |
| (0.214, 0.357, 0.25) | −0.455 | −0.396 | −0.352 | −0.222 | −0.128 | −0.053 | 0.035 | 0.121 |

For the density VASP printed:

```
       N       E                     dE             d eps       ncg     rms          rms(c)
DAV:   1     0.573769472009E+04    0.57377E+04   -0.32967E+05 20811   0.182E+03
DAV:   2    -0.884617835820E+03   -0.66223E+04   -0.64508E+04 27609   0.835E+02
DAV:   3    -0.158279275114E+04   -0.69817E+03   -0.67688E+03 32370   0.243E+02
DAV:   4    -0.161924896639E+04   -0.36456E+02   -0.34284E+02 30084   0.498E+01
DAV:   5    -0.162291971408E+04   -0.36707E+01   -0.35116E+01 32523   0.132E+01
DAV:   6    -0.162336281120E+04   -0.44310E+00   -0.42693E+00 31416   0.333E+00    0.570E+02
DAV:   7    -0.124649673019E+04    0.37687E+03   -0.10436E+02 25899   0.255E+01    0.384E+02
DAV:   8    -0.125518643388E+04   -0.86897E+01   -0.82398E+01 27897   0.228E+01    0.307E+02
DAV:   9    -0.123767819457E+04    0.17508E+02   -0.85891E+01 26547   0.205E+01    0.226E+02
DAV:  10    -0.124602458313E+04   -0.83464E+01   -0.12220E+02 26538   0.270E+01    0.576E+01
DAV:  11    -0.124554381259E+04    0.48077E+00   -0.25526E+01 26502   0.119E+01    0.549E+01
DAV:  12    -0.124424644190E+04    0.12974E+01   -0.10558E+01 28833   0.563E+00    0.661E+01
DAV:  13    -0.123963128051E+04    0.46152E+01   -0.89440E+00 27648   0.552E+00    0.586E+01
DAV:  14    -0.123871236820E+04    0.91891E+00   -0.14967E+00 28221   0.299E+00    0.546E+01
DAV:  15    -0.123669341705E+04    0.20190E+01   -0.21758E+00 27627   0.347E+00    0.436E+01
DAV:  16    -0.123526952582E+04    0.14239E+01   -0.65438E+00 27609   0.551E+00    0.492E+01
DAV:  17    -0.123512366891E+04    0.14586E+00   -0.84608E-01 29103   0.228E+00    0.418E+01
DAV:  18    -0.123487962435E+04    0.24404E+00   -0.24777E-01 28734   0.135E+00    0.363E+01
DAV:  19    -0.123469360292E+04    0.18602E+00   -0.76674E-01 30129   0.213E+00    0.287E+01
DAV:  20    -0.123467311005E+04    0.20493E-01   -0.37934E-01 28626   0.163E+00    0.211E+01
DAV:  21    -0.123467914920E+04   -0.60392E-02   -0.99177E-02 28077   0.844E-01    0.147E+01
DAV:  22    -0.123465825486E+04    0.20894E-01   -0.64691E-02 30741   0.570E-01    0.118E+01
DAV:  23    -0.123464912782E+04    0.91270E-02   -0.29132E-02 28617   0.494E-01    0.576E+00
DAV:  24    -0.123464223860E+04    0.68892E-02   -0.21275E-02 26745   0.318E-01    0.280E+00
DAV:  25    -0.123464173995E+04    0.49864E-03   -0.58150E-03 28050   0.175E-01    0.190E+00
DAV:  26    -0.123463968494E+04    0.20550E-02   -0.85777E-03 27942   0.248E-01    0.108E+00
DAV:  27    -0.123463987122E+04   -0.18628E-03   -0.26576E-03 26574   0.134E-01    0.896E-01
DAV:  28    -0.123463942663E+04    0.44459E-03   -0.68798E-04 19887   0.853E-02    0.770E-01
DAV:  29    -0.123463920453E+04    0.22210E-03   -0.99415E-04 22776   0.776E-02    0.725E-01
DAV:  30    -0.123463909122E+04    0.11331E-03   -0.48862E-04 17106   0.553E-02    0.590E-01
DAV:  31    -0.123463909751E+04   -0.62881E-05   -0.16537E-04 12471   0.353E-02    0.480E-01
DAV:  32    -0.123463909229E+04    0.52147E-05   -0.85652E-05 11688   0.332E-02
   1 F= -.12346391E+04 E0= -.12345783E+04  d E =-.121593E+00
```

### The Fermi surface

Counting the electrons on the fine mesh at 300 K puts the Fermi level −1 meV from VASP's. The sheets are:

| Band | Share of the zone filled | States per eV and cell | Speed (10⁶ m/s) | Width (eV) |
| --- | --- | --- | --- | --- |
| 252 | 0.995 | 0.321 | 0.14 | 0.75 |
| 253 | 0.980 | 0.761 | 0.17 | 0.70 |
| 254 | 0.965 | 0.798 | 0.20 | 0.75 |
| 255 | 0.950 | 0.886 | 0.22 | 0.59 |
| 256 | 0.923 | 1.56 | 0.19 | 0.57 |
| 257 | 0.827 | 4.44 | 0.17 | 0.54 |
| 258 | 0.658 | 5.38 | 0.20 | 0.57 |
| 259 | 0.484 | 5.00 | 0.20 | 0.49 |
| 260 | 0.202 | 5.10 | 0.17 | 0.48 |
| 261 | 0.015 | 1.05 | 0.13 | 0.41 |

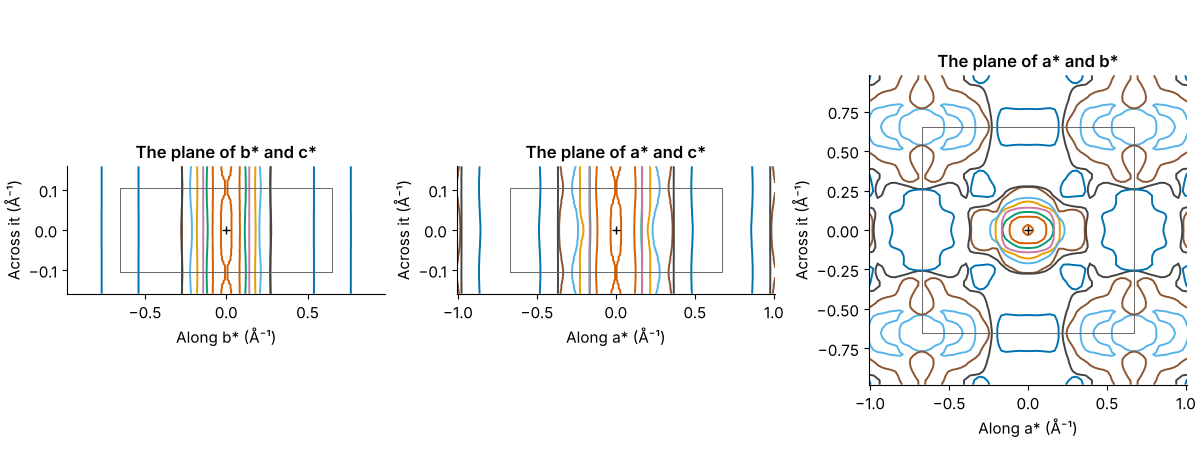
The Fermi surface of SrNb5Pt3 (F2), cut by three planes through Γ, which the cross marks. The grey outline is one cell of the reciprocal lattice, whose a*, b* and c* lie along the Cartesian directions (1.00, 0.00, 0.00), (0.00, 1.00, 0.00) and (0.00, 0.00, 1.00). A long, thin plane is stretched, so its two axes have different scales. Colours tell neighbouring bands apart, and repeat.

### Conduction

With one time τ between collisions, σ/τ = e² ∑ vv (−∂f/∂E) over a unit volume. At 300 K, in 10¹⁹ S/(m s), it is:

```
    9.243     0.000     0.000
    0.000    11.005     0.000
    0.000     0.000     0.616
```

Each principal value gives a plasma energy ħ√(σ/τε₀). With one free path λ instead, σ/λ is the same sum with each term over its speed. In 10¹⁴ S/m² it is:

```
    4.592     0.000     0.000
    0.000     5.024     0.000
    0.000     0.000     0.403
```

10 bands cross the Fermi level, with 0.71 states per eV and atom and a root mean square speed of 0.18×10⁶ m/s. The unscreened plasma energies along the principal axes are 0.55, 2.1 and 2.3 eV. The product of the resistivity and the free path is 30×10⁻¹⁶ Ω m², the inverse of the mean σ/λ, which is for grains side by side.

| T (K) | Fermi level (meV) | States per eV and atom | σ/τ (S/(m s)) | σ/τ on the coarser mesh | S (μV/K) | S on the coarser mesh |
| --- | --- | --- | --- | --- | --- | --- |
| 300 | −1 | 0.708 | 6.95×10¹⁹ | 5.15×10¹⁹ | +6.2 | +8.3 |
| 600 | +4 | 0.697 | 7.19×10¹⁹ | 5.19×10¹⁹ | +7.2 | +12.9 |
| 900 | +9 | 0.709 | 7.30×10¹⁹ | 5.17×10¹⁹ | +7.7 | +14.4 |

### Limits

With the bands that adjoin them, those at the Fermi level span at least 2.4 eV. A large cell folds its bands, so one band's width doesn't show that the electrons are localised. Two bands touch within 0.1 eV of the Fermi level. The Fourier series rounds that crossing, which tends to make the density of states too high and the speeds too low. Spin–orbit coupling, which is strong on Pt, may split bands and reshape the sheets. A mesh twice as coarse, on the same density, changes the mean σ/τ by 26%, and a Fourier series smooths the places where bands cross. Spin–orbit coupling is left out. The time between collisions wasn't calculated, since that needs the coupling to phonons, so no resistivity is predicted. One time for all carriers often gives a metal's Seebeck coefficient the wrong sign.

## Electron–phonon coupling and superconductivity of SrNb5Pt3 in polymorph F2

Structure: F2-1 (Pma2), 36 atoms, which stands for 99% of the polymorph's weight at 300 K; these results are for that ordering alone

Phonons scatter a metal's electrons between states at the Fermi level, and the strength λ of that scattering sets their extra mass and whether they pair. It is λ = N Σ ⟨|∂H/∂q|²⟩/ω², summed over the modes of a supercell, where N is its density of states for one spin, q is a mode's mass-weighted amplitude, and the mean is over pairs of states at the Fermi level.

The modes are sorted by frequency into groups. A group's modes are displaced together, each by A/ω with a random sign, so that the mean square change ΔH of the Hamiltonian is A² times the group's sum, apart from cross terms that average out over patterns of signs. A is set so that no atom moves by more than 0.04 Å. VASP calculates each arrangement forward and reversed. Its Hamiltonian is rebuilt among the states at rest within 2 eV of the Fermi level, from its levels and the overlaps of the smooth orbitals, and ΔH is half the difference of the two.

Gaussians stand for the Fermi surface, and their width is their standard deviation. S is the weighted sum of |ΔH|² over pairs of different states, and P their weight. Pairs that lie too close in wave vector for the supercell to tell apart have the rest of the weight, n² − P, where n is the mesh's own density of states. They take D, the variance of the states' own shifts. So the mean square is [S + (n² − P) D]/n², or S/P where P exceeds n².

The modes are those of the learned potential PET-MAD. The same runs correct their stiffness: r is DFT's restoring work on a group, −Σ F·u over the atoms' forces and displacements, over the potential's, which is A² for each mode. A group's coupling is then λ = N × mean square/(A² r), and its frequency is the potential's times √r.

### The density of states

The electron density of the primitive cell of 36 atoms was converged on a mesh of 6×5×1, in r²SCAN+rVV10:

```
ENCUT = 500
EDIFF = 1.08e-05
NBANDS = 291
ISMEAR = 0
SIGMA = 0.15
METAGGA = R2SCAN
LUSE_VDW = True
BPARAM = 11.95
CPARAM = 0.0093
ISYM = -1
```

```
       N       E                     dE             d eps       ncg     rms          rms(c)
DAV:   1     0.586664878553E+04    0.58666E+04   -0.33094E+05  9486   0.187E+03
DAV:   2    -0.846813411861E+03   -0.67135E+04   -0.65679E+04 12600   0.862E+02
DAV:   3    -0.156615010402E+04   -0.71934E+03   -0.69951E+03 14814   0.253E+02
DAV:   4    -0.160908178281E+04   -0.42932E+02   -0.40102E+02 13851   0.518E+01
DAV:   5    -0.161439627142E+04   -0.53145E+01   -0.50227E+01 14877   0.149E+01
DAV:   6    -0.161522267555E+04   -0.82640E+00   -0.78567E+00 14400   0.398E+00    0.570E+02
DAV:   7    -0.123717299606E+04    0.37805E+03   -0.12064E+02 11781   0.267E+01    0.382E+02
DAV:   8    -0.124392025846E+04   -0.67473E+01   -0.85065E+01 12474   0.236E+01    0.306E+02
DAV:   9    -0.122774409091E+04    0.16176E+02   -0.85028E+01 12006   0.212E+01    0.225E+02
DAV:  10    -0.123901337009E+04   -0.11269E+02   -0.14326E+02 12177   0.293E+01    0.570E+01
DAV:  11    -0.123667158944E+04    0.23418E+01   -0.26405E+01 12357   0.122E+01    0.527E+01
DAV:  12    -0.123550548115E+04    0.11661E+01   -0.94720E+00 13140   0.542E+00    0.602E+01
DAV:  13    -0.123050719746E+04    0.49983E+01   -0.95287E+00 12672   0.550E+00    0.569E+01
DAV:  14    -0.122984642627E+04    0.66077E+00   -0.14732E+00 13293   0.289E+00    0.546E+01
DAV:  15    -0.122780935372E+04    0.20371E+01   -0.17200E+00 12474   0.310E+00    0.450E+01
DAV:  16    -0.122557030618E+04    0.22390E+01   -0.88671E+00 12465   0.629E+00    0.490E+01
DAV:  17    -0.122540092435E+04    0.16938E+00   -0.13961E+00 13797   0.289E+00    0.410E+01
DAV:  18    -0.122520035103E+04    0.20057E+00   -0.15641E-01 12870   0.120E+00    0.381E+01
DAV:  19    -0.122489586573E+04    0.30449E+00   -0.10689E+00 13851   0.251E+00    0.272E+01
DAV:  20    -0.122487120123E+04    0.24664E-01   -0.34287E-01 12969   0.173E+00    0.249E+01
DAV:  21    -0.122488802211E+04   -0.16821E-01   -0.18723E-01 12753   0.105E+00    0.151E+01
DAV:  22    -0.122487375705E+04    0.14265E-01   -0.52710E-02 14400   0.547E-01    0.131E+01
DAV:  23    -0.122485381019E+04    0.19947E-01   -0.58329E-02 14031   0.630E-01    0.789E+00
DAV:  24    -0.122484088826E+04    0.12922E-01   -0.39598E-02 12402   0.559E-01    0.391E+00
DAV:  25    -0.122484025497E+04    0.63330E-03   -0.13592E-02 13257   0.237E-01    0.196E+00
DAV:  26    -0.122483959566E+04    0.65931E-03   -0.22965E-03 12474   0.130E-01    0.179E+00
DAV:  27    -0.122483890683E+04    0.68882E-03   -0.37228E-03 13212   0.170E-01    0.811E-01
DAV:  28    -0.122483898582E+04   -0.78987E-04   -0.23058E-03 13815   0.116E-01    0.625E-01
DAV:  29    -0.122483883322E+04    0.15260E-03   -0.62406E-04 13446   0.740E-02    0.506E-01
DAV:  30    -0.122483870483E+04    0.12839E-03   -0.55813E-04 13590   0.641E-02    0.303E-01
DAV:  31    -0.122483870753E+04   -0.27024E-05   -0.21835E-04 10917   0.395E-02    0.315E-01
DAV:  32    -0.122483870921E+04   -0.16781E-05   -0.39409E-05  7551   0.201E-02
   1 F= -.12248387E+04 E0= -.12246899E+04  d E =-.297635E+00
 E-fermi :   9.7071
```

With that density and the kinetic-energy density held, the levels were found again on a mesh of 11×10×2, where the electrons fill them to 9.7111 eV. That mesh gives:

| Gaussians' width (eV) | States per eV, spin and cell at the Fermi level |
| --- | --- |
| 0.05 | 12.1514 |
| 0.1 | 12.6728 |
| 0.15 | 12.9772 |
| 0.2 | 13.1804 |
| 0.3 | 13.4909 |

With Gaussians of 0.1 eV, from −1 to +1 eV about the Fermi level in steps of 0.05 eV, it is:

```
19.427 19.469 19.032 18.158 17.096 16.165 15.614 15.557 15.938 16.534 17.031 17.181 16.919 16.380 15.812 15.404 15.153 14.870 14.347 13.548 12.673 12.009 11.706 11.676 11.730 11.773 11.809 11.858 11.922 11.999 12.050 11.991 11.843 11.840 12.281 13.222 14.377 15.338 15.850 15.909 15.651
```

λ and the Sommerfeld coefficient take the density of states at 0.05 eV, 0.675 per eV and atom, the narrowest width that agrees within a tenth with the 0.708 of the carriers' calculation, which interpolates the bands and smears them as at 300 K. Their difference is taken as its error, which that choice keeps under a tenth.

### The main supercell, of 36 atoms

Its vectors are 4.67, 4.81 and 29.72 Å long. The potential's phonons, in THz, are:

```
0.65 0.70 0.70 0.73 0.78 1.06 1.09 1.27 1.31 1.32 1.41 1.42 1.42 1.47 1.51 1.72
1.81 1.87 2.06 2.09 2.32 2.35 2.44 2.48 2.50 2.52 2.54 2.63 2.69 2.70 2.78 2.85
2.88 2.97 2.97 3.16 3.21 3.22 3.36 3.41 3.42 3.47 3.47 3.54 3.71 3.75 3.78 3.92
3.92 3.99 4.13 4.19 4.24 4.25 4.44 4.45 4.48 4.56 4.57 4.64 4.65 4.71 4.72 4.74
4.75 4.81 4.88 4.93 4.95 4.97 5.01 5.02 5.11 5.16 5.23 5.30 5.33 5.38 5.38 5.40
5.44 5.53 5.60 5.64 5.65 5.71 5.74 5.76 5.82 5.88 5.90 5.92 5.95 5.97 6.11 6.12
6.14 6.23 6.26 6.28 6.40 6.50 6.56 6.80 6.95
```

| Group | Modes | From (THz) | To (THz) | Geometric mean (THz) | Share on Sr | Share on Nb | Share on Pt |
| --- | --- | --- | --- | --- | --- | --- | --- |
| 1 | 7 | 0.65 | 1.09 | 0.80 | 0.08 | 0.23 | 0.69 |
| 2 | 13 | 1.27 | 2.09 | 1.57 | 0.04 | 0.26 | 0.70 |
| 3 | 24 | 2.32 | 3.54 | 2.88 | 0.18 | 0.27 | 0.54 |
| 4 | 28 | 3.71 | 5.02 | 4.45 | 0.19 | 0.62 | 0.19 |
| 5 | 33 | 5.11 | 6.95 | 5.83 | 0.03 | 0.90 | 0.06 |

At rest, on a 6×5×1 mesh of 15 distinct wave vectors, VASP gave the lines below. Each batch of displaced runs had its own run at rest, so n and P can differ in their last digits from those shown.

```
       N       E                     dE             d eps       ncg     rms          rms(c)
DAV:   1     0.586664877967E+04    0.58666E+04   -0.33094E+05  9486   0.187E+03
DAV:   2    -0.846813417784E+03   -0.67135E+04   -0.65679E+04 12600   0.862E+02
DAV:   3    -0.156615010786E+04   -0.71934E+03   -0.69951E+03 14814   0.253E+02
DAV:   4    -0.160908178725E+04   -0.42932E+02   -0.40102E+02 13851   0.518E+01
DAV:   5    -0.161439627586E+04   -0.53145E+01   -0.50227E+01 14877   0.149E+01
DAV:   6    -0.161522267996E+04   -0.82640E+00   -0.78567E+00 14400   0.398E+00    0.570E+02
DAV:   7    -0.123717299772E+04    0.37805E+03   -0.12064E+02 11781   0.267E+01    0.382E+02
DAV:   8    -0.124392026615E+04   -0.67473E+01   -0.85065E+01 12474   0.236E+01    0.306E+02
DAV:   9    -0.122774409123E+04    0.16176E+02   -0.85028E+01 12006   0.212E+01    0.225E+02
DAV:  10    -0.123901337898E+04   -0.11269E+02   -0.14326E+02 12177   0.293E+01    0.570E+01
DAV:  11    -0.123667159163E+04    0.23418E+01   -0.26405E+01 12357   0.122E+01    0.527E+01
DAV:  12    -0.123550547272E+04    0.11661E+01   -0.94721E+00 13140   0.542E+00    0.602E+01
DAV:  13    -0.123050720545E+04    0.49983E+01   -0.95287E+00 12672   0.550E+00    0.569E+01
DAV:  14    -0.122984643434E+04    0.66077E+00   -0.14732E+00 13293   0.289E+00    0.546E+01
DAV:  15    -0.122780936345E+04    0.20371E+01   -0.17200E+00 12474   0.310E+00    0.450E+01
DAV:  16    -0.122557030769E+04    0.22391E+01   -0.88672E+00 12465   0.629E+00    0.490E+01
DAV:  17    -0.122540092558E+04    0.16938E+00   -0.13961E+00 13797   0.289E+00    0.410E+01
DAV:  18    -0.122520035252E+04    0.20057E+00   -0.15640E-01 12870   0.120E+00    0.381E+01
DAV:  19    -0.122489586571E+04    0.30449E+00   -0.10689E+00 13851   0.251E+00    0.272E+01
DAV:  20    -0.122487120134E+04    0.24664E-01   -0.34288E-01 12969   0.173E+00    0.249E+01
DAV:  21    -0.122488802119E+04   -0.16820E-01   -0.18723E-01 12753   0.105E+00    0.151E+01
DAV:  22    -0.122487375620E+04    0.14265E-01   -0.52711E-02 14400   0.547E-01    0.131E+01
DAV:  23    -0.122485381045E+04    0.19946E-01   -0.58328E-02 14031   0.630E-01    0.789E+00
DAV:  24    -0.122484088825E+04    0.12922E-01   -0.39597E-02 12402   0.559E-01    0.391E+00
DAV:  25    -0.122484025482E+04    0.63342E-03   -0.13593E-02 13257   0.237E-01    0.196E+00
DAV:  26    -0.122483959548E+04    0.65934E-03   -0.22966E-03 12474   0.130E-01    0.179E+00
DAV:  27    -0.122483890671E+04    0.68878E-03   -0.37228E-03 13212   0.170E-01    0.811E-01
DAV:  28    -0.122483898569E+04   -0.78978E-04   -0.23057E-03 13815   0.116E-01    0.625E-01
DAV:  29    -0.122483883309E+04    0.15260E-03   -0.62408E-04 13455   0.740E-02    0.506E-01
DAV:  30    -0.122483870466E+04    0.12843E-03   -0.55816E-04 13590   0.641E-02    0.303E-01
DAV:  31    -0.122483870741E+04   -0.27438E-05   -0.21826E-04 10917   0.395E-02    0.315E-01
DAV:  32    -0.122483870908E+04   -0.16718E-05   -0.39393E-05  7551   0.201E-02
   1 F= -.12248387E+04 E0= -.12246899E+04  d E =-.297635E+00
 E-fermi :   9.7071
```

The root mean square force is 0.021 eV/Å. The levels within 0.45 eV of the Fermi level, measured from it, are:

```
(0.083, −0.4, 0): −0.409 −0.374 −0.334 −0.249 −0.214 −0.131 0.020 0.179 0.401
(0.083, −0.2, 0): −0.383 −0.350 −0.257 −0.236 −0.205 −0.147 −0.047 0.002 0.244 0.267 0.294 0.393
(0.083, 0, 0): −0.396 −0.213 −0.117 −0.042 0.020 0.022 0.058 0.101 0.142 0.154 0.179 0.208 0.248 0.366 0.394 0.400 0.432
(0.083, 0.2, 0): −0.383 −0.350 −0.257 −0.236 −0.205 −0.147 −0.047 0.002 0.244 0.267 0.294 0.393
(0.083, 0.4, 0): −0.409 −0.374 −0.334 −0.249 −0.214 −0.131 0.020 0.179 0.401
(0.25, −0.4, 0): −0.408 −0.321 −0.235 −0.178 −0.153 −0.004 0.044 0.103 0.176 0.266 0.313 0.404
(0.25, −0.2, 0): −0.408 −0.316 −0.248 −0.212 −0.150 −0.127 −0.057 0.009 0.050 0.077 0.120 0.223 0.336
(0.25, 0, 0): −0.434 −0.347 −0.296 −0.212 −0.070 −0.041 0.053 0.189 0.283 0.357 0.370
(0.25, 0.2, 0): −0.408 −0.316 −0.248 −0.212 −0.150 −0.127 −0.057 0.009 0.050 0.077 0.120 0.223 0.336
(0.25, 0.4, 0): −0.408 −0.321 −0.235 −0.178 −0.153 −0.004 0.044 0.103 0.176 0.266 0.313 0.404
(0.417, −0.4, 0): −0.377 −0.313 −0.309 −0.221 −0.197 −0.121 −0.108 −0.022 0.013 0.153 0.242 0.271 0.400
(0.417, −0.2, 0): −0.428 −0.340 −0.263 −0.187 −0.153 −0.094 −0.038 0.007 0.163 0.206 0.308
(0.417, 0, 0): −0.364 −0.357 −0.269 −0.193 −0.099 0.104 0.446
(0.417, 0.2, 0): −0.428 −0.340 −0.263 −0.187 −0.153 −0.094 −0.038 0.007 0.163 0.206 0.308
(0.417, 0.4, 0): −0.377 −0.313 −0.309 −0.221 −0.197 −0.121 −0.108 −0.022 0.013 0.153 0.242 0.271 0.400
```

With Gaussians of 0.15 eV this mesh has n = 13.3330 states per eV and spin, and its pairs of different states have the weight P = 170.1761 per eV².

As an example of the elements, these are the sizes in meV of pattern 1's ΔH among the levels nearest the Fermi level at (0.083, 0, 0), which lie at −0.117, −0.042, 0.020, 0.022, 0.058 and 0.101 eV:

```
Group 1
   3.14    2.47    4.47    0.29    0.14    2.58
   2.47    0.68    4.63    0.35    1.24    1.80
   4.47    4.63    5.74    1.33    0.36    3.76
   0.29    0.35    1.33    1.80    0.86    1.53
   0.14    1.24    0.36    0.86    0.74    0.58
   2.58    1.80    3.76    1.53    0.58    0.80
Group 2
   2.22    2.73    2.20    0.43    2.10    3.55
   2.73    2.24    1.91    0.80    2.84    2.21
   2.20    1.91    2.58    0.92    1.28    3.82
   0.43    0.80    0.92    3.01    0.59    2.27
   2.10    2.84    1.28    0.59    3.48    1.25
   3.55    2.21    3.82    2.27    1.25    2.19
Group 3
   1.73    4.29    3.36    1.12    2.54    3.34
   4.29    2.28    1.18    5.61    1.44    2.06
   3.36    1.18   11.36    2.30    0.38    4.41
   1.12    5.61    2.30    3.49    2.46    3.79
   2.54    1.44    0.38    2.46    9.66    2.77
   3.34    2.06    4.41    3.79    2.77    8.60
Group 4
   6.51    2.36    3.07    1.62    1.63    8.58
   2.36    6.88    2.14    0.43    0.61    3.40
   3.07    2.14    5.39    2.68    2.22    5.31
   1.62    0.43    2.68   12.80    7.64    1.92
   1.63    0.61    2.22    7.64    1.26    1.13
   8.58    3.40    5.31    1.92    1.13    1.92
Group 5
   6.57    1.66    6.17    3.74    7.93    0.77
   1.66    1.00    4.14    5.67   14.00    1.53
   6.17    4.14    3.01    4.40    3.94    3.31
   3.74    5.67    4.40    5.98    5.05    4.08
   7.93   14.00    3.94    5.05    4.53    3.03
   0.77    1.53    3.31    4.08    3.03    8.46
```

Pattern 1. VASP's last line for each group, forward and then reversed:

```
   1 F= -.12248356E+04 E0= -.12246868E+04  d E =-.297553E+00
   1 F= -.12248350E+04 E0= -.12246859E+04  d E =-.298317E+00
   1 F= -.12248303E+04 E0= -.12246816E+04  d E =-.297594E+00
   1 F= -.12248285E+04 E0= -.12246795E+04  d E =-.297987E+00
   1 F= -.12248006E+04 E0= -.12246508E+04  d E =-.299577E+00
   1 F= -.12248065E+04 E0= -.12246583E+04  d E =-.296352E+00
   1 F= -.12247883E+04 E0= -.12246386E+04  d E =-.299391E+00
   1 F= -.12247838E+04 E0= -.12246355E+04  d E =-.296648E+00
   1 F= -.12247599E+04 E0= -.12246107E+04  d E =-.298381E+00
   1 F= -.12247536E+04 E0= -.12246047E+04  d E =-.297822E+00
```

| Group | A² (meV) | DFT's work (meV) | S (meV²/eV²) | D (meV²) | Mean square (meV²) | Its λ |
| --- | --- | --- | --- | --- | --- | --- |
| 1 | 0.6865 | 6.36 | 760.049 | 3.930 | 4.443 | 0.0588 |
| 2 | 1.3306 | 18.87 | 1701.247 | 11.947 | 10.080 | 0.0870 |
| 3 | 2.7306 | 70.33 | 5009.288 | 40.565 | 29.911 | 0.1292 |
| 4 | 3.5980 | 105.67 | 6649.232 | 35.069 | 38.902 | 0.1216 |
| 5 | 4.7136 | 163.64 | 9607.813 | 91.760 | 57.966 | 0.1383 |

Pattern 2. VASP's last line for each group, forward and then reversed:

```
   1 F= -.12248360E+04 E0= -.12246874E+04  d E =-.297167E+00
   1 F= -.12248370E+04 E0= -.12246879E+04  d E =-.298240E+00
   1 F= -.12248272E+04 E0= -.12246781E+04  d E =-.298116E+00
   1 F= -.12248292E+04 E0= -.12246804E+04  d E =-.297592E+00
   1 F= -.12248000E+04 E0= -.12246524E+04  d E =-.295245E+00
   1 F= -.12247981E+04 E0= -.12246481E+04  d E =-.300129E+00
   1 F= -.12247766E+04 E0= -.12246274E+04  d E =-.298534E+00
   1 F= -.12247706E+04 E0= -.12246214E+04  d E =-.298409E+00
   1 F= -.12247154E+04 E0= -.12245652E+04  d E =-.300489E+00
   1 F= -.12247187E+04 E0= -.12245707E+04  d E =-.296034E+00
```

| Group | A² (meV) | DFT's work (meV) | S (meV²/eV²) | D (meV²) | Mean square (meV²) | Its λ |
| --- | --- | --- | --- | --- | --- | --- |
| 1 | 0.4746 | 4.30 | 470.205 | 3.236 | 2.783 | 0.0533 |
| 2 | 1.5355 | 21.21 | 2485.653 | 14.304 | 14.593 | 0.1091 |
| 3 | 3.2842 | 79.53 | 5598.380 | 48.649 | 33.570 | 0.1206 |
| 4 | 4.3087 | 130.26 | 7661.443 | 48.155 | 45.155 | 0.1178 |
| 5 | 6.7340 | 243.31 | 15351.975 | 185.539 | 94.236 | 0.1573 |

Pattern 3. VASP's last line for each group, forward and then reversed:

```
   1 F= -.12248357E+04 E0= -.12246871E+04  d E =-.297242E+00
   1 F= -.12248353E+04 E0= -.12246862E+04  d E =-.298107E+00
   1 F= -.12248315E+04 E0= -.12246826E+04  d E =-.297791E+00
   1 F= -.12248314E+04 E0= -.12246824E+04  d E =-.297917E+00
   1 F= -.12248101E+04 E0= -.12246604E+04  d E =-.299429E+00
   1 F= -.12248128E+04 E0= -.12246646E+04  d E =-.296396E+00
   1 F= -.12247689E+04 E0= -.12246194E+04  d E =-.298862E+00
   1 F= -.12247745E+04 E0= -.12246252E+04  d E =-.298464E+00
   1 F= -.12247591E+04 E0= -.12246105E+04  d E =-.297314E+00
   1 F= -.12247587E+04 E0= -.12246088E+04  d E =-.299751E+00
```

| Group | A² (meV) | DFT's work (meV) | S (meV²/eV²) | D (meV²) | Mean square (meV²) | Its λ |
| --- | --- | --- | --- | --- | --- | --- |
| 1 | 0.6562 | 6.41 | 813.952 | 5.112 | 4.797 | 0.0664 |
| 2 | 1.0773 | 14.32 | 1419.430 | 9.310 | 8.382 | 0.0893 |
| 3 | 2.2490 | 54.39 | 3440.441 | 29.902 | 20.631 | 0.1082 |
| 4 | 4.2861 | 133.64 | 8209.038 | 65.649 | 48.982 | 0.1285 |
| 5 | 4.4158 | 159.62 | 8206.068 | 77.629 | 49.477 | 0.1260 |

Here N = 1 × 12.1514 = 12.1514 per eV, which is kept at every width. Averaged over the patterns:

| Group | r | Frequency times √r (THz) | λ at 0.05 eV | λ at 0.1 eV | λ at 0.15 eV | λ at 0.2 eV | λ at 0.3 eV |
| --- | --- | --- | --- | --- | --- | --- | --- |
| 1 | 1.338 | 0.93 | 0.0577 | 0.0557 | 0.0595 | 0.0659 | 0.0762 |
| 2 | 1.059 | 1.61 | 0.0880 | 0.0889 | 0.0951 | 0.1001 | 0.1063 |
| 3 | 1.030 | 2.93 | 0.1172 | 0.1166 | 0.1194 | 0.1221 | 0.1250 |
| 4 | 1.081 | 4.63 | 0.0975 | 0.1170 | 0.1226 | 0.1259 | 0.1292 |
| 5 | 1.081 | 6.07 | 0.1312 | 0.1405 | 0.1405 | 0.1416 | 0.1442 |
| Sum |  |  | 0.4917 | 0.5187 | 0.5371 | 0.5557 | 0.5808 |

### The coupling and the temperature

| Gaussians' width (eV) | States per eV and atom at the Fermi level | λ in 36 atoms, at a fixed density of states |
| --- | --- | --- |
| 0.05 | 0.6751 | 0.492 |
| 0.1 | 0.7040 | 0.519 |
| 0.15 | 0.7210 | 0.537 |
| 0.2 | 0.7322 | 0.556 |
| 0.3 | 0.7495 | 0.581 |

The main supercell's patterns give 0.535, 0.558 and 0.518 at 0.15 eV, and their mean is λ = 0.537. Each group's standard deviation over the patterns, as a share of its mean, is 0.11, 0.13, 0.09, 0.04 and 0.11. Times its part of λ and over √3, these give 0.0038, 0.0070, 0.0061, 0.0031 and 0.0091, which in quadrature are the sampling error. The other errors are the average's largest change over the widths at which its mesh keeps half its density of states, and the density of states' error, given above:

| Sampling | Difference from the smaller cell, its sampling included | Gaussians' width in the average | In the density of states | In quadrature |
| --- | --- | --- | --- | --- |
| 0.014 | not tested | 0.045 | 0.026 | 0.054 |

At 47.99 K for each THz the groups' frequencies are 44, 77, 141, 222 and 291 K. Weighted by their parts of λ, their logarithmic mean is ω_log = 149 K and their root mean square is ω₂ = 198 K.

Allen and Dynes's formula is Tc = f₁ f₂ (ω_log/1.2) exp[−1.04 (1 + λ)/(λ − μ* (1 + 0.62 λ))], with f₁ = [1 + (λ/(2.46 (1 + 3.8 μ*)))^(3/2)]^(1/3) and f₂ = 1 + (ω₂/ω_log − 1) λ²/(λ² + (1.82 (1 + 6.3 μ*) ω₂/ω_log)²). It is zero where the denominator isn't positive. For μ* = 0.1 the denominator is 0.404, f₁ = 1.021 and f₂ = 1.006. In K, at λ and at the two ends of its bar:

| Coulomb repulsion μ*, a setting | At λ = 0.54 | At λ = 0.48 | At λ = 0.59 |
| --- | --- | --- | --- |
| 0 | 6.7 | 5.3 | 8.0 |
| 0.1 | 2.4 | 1.6 | 3.4 |
| 0.13 | 1.6 | 0.94 | 2.3 |
| 0.16 | 0.91 | 0.47 | 1.5 |

The electrons' heat capacity is γT, with γ = (π²k²/3) × 0.6751 per eV and atom × (1 + λ) = 2.446 mJ/K² for a mole of atoms.

The density's relative error, 0.049, moves both factors, and λ's other errors come to 0.047, so γ's bar is 1.591 × √(0.047² + [0.049 × (1 + 2λ)]²) = 0.177 mJ/K².

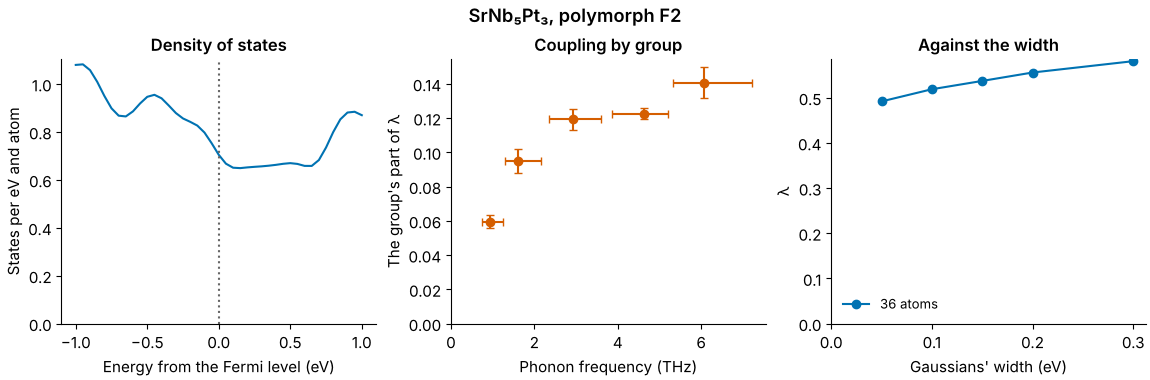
The density of states of both spins, with Gaussians of 0.1 eV (left). Each group of phonons' part of the coupling λ in the main supercell, with its range of frequencies and its sampling error (middle). The whole of λ against the width of the Gaussians that stand for the Fermi surface, at a fixed density of states (right).

### Limits

The supercell is the primitive cell, so only the phonons at Γ are sampled, and no acoustic ones. No bar covers that, and it may be the largest error.

A supercell of 72 atoms wasn't run, so λ's change with the cell's size is untested.

The Coulomb repulsion μ* wasn't calculated, so the temperature is given for several settings, and always with the same mean phonon.

Every mode takes its group's mean correction to the stiffness, though the coupling itself softens the modes that couple most. Using the mean therefore tends to underestimate λ, which no bar covers.

The theory is isotropic and harmonic. Spin polarisation, spin fluctuations and spin–orbit coupling are left out, and no bar covers those or the functional's error.

### Wall time and hardware

Phonons by finite displacements in PET-MAD, supercells of 72 and 36 atoms: 79 s of wall time on 16 virtual x86-64 CPUs (AMD EPYC), loading included

## Molecular dynamics of SrNb5Pt3, polymorph F2

Classical molecular dynamics in a learned interatomic potential, by velocity Verlet with stochastic rescaling of the velocities and of the cell, which sample the constant-temperature, constant-pressure ensemble. It asks whether the structure survives heat, where it melts, and how its atoms move. The nuclei are classical, which overstates the heat capacity and the expansion of light or stiffly bound atoms near room temperature, and understates their motion. The potential has no explicit electrons. The runs last tens of picoseconds in small boxes, so surviving them shows that nothing happens quickly, and says nothing of slow decomposition.

Polymorph F2 has several orderings. Only F2-1 was run, and it stands for orderings that have 99% of the weight at 300 K. No run is long enough for the orderings to come to equilibrium, so each keeps the one that it began with unless atoms are seen to move.

### The box

Relaxed again in the learned potential, the cell has 36 atoms, with a = 4.680, b = 4.805 and c = 29.648 Å, α = 90.0°, β = 90.0° and γ = 90.0°. Its volume is 18.522 Å³ per atom, 0.3% less than in r²SCAN+rVV10. This is the smallest cell with its shortest edges, and all directions below refer to it.

| Atom | Element | x | y | z |
| --- | --- | --- | --- | --- |
| 1 | Sr | 0.7500 | 0.2499 | 0.3235 |
| 2 | Sr | 0.7500 | 0.2499 | 0.4560 |
| 3 | Sr | 0.2500 | 0.7501 | 0.3235 |
| 4 | Sr | 0.2500 | 0.7501 | 0.4560 |
| 5 | Nb | 0.7500 | 0.2672 | 0.0926 |
| 6 | Nb | 0.7500 | 0.2673 | 0.9892 |
| 7 | Nb | 0.7500 | 0.7539 | 0.1448 |
| 8 | Nb | 0.7500 | 0.2504 | 0.1994 |
| 9 | Nb | 0.7500 | 0.7590 | 0.9371 |
| 10 | Nb | 0.7500 | 0.2505 | 0.5802 |
| 11 | Nb | 0.7500 | 0.2761 | 0.6871 |
| 12 | Nb | 0.7500 | 0.3123 | 0.7857 |
| 13 | Nb | 0.7500 | 0.2767 | 0.8840 |
| 14 | Nb | 0.7500 | 0.7558 | 0.6344 |
| 15 | Nb | 0.2500 | 0.7328 | 0.0926 |
| 16 | Nb | 0.2500 | 0.7327 | 0.9892 |
| 17 | Nb | 0.2500 | 0.2461 | 0.1448 |
| 18 | Nb | 0.2500 | 0.7496 | 0.1994 |
| 19 | Nb | 0.2500 | 0.2410 | 0.9371 |
| 20 | Nb | 0.2500 | 0.7495 | 0.5802 |
| 21 | Nb | 0.2500 | 0.7239 | 0.6871 |
| 22 | Nb | 0.2500 | 0.6877 | 0.7857 |
| 23 | Nb | 0.2500 | 0.7233 | 0.8840 |
| 24 | Nb | 0.2500 | 0.2442 | 0.6344 |
| 25 | Pt | 0.7500 | 0.7934 | 0.0409 |
| 26 | Pt | 0.7500 | 0.7499 | 0.2462 |
| 27 | Pt | 0.7500 | 0.7495 | 0.3898 |
| 28 | Pt | 0.7500 | 0.8129 | 0.8331 |
| 29 | Pt | 0.7500 | 0.7501 | 0.5332 |
| 30 | Pt | 0.7500 | 0.8130 | 0.7382 |
| 31 | Pt | 0.2500 | 0.2066 | 0.0409 |
| 32 | Pt | 0.2500 | 0.2501 | 0.2462 |
| 33 | Pt | 0.2500 | 0.2505 | 0.3898 |
| 34 | Pt | 0.2500 | 0.1871 | 0.8331 |
| 35 | Pt | 0.2500 | 0.2499 | 0.5332 |
| 36 | Pt | 0.2500 | 0.1870 | 0.7382 |

It was repeated 3×3×1 times, which gives 324 atoms and a box 14.0 Å wide at its narrowest. The time step was 3 fs, set by the lightest atom.

### Heating until it flows

Three independent runs began at 100 K and were heated at 20 K/ps at zero pressure, with the cell free to change size and shape. The first run's table has every element. Each row is a mean over 2 ps. An element's order is the projection of its 20 strongest Bragg amplitudes on those of the crystal at rest, Re Σ F(hkl) F₀(hkl)* / Σ |F₀(hkl)|². Vibration lowers it gently, and melting takes it to 0. Its move is the mean squared shift, in Å², of its atoms' mean positions since two rows before. The order counts as lost from where its mean over the atoms stays under 0.25, which sliding layers or turning groups can bring about too. The box flows from where every element's move stays over 1.5 Å².

| T (K) | Enthalpy (meV/atom) | V (Å³/atom) | Sr order | Nb order | Pt order | Mean order | Sr move | Nb move | Pt move |
| --- | --- | --- | --- | --- | --- | --- | --- | --- | --- |
| 120 | 0.0 | 18.599 | 0.99 | 0.99 | 0.99 | 0.99 | 0.00 | 0.00 | 0.00 |
| 160 | 11.3 | 18.609 | 0.99 | 0.99 | 0.98 | 0.99 | 0.00 | 0.00 | 0.00 |
| 199 | 20.0 | 18.610 | 0.98 | 0.99 | 0.98 | 0.98 | 0.00 | 0.00 | 0.00 |
| 239 | 30.8 | 18.642 | 0.98 | 0.99 | 0.97 | 0.98 | 0.00 | 0.00 | 0.00 |
| 279 | 43.1 | 18.665 | 0.97 | 0.98 | 0.97 | 0.98 | 0.00 | 0.00 | 0.00 |
| 319 | 51.1 | 18.703 | 0.98 | 0.98 | 0.97 | 0.97 | 0.00 | 0.00 | 0.00 |
| 358 | 61.4 | 18.711 | 0.97 | 0.97 | 0.97 | 0.97 | 0.00 | 0.00 | 0.00 |
| 398 | 72.8 | 18.712 | 0.97 | 0.97 | 0.96 | 0.97 | 0.00 | 0.00 | 0.01 |
| 438 | 86.1 | 18.782 | 0.97 | 0.97 | 0.96 | 0.97 | 0.00 | 0.00 | 0.00 |
| 478 | 97.3 | 18.774 | 0.97 | 0.97 | 0.96 | 0.96 | 0.00 | 0.00 | 0.00 |
| 518 | 106.0 | 18.785 | 0.97 | 0.96 | 0.95 | 0.96 | 0.00 | 0.00 | 0.00 |
| 557 | 113.8 | 18.832 | 0.96 | 0.96 | 0.95 | 0.95 | 0.00 | 0.00 | 0.00 |
| 597 | 122.2 | 18.799 | 0.96 | 0.95 | 0.94 | 0.95 | 0.00 | 0.00 | 0.00 |
| 637 | 141.6 | 18.851 | 0.96 | 0.95 | 0.94 | 0.95 | 0.00 | 0.00 | 0.00 |
| 677 | 152.7 | 18.883 | 0.96 | 0.95 | 0.93 | 0.95 | 0.00 | 0.00 | 0.00 |
| 716 | 157.3 | 18.913 | 0.95 | 0.95 | 0.93 | 0.94 | 0.00 | 0.00 | 0.00 |
| 756 | 170.2 | 18.911 | 0.94 | 0.94 | 0.93 | 0.94 | 0.00 | 0.00 | 0.00 |
| 796 | 180.2 | 18.944 | 0.94 | 0.94 | 0.93 | 0.94 | 0.00 | 0.00 | 0.01 |
| 836 | 191.6 | 18.989 | 0.95 | 0.94 | 0.93 | 0.94 | 0.00 | 0.00 | 0.01 |
| 876 | 209.3 | 19.038 | 0.94 | 0.94 | 0.92 | 0.93 | 0.00 | 0.00 | 0.01 |
| 915 | 214.4 | 19.050 | 0.93 | 0.93 | 0.92 | 0.93 | 0.00 | 0.00 | 0.01 |
| 955 | 228.0 | 19.058 | 0.93 | 0.94 | 0.91 | 0.93 | 0.00 | 0.00 | 0.01 |
| 995 | 230.1 | 19.023 | 0.93 | 0.93 | 0.91 | 0.93 | 0.00 | 0.00 | 0.01 |
| 1035 | 250.5 | 19.074 | 0.93 | 0.92 | 0.90 | 0.92 | 0.01 | 0.01 | 0.02 |
| 1074 | 251.9 | 19.107 | 0.92 | 0.93 | 0.90 | 0.92 | 0.01 | 0.02 | 0.06 |
| 1114 | 266.8 | 19.162 | 0.91 | 0.92 | 0.89 | 0.91 | 0.01 | 0.01 | 0.03 |
| 1154 | 269.8 | 19.129 | 0.91 | 0.91 | 0.89 | 0.90 | 0.01 | 0.00 | 0.01 |
| 1194 | 291.3 | 19.212 | 0.92 | 0.90 | 0.88 | 0.90 | 0.01 | 0.00 | 0.01 |
| 1234 | 299.9 | 19.183 | 0.92 | 0.91 | 0.87 | 0.90 | 0.01 | 0.01 | 0.02 |
| 1273 | 303.9 | 19.240 | 0.91 | 0.90 | 0.88 | 0.90 | 0.00 | 0.01 | 0.02 |
| 1313 | 322.5 | 19.261 | 0.91 | 0.90 | 0.87 | 0.89 | 0.01 | 0.01 | 0.02 |
| 1353 | 348.6 | 19.315 | 0.90 | 0.89 | 0.86 | 0.88 | 0.01 | 0.02 | 0.04 |
| 1393 | 350.6 | 19.338 | 0.90 | 0.89 | 0.85 | 0.88 | 0.01 | 0.02 | 0.05 |
| 1433 | 365.6 | 19.304 | 0.89 | 0.88 | 0.85 | 0.87 | 0.01 | 0.01 | 0.01 |
| 1472 | 371.4 | 19.348 | 0.89 | 0.88 | 0.84 | 0.87 | 0.02 | 0.01 | 0.02 |
| 1512 | 388.8 | 19.396 | 0.89 | 0.87 | 0.84 | 0.86 | 0.01 | 0.02 | 0.04 |
| 1552 | 395.0 | 19.408 | 0.89 | 0.87 | 0.84 | 0.86 | 0.02 | 0.01 | 0.03 |
| 1592 | 407.6 | 19.489 | 0.88 | 0.86 | 0.83 | 0.85 | 0.02 | 0.02 | 0.04 |
| 1631 | 422.1 | 19.552 | 0.88 | 0.85 | 0.82 | 0.84 | 0.01 | 0.01 | 0.02 |
| 1671 | 444.3 | 19.512 | 0.85 | 0.85 | 0.80 | 0.83 | 0.02 | 0.02 | 0.04 |
| 1711 | 441.2 | 19.534 | 0.86 | 0.85 | 0.81 | 0.84 | 0.02 | 0.01 | 0.03 |
| 1751 | 469.8 | 19.665 | 0.84 | 0.82 | 0.79 | 0.82 | 0.03 | 0.01 | 0.03 |
| 1791 | 482.1 | 19.684 | 0.81 | 0.84 | 0.79 | 0.82 | 0.03 | 0.01 | 0.03 |
| 1830 | 493.6 | 19.815 | 0.78 | 0.83 | 0.76 | 0.80 | 0.06 | 0.03 | 0.05 |
| 1870 | 490.6 | 19.726 | 0.75 | 0.83 | 0.77 | 0.80 | 0.06 | 0.01 | 0.08 |
| 1910 | 501.3 | 19.727 | 0.84 | 0.83 | 0.79 | 0.81 | 0.05 | 0.02 | 0.05 |
| 1950 | 502.2 | 19.623 | 0.86 | 0.83 | 0.79 | 0.82 | 0.06 | 0.02 | 0.09 |
| 1989 | 531.7 | 19.851 | 0.81 | 0.80 | 0.76 | 0.79 | 0.03 | 0.02 | 0.05 |
| 2029 | 536.1 | 19.798 | 0.83 | 0.82 | 0.77 | 0.80 | 0.03 | 0.01 | 0.03 |
| 2069 | 548.5 | 19.823 | 0.84 | 0.81 | 0.79 | 0.81 | 0.04 | 0.01 | 0.03 |
| 2109 | 579.3 | 19.933 | 0.79 | 0.81 | 0.75 | 0.78 | 0.05 | 0.01 | 0.04 |
| 2149 | 605.2 | 20.085 | 0.78 | 0.78 | 0.73 | 0.76 | 0.05 | 0.02 | 0.04 |
| 2188 | 607.6 | 19.968 | 0.77 | 0.77 | 0.72 | 0.76 | 0.07 | 0.02 | 0.06 |
| 2228 | 634.2 | 20.038 | 0.75 | 0.76 | 0.72 | 0.75 | 0.07 | 0.02 | 0.05 |
| 2268 | 630.5 | 20.080 | 0.77 | 0.76 | 0.71 | 0.74 | 0.07 | 0.02 | 0.06 |
| 2308 | 637.0 | 20.045 | 0.78 | 0.75 | 0.71 | 0.74 | 0.06 | 0.02 | 0.05 |
| 2347 | 639.1 | 20.077 | 0.75 | 0.76 | 0.71 | 0.74 | 0.09 | 0.02 | 0.06 |
| 2387 | 656.3 | 20.171 | 0.73 | 0.73 | 0.69 | 0.72 | 0.11 | 0.03 | 0.07 |
| 2427 | 685.0 | 20.148 | 0.77 | 0.73 | 0.68 | 0.72 | 0.10 | 0.02 | 0.05 |
| 2467 | 687.8 | 20.234 | 0.74 | 0.73 | 0.70 | 0.72 | 0.12 | 0.03 | 0.10 |
| 2507 | 695.7 | 20.263 | 0.72 | 0.74 | 0.68 | 0.72 | 0.12 | 0.02 | 0.09 |
| 2546 | 710.3 | 20.500 | 0.51 | 0.69 | 0.61 | 0.65 | 0.83 | 0.05 | 0.33 |
| 2586 | 764.9 | 21.200 | 0.19 | 0.54 | 0.45 | 0.47 | 4.86 | 0.23 | 1.10 |
| 2626 | 804.2 | 21.505 | 0.09 | 0.43 | 0.37 | 0.37 | 8.74 | 0.39 | 2.08 |
| 2666 | 884.8 | 21.923 | 0.06 | 0.27 | 0.23 | 0.23 | 15.74 | 1.62 | 5.65 |
| 2705 | 961.5 | 21.956 | 0.09 | 0.08 | 0.07 | 0.08 | 13.26 | 4.64 | 7.20 |
| 2745 | 931.3 | 22.068 | 0.05 | 0.04 | 0.03 | 0.04 | 11.42 | 6.28 | 8.60 |
| 2785 | 942.0 | 22.175 | 0.04 | 0.05 | 0.02 | 0.04 | 11.58 | 7.11 | 8.92 |
| 2825 | 964.2 | 22.208 | 0.13 | 0.01 | 0.04 | 0.03 | 9.10 | 7.40 | 8.88 |
| 2865 | 985.8 | 22.296 | 0.12 | 0.03 | 0.01 | 0.03 | 9.43 | 8.90 | 8.98 |

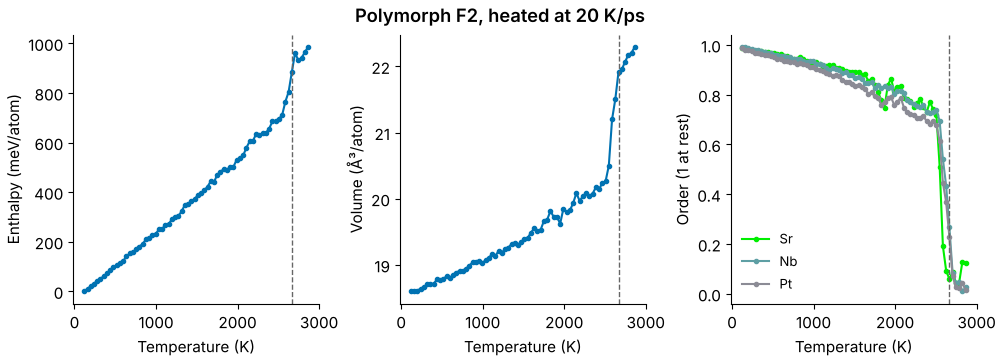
The enthalpy (from the first point), volume and each element's order as polymorph F2 is heated at 20 K/ps in the learned potential. The dashed line, at 2666 K, is where the order's mean over the atoms falls under 0.25 for good.

Heated at 20 K/ps, the crystal lost its order at about 2666 K and flowed from there. A perfect crystal with no surface superheats at this rate, so it would melt below where it flowed.

Another run, with the order's mean over the atoms, and the least move among the elements:

| T (K) | Enthalpy (meV/atom) | V (Å³/atom) | Mean order | Move |
| --- | --- | --- | --- | --- |
| 120 | 0.0 | 18.590 | 0.99 | 0.00 |
| 160 | 9.7 | 18.593 | 0.99 | 0.00 |
| 199 | 21.1 | 18.625 | 0.98 | 0.00 |
| 239 | 29.5 | 18.641 | 0.98 | 0.00 |
| 279 | 40.5 | 18.652 | 0.98 | 0.00 |
| 319 | 53.6 | 18.706 | 0.98 | 0.00 |
| 358 | 64.6 | 18.728 | 0.97 | 0.00 |
| 398 | 73.8 | 18.730 | 0.97 | 0.00 |
| 438 | 83.3 | 18.744 | 0.97 | 0.00 |
| 478 | 96.4 | 18.765 | 0.96 | 0.00 |
| 518 | 111.7 | 18.803 | 0.96 | 0.00 |
| 557 | 122.6 | 18.819 | 0.96 | 0.00 |
| 597 | 129.3 | 18.844 | 0.96 | 0.00 |
| 637 | 134.0 | 18.825 | 0.95 | 0.00 |
| 677 | 154.1 | 18.859 | 0.95 | 0.00 |
| 716 | 155.7 | 18.890 | 0.95 | 0.00 |
| 756 | 167.7 | 18.901 | 0.94 | 0.00 |
| 796 | 179.1 | 18.943 | 0.94 | 0.00 |
| 836 | 185.5 | 18.965 | 0.94 | 0.00 |
| 876 | 203.7 | 19.026 | 0.93 | 0.00 |
| 915 | 225.2 | 19.078 | 0.92 | 0.00 |
| 955 | 221.1 | 19.065 | 0.92 | 0.00 |
| 995 | 235.4 | 19.126 | 0.92 | 0.00 |
| 1035 | 239.9 | 19.039 | 0.91 | 0.01 |
| 1074 | 252.7 | 19.098 | 0.91 | 0.00 |
| 1114 | 273.1 | 19.184 | 0.90 | 0.01 |
| 1154 | 275.4 | 19.155 | 0.90 | 0.01 |
| 1194 | 286.2 | 19.184 | 0.89 | 0.01 |
| 1234 | 296.5 | 19.208 | 0.90 | 0.01 |
| 1273 | 307.9 | 19.217 | 0.90 | 0.01 |
| 1313 | 333.6 | 19.294 | 0.89 | 0.01 |
| 1353 | 343.1 | 19.329 | 0.88 | 0.01 |
| 1393 | 354.7 | 19.314 | 0.88 | 0.01 |
| 1433 | 355.4 | 19.345 | 0.87 | 0.01 |
| 1472 | 383.9 | 19.436 | 0.86 | 0.01 |
| 1512 | 392.4 | 19.392 | 0.86 | 0.01 |
| 1552 | 385.0 | 19.379 | 0.87 | 0.01 |
| 1592 | 408.6 | 19.538 | 0.85 | 0.02 |
| 1631 | 416.4 | 19.468 | 0.86 | 0.01 |
| 1671 | 424.6 | 19.491 | 0.86 | 0.01 |
| 1711 | 439.1 | 19.481 | 0.85 | 0.02 |
| 1751 | 452.6 | 19.509 | 0.84 | 0.01 |
| 1791 | 485.4 | 19.618 | 0.83 | 0.01 |
| 1830 | 474.2 | 19.640 | 0.84 | 0.01 |
| 1870 | 478.6 | 19.550 | 0.83 | 0.01 |
| 1910 | 476.0 | 19.644 | 0.83 | 0.01 |
| 1950 | 503.2 | 19.665 | 0.82 | 0.02 |
| 1989 | 542.1 | 19.846 | 0.80 | 0.01 |
| 2029 | 540.7 | 19.773 | 0.80 | 0.02 |
| 2069 | 556.3 | 19.757 | 0.80 | 0.01 |
| 2109 | 591.0 | 19.995 | 0.75 | 0.02 |
| 2149 | 564.9 | 19.865 | 0.79 | 0.01 |
| 2188 | 578.8 | 19.936 | 0.79 | 0.01 |
| 2228 | 593.4 | 19.916 | 0.79 | 0.01 |
| 2268 | 627.8 | 20.069 | 0.76 | 0.02 |
| 2308 | 617.3 | 20.074 | 0.77 | 0.02 |
| 2347 | 640.3 | 20.180 | 0.72 | 0.02 |
| 2387 | 665.1 | 20.322 | 0.70 | 0.02 |
| 2427 | 709.3 | 20.590 | 0.63 | 0.05 |
| 2467 | 727.4 | 20.704 | 0.57 | 0.11 |
| 2507 | 743.8 | 20.816 | 0.55 | 0.11 |
| 2546 | 756.1 | 20.993 | 0.45 | 0.21 |
| 2586 | 819.5 | 21.279 | 0.31 | 1.00 |
| 2626 | 875.9 | 21.694 | 0.18 | 2.21 |
| 2666 | 931.2 | 22.234 | 0.03 | 5.05 |
| 2705 | 949.5 | 22.498 | 0.02 | 7.94 |
| 2745 | 925.2 | 22.279 | 0.02 | 6.18 |
| 2785 | 977.9 | 22.729 | 0.00 | 5.78 |

Another run, with the order's mean over the atoms, and the least move among the elements:

| T (K) | Enthalpy (meV/atom) | V (Å³/atom) | Mean order | Move |
| --- | --- | --- | --- | --- |
| 120 | 0.0 | 18.563 | 0.99 | 0.00 |
| 160 | 9.6 | 18.605 | 0.99 | 0.00 |
| 199 | 19.8 | 18.606 | 0.98 | 0.00 |
| 239 | 30.8 | 18.645 | 0.98 | 0.00 |
| 279 | 41.2 | 18.664 | 0.98 | 0.00 |
| 319 | 52.8 | 18.660 | 0.98 | 0.00 |
| 358 | 60.2 | 18.676 | 0.97 | 0.00 |
| 398 | 75.7 | 18.712 | 0.97 | 0.00 |
| 438 | 81.8 | 18.736 | 0.97 | 0.00 |
| 478 | 91.7 | 18.765 | 0.96 | 0.00 |
| 518 | 106.6 | 18.790 | 0.96 | 0.00 |
| 557 | 116.8 | 18.835 | 0.96 | 0.00 |
| 597 | 130.5 | 18.820 | 0.95 | 0.00 |
| 637 | 139.2 | 18.847 | 0.95 | 0.00 |
| 677 | 148.9 | 18.894 | 0.95 | 0.00 |
| 716 | 154.4 | 18.877 | 0.94 | 0.00 |
| 756 | 173.9 | 18.987 | 0.94 | 0.00 |
| 796 | 175.5 | 18.916 | 0.94 | 0.00 |
| 836 | 193.4 | 18.952 | 0.94 | 0.00 |
| 876 | 200.7 | 18.975 | 0.93 | 0.00 |
| 915 | 208.6 | 18.966 | 0.93 | 0.00 |
| 955 | 224.2 | 19.058 | 0.92 | 0.00 |
| 995 | 227.3 | 19.040 | 0.93 | 0.00 |
| 1035 | 237.3 | 19.070 | 0.92 | 0.01 |
| 1074 | 255.2 | 19.134 | 0.91 | 0.01 |
| 1114 | 261.9 | 19.114 | 0.90 | 0.00 |
| 1154 | 281.0 | 19.103 | 0.91 | 0.01 |
| 1194 | 296.9 | 19.215 | 0.89 | 0.00 |
| 1234 | 299.2 | 19.181 | 0.89 | 0.01 |
| 1273 | 319.1 | 19.260 | 0.88 | 0.01 |
| 1313 | 323.3 | 19.235 | 0.89 | 0.01 |
| 1353 | 339.8 | 19.290 | 0.89 | 0.01 |
| 1393 | 346.7 | 19.271 | 0.88 | 0.01 |
| 1433 | 361.2 | 19.324 | 0.87 | 0.00 |
| 1472 | 366.7 | 19.366 | 0.87 | 0.01 |
| 1512 | 392.1 | 19.425 | 0.86 | 0.01 |
| 1552 | 388.6 | 19.392 | 0.87 | 0.01 |
| 1592 | 396.3 | 19.444 | 0.86 | 0.02 |
| 1631 | 405.6 | 19.546 | 0.86 | 0.02 |
| 1671 | 410.9 | 19.442 | 0.86 | 0.00 |
| 1711 | 448.4 | 19.570 | 0.83 | 0.00 |
| 1751 | 466.3 | 19.604 | 0.84 | 0.01 |
| 1791 | 486.9 | 19.705 | 0.82 | 0.02 |
| 1830 | 481.0 | 19.635 | 0.83 | 0.01 |
| 1870 | 491.2 | 19.685 | 0.83 | 0.01 |
| 1910 | 521.0 | 19.852 | 0.80 | 0.01 |
| 1950 | 519.6 | 19.821 | 0.80 | 0.01 |
| 1989 | 539.4 | 19.831 | 0.81 | 0.02 |
| 2029 | 549.2 | 19.802 | 0.80 | 0.01 |
| 2069 | 566.4 | 19.850 | 0.78 | 0.02 |
| 2109 | 568.9 | 19.946 | 0.76 | 0.01 |
| 2149 | 583.0 | 19.949 | 0.75 | 0.02 |
| 2188 | 615.6 | 20.133 | 0.72 | 0.02 |
| 2228 | 626.8 | 20.082 | 0.73 | 0.02 |
| 2268 | 609.0 | 19.969 | 0.76 | 0.02 |
| 2308 | 628.8 | 20.007 | 0.74 | 0.02 |
| 2347 | 647.5 | 20.013 | 0.74 | 0.02 |
| 2387 | 683.0 | 20.224 | 0.71 | 0.04 |
| 2427 | 661.6 | 20.212 | 0.73 | 0.02 |
| 2467 | 672.4 | 20.226 | 0.73 | 0.02 |
| 2507 | 717.1 | 20.280 | 0.70 | 0.03 |
| 2546 | 702.6 | 20.235 | 0.71 | 0.05 |
| 2586 | 737.5 | 20.406 | 0.68 | 0.04 |
| 2626 | 757.1 | 20.524 | 0.62 | 0.06 |
| 2666 | 808.5 | 20.960 | 0.56 | 0.11 |
| 2705 | 871.8 | 21.318 | 0.35 | 0.79 |
| 2745 | 962.7 | 22.315 | 0.09 | 3.07 |
| 2785 | 964.5 | 22.264 | 0.05 | 6.12 |
| 2825 | 977.8 | 22.181 | 0.03 | 7.03 |
| 2865 | 993.5 | 22.428 | 0.03 | 8.17 |
| 2904 | 1037.7 | 22.653 | 0.03 | 7.32 |

Read in the same way, the runs give:

| Run | Order lost (K) | Flows (K) |
| --- | --- | --- |
| 1 | 2666 | 2666 |
| 2 | 2626 | 2626 |
| 3 | 2745 | 2745 |

Over 3 independent heating runs the order was lost at 2679 ± 35 K. That error is the runs' scatter, and leaves out the potential's own. It is the standard error of the mean, or half the step between rows if that is larger.

### The crystal beside its own melt

A second copy of the box was melted, and cooled to 1910 K. That melt and the crystal were each followed there for 8 ps at zero pressure. The enthalpy is from the crystal at rest. Errors are from five blocks, and are doubled, since blocks so short are correlated.

|  | Enthalpy (meV/atom) | V (Å³/atom) |
| --- | --- | --- |
| Crystal | 537.9 ± 14.9 | 19.763 ± 0.021 |
| Melt | 693.4 ± 9.3 | 21.247 ± 0.061 |

So the heat of melting at that temperature is 693.4 − 537.9 = 156 ± 18 meV per atom, and the volume changes by 21.247/19.763 − 1 = 8%. A melt that is thick at that temperature may not have had time to settle, which those errors leave out.

A surface takes away the barrier to melting, so such a melt was stacked on a slab of the crystal 29.1 Å thick, cut across the a axis where that leaves the least dipole. That gave 972 atoms, 46.1 Å long, with two interfaces of 439 Å². Copies settled for 4 ps at each temperature and then ran for 40 ps at zero pressure. Melting takes up heat and freezing gives it out, so the enthalpy shows which side grows. The table has it in meV per atom, from the mean of each run's first three values.

| Time (ps) | 1520 K | 1700 K | 1890 K | 2080 K | 2270 K | 2460 K |
| --- | --- | --- | --- | --- | --- | --- |
| 1 | -3.4 | -1.1 | -0.3 | -0.8 | -1.9 | -16.7 |
| 3 | 0.9 | -3.5 | -0.3 | 8.5 | 0.2 | 2.6 |
| 5 | 2.5 | 4.7 | 0.6 | -7.6 | 1.7 | 14.1 |
| 7 | -10.9 | -11.3 | -1.0 | 3.3 | 12.7 | 14.6 |
| 9 | -4.2 | -17.2 | -4.0 | -7.0 | 32.7 | 20.0 |
| 11 | -15.9 | -9.4 | -9.7 | -2.3 | 36.8 | 23.3 |
| 13 | -15.5 | -3.7 | -20.0 | -2.2 | 45.2 | 15.0 |
| 15 | -2.4 | -1.6 | -8.6 | 6.7 | 45.4 | 1.0 |
| 17 | -12.4 | -11.6 | 0.9 | 23.3 | 59.2 | 10.4 |
| 19 | -5.2 | -13.8 | -7.6 | 32.6 | 65.6 | 28.6 |
| 21 | -5.4 | -17.8 | -6.5 | 40.3 | 77.7 | 35.5 |
| 23 | -7.2 | -16.1 | -13.3 | 39.6 | 75.9 | 34.7 |
| 25 | -7.8 | -10.7 | -5.9 | 43.5 | 85.6 | 27.3 |
| 27 | -10.8 | -12.0 | -10.4 | 48.3 | 79.8 | 31.7 |
| 29 | -8.4 | -19.8 | -8.1 | 50.4 | 87.4 | 40.5 |
| 31 | -17.4 | -15.3 | 3.8 | 52.0 | 86.7 | 30.4 |
| 33 | -23.3 | -17.9 | -4.8 | 65.0 | 66.2 | 45.7 |
| 35 | -20.2 | -13.5 | 0.1 | 54.4 | 70.7 | 37.7 |
| 37 | -15.4 | -14.5 | -11.5 | 56.5 | 64.9 | 10.3 |
| 39 | -18.3 | -3.4 | -14.6 | 69.2 | 79.3 | 14.0 |

The mean of the last three values, over the heat of melting of 156 meV per atom, is the run's rise, which is about the share of the box that melted between those times. It misses what melted sooner, so it can be small in a hot run whose slab has gone. Its error is from the scatter between successive values, taken 1.6 times since they are correlated. The table also gives the share of each element's atoms in the slab that ended within 1.5 Å of where they began, and the share of the melt's atoms within 0.7 Å of the crystal's lattice, carried on beyond its faces, at the start and at the end. A run melts if its rise is over 6% and over twice its error. If instead no element kept 30% of its places, its slab counts as gone, by melting while it settled, provided that a colder run melted. Otherwise it has only left its places, as sliding would do too. It grows if half the melt ends on the lattice, or if the enthalpy fell by 6% and the share on the lattice rose by 10 points, since a cold melt also gives out heat by relaxing.

| T (K) | Rise (%) | Sr kept (%) | Nb kept (%) | Pt kept (%) | Melt on the lattice (%) | Verdict |
| --- | --- | --- | --- | --- | --- | --- |
| 1520 | -12 ± 4 | 89 | 100 | 93 | 11 to 18 | steady |
| 1700 | -7 ± 4 | 79 | 96 | 90 | 13 to 13 | steady |
| 1890 | -6 ± 4 | 40 | 92 | 77 | 13 to 5 | steady |
| 2080 | 39 ± 5 | 3 | 14 | 8 | 6 to 4 | melts |
| 2270 | 46 ± 5 | 0 | 3 | 2 | 6 to 2 | melts |
| 2460 | 13 ± 7 | 0 | 2 | 0 | 5 to 4 | slab gone |

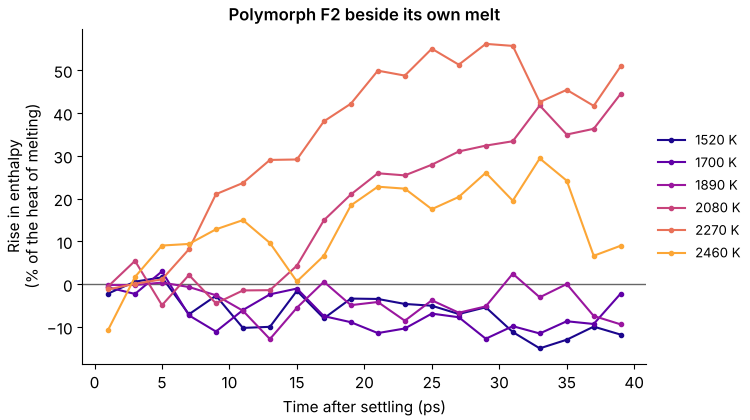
The enthalpy of a box of polymorph F2 and its melt against time, at 6 temperatures, from each run's start and as a share of the heat of melting. A rising line is melting, and a falling one is growth or a relaxing melt. A level line is a slab that neither melts nor grows, or one that has already gone. At 2460 K the slab had gone, but any rise from the run's start to its end is too small or too uncertain to show by itself that it melted.

Beside its own melt it melted from 2080 K, and at 1890 K did not clearly melt in 40 ps. It was never seen to grow, so the melting point may be well below 2080 K, and below runs in which the slab stood. A complex crystal grows far more slowly than it melts, and a slab this thin can melt a little below the bulk. This is melting to a liquid of the same composition, and a real sample may first split into other compounds, which takes longer than any of these runs.

### Runs at fixed temperatures

Independent runs began from the crystal at rest. Each settled for 10 ps and was measured for 20 ps at zero pressure, and then ran for 20 ps in its mean cell with a weak thermostat, so that the vibrations are undisturbed. The temperatures were chosen from the runs above. The enthalpy is measured from the crystal at rest, and errors are from five blocks.

| T set (K) | T found (K) | Enthalpy (meV/atom) | V (Å³/atom) | a (Å) | b (Å) | c (Å) | α (°) | β (°) | γ (°) |
| --- | --- | --- | --- | --- | --- | --- | --- | --- | --- |
| 300 | 303 | 79.1 ± 0.7 | 18.679 ± 0.008 | 4.708 ± 0.002 | 4.808 ± 0.002 | 29.707 ± 0.011 | 90.08 ± 0.05 | 90.06 ± 0.05 | 89.94 ± 0.08 |
| 700 | 697 | 184.8 ± 2.1 | 18.895 ± 0.012 | 4.744 ± 0.001 | 4.817 ± 0.002 | 29.771 ± 0.022 | 89.98 ± 0.09 | 90.02 ± 0.07 | 90.00 ± 0.12 |
| 1100 | 1093 | 294.4 ± 2.2 | 19.126 ± 0.011 | 4.814 ± 0.011 | 4.799 ± 0.008 | 29.809 ± 0.037 | 89.85 ± 0.06 | 89.91 ± 0.08 | 90.10 ± 0.16 |
| 1525 | 1495 | 409.2 ± 4.6 | 19.382 ± 0.016 | 4.834 ± 0.009 | 4.824 ± 0.005 | 29.930 ± 0.057 | 90.33 ± 0.04 | 90.03 ± 0.18 | 89.68 ± 0.20 |
| 1925 | 1935 | 544.2 ± 6.1 | 19.726 ± 0.010 | 4.849 ± 0.006 | 4.859 ± 0.006 | 30.154 ± 0.028 | 90.07 ± 0.22 | 89.69 ± 0.08 | 89.77 ± 0.22 |

A run that is still changing shows a drift. These are successive tenths of each measured stretch, as the enthalpy in meV per atom and V in Å³ per atom.

| Tenth | 300 K | 700 K | 1100 K | 1525 K | 1925 K |
| --- | --- | --- | --- | --- | --- |
| 1 | 78.8, 18.662 | 184.5, 18.892 | 298.7, 19.159 | 406.1, 19.394 | 547.3, 19.648 |
| 2 | 81.8, 18.673 | 181.6, 18.857 | 303.6, 19.142 | 409.2, 19.408 | 551.7, 19.809 |
| 3 | 82.4, 18.669 | 176.4, 18.844 | 296.7, 19.101 | 423.2, 19.424 | 551.3, 19.777 |
| 4 | 76.8, 18.660 | 180.6, 18.914 | 286.6, 19.080 | 421.2, 19.413 | 508.9, 19.630 |
| 5 | 76.5, 18.670 | 191.8, 18.944 | 291.4, 19.113 | 389.0, 19.350 | 522.7, 19.701 |
| 6 | 84.0, 18.677 | 189.7, 18.913 | 287.2, 19.132 | 398.9, 19.323 | 537.7, 19.708 |
| 7 | 80.8, 18.673 | 186.0, 18.886 | 297.9, 19.118 | 414.6, 19.415 | 568.2, 19.757 |
| 8 | 76.5, 18.688 | 182.4, 18.859 | 298.0, 19.183 | 411.2, 19.383 | 554.2, 19.734 |
| 9 | 77.1, 18.715 | 187.1, 18.910 | 294.4, 19.121 | 420.4, 19.386 | 539.1, 19.727 |
| 10 | 76.3, 18.704 | 188.2, 18.926 | 290.1, 19.116 | 398.5, 19.319 | 560.9, 19.770 |

Straight lines were put through the runs at 300, 700, 1100, 1525 and 1925 K. They take the two coldest runs, and further ones for as long as the framework stands, no element diffuses and the relaxed frame stays within 3 meV per atom of the coldest's (below). A line's slope is Σ (T − T̄) y / Σ (T − T̄)², where T is the temperature found and Σ (T − T̄)² = 1650811 K². With y = ln V, the volume's expansion is 54.744/1650811 = 33 ± 1 × 10⁻⁶/K. The same for a, b and c gives 19 ± 3, 6 ± 3 and 9 ± 2 × 10⁻⁶/K. With y the enthalpy in meV, the heat capacity is 469517/1650811 = 0.2844 meV/K per atom, or 3.30 ± 0.05 k. The errors are from the blocks' errors, or from the points' scatter about the line where that is larger. These are means over that range with classical nuclei, and a classical harmonic crystal has exactly 3 k.

### Whether it survives

The last frame of each run was relaxed at 0 K, cell and all. A crystal that only vibrated returns to its starting energy, one that gathered defects ends above it, and an end below it is a lower structure or distortion that this box can hold. The framework counts as standing if the order's mean over the atoms is over 0.2 and some element's is over 0.3.

| T (K) | Sr order | Nb order | Pt order | Mean order | Relaxed energy (meV/atom) | Relaxed V (Å³/atom) | Atoms off their sites |
| --- | --- | --- | --- | --- | --- | --- | --- |
| 300 | 0.98 | 0.98 | 0.97 | 0.98 | -0.3 | 18.527 | 0 |
| 700 | 0.95 | 0.95 | 0.93 | 0.95 | 0.0 | 18.528 | 0 |
| 1100 | 0.92 | 0.91 | 0.88 | 0.90 | -0.3 | 18.527 | 0 |
| 1525 | 0.87 | 0.87 | 0.84 | 0.86 | -0.3 | 18.527 | 0 |
| 1925 | 0.83 | 0.83 | 0.79 | 0.81 | 0.1 | 18.526 | 0 |

The framework stood for 50 ps at 300, 700, 1100, 1525 and 1925 K. Relaxed at 0 K, the last frame from 300, 700, 1100, 1525 and 1925 K returned to the starting structure. No element's own diffusion was resolved while the framework stood.

### Thermal motion

The atoms' paths were followed over the last 40 ps of each run.

The mean squared displacement of Sr, in Å²:

| Time (ps) | 300 K | 700 K | 1100 K | 1525 K | 1925 K |
| --- | --- | --- | --- | --- | --- |
| 0.05 | 0.020 | 0.046 | 0.070 | 0.101 | 0.128 |
| 0.10 | 0.054 | 0.125 | 0.193 | 0.280 | 0.361 |
| 0.15 | 0.065 | 0.158 | 0.248 | 0.368 | 0.492 |
| 0.26 | 0.055 | 0.146 | 0.241 | 0.365 | 0.535 |
| 0.46 | 0.073 | 0.178 | 0.278 | 0.395 | 0.608 |
| 0.77 | 0.068 | 0.153 | 0.248 | 0.339 | 0.540 |
| 1.33 | 0.051 | 0.123 | 0.213 | 0.344 | 0.545 |
| 2.29 | 0.062 | 0.149 | 0.252 | 0.347 | 0.555 |
| 3.98 | 0.059 | 0.146 | 0.227 | 0.352 | 0.554 |
| 6.02 | 0.062 | 0.148 | 0.235 | 0.340 | 0.516 |
| 8.01 | 0.056 | 0.152 | 0.242 | 0.344 | 0.532 |
| 10.00 | 0.059 | 0.139 | 0.209 | 0.348 | 0.556 |
| 11.98 | 0.062 | 0.141 | 0.239 | 0.351 | 0.524 |
| 13.97 | 0.065 | 0.145 | 0.246 | 0.350 | 0.540 |
| 16.01 | 0.059 | 0.149 | 0.237 | 0.379 | 0.508 |

The mean squared displacement of Nb, in Å²:

| Time (ps) | 300 K | 700 K | 1100 K | 1525 K | 1925 K |
| --- | --- | --- | --- | --- | --- |
| 0.05 | 0.016 | 0.039 | 0.062 | 0.085 | 0.111 |
| 0.10 | 0.033 | 0.082 | 0.135 | 0.190 | 0.259 |
| 0.15 | 0.027 | 0.073 | 0.129 | 0.189 | 0.281 |
| 0.26 | 0.031 | 0.080 | 0.134 | 0.191 | 0.287 |
| 0.46 | 0.029 | 0.079 | 0.142 | 0.205 | 0.320 |
| 0.77 | 0.030 | 0.079 | 0.147 | 0.208 | 0.307 |
| 1.33 | 0.026 | 0.071 | 0.128 | 0.188 | 0.288 |
| 2.29 | 0.030 | 0.077 | 0.148 | 0.204 | 0.297 |
| 3.98 | 0.029 | 0.079 | 0.146 | 0.203 | 0.294 |
| 6.02 | 0.030 | 0.076 | 0.143 | 0.198 | 0.292 |
| 8.01 | 0.029 | 0.077 | 0.156 | 0.192 | 0.286 |
| 10.00 | 0.029 | 0.076 | 0.152 | 0.196 | 0.304 |
| 11.98 | 0.030 | 0.078 | 0.156 | 0.200 | 0.292 |
| 13.97 | 0.029 | 0.079 | 0.152 | 0.198 | 0.291 |
| 16.01 | 0.028 | 0.074 | 0.158 | 0.212 | 0.287 |

The mean squared displacement of Pt, in Å²:

| Time (ps) | 300 K | 700 K | 1100 K | 1525 K | 1925 K |
| --- | --- | --- | --- | --- | --- |
| 0.05 | 0.009 | 0.022 | 0.035 | 0.047 | 0.061 |
| 0.10 | 0.030 | 0.072 | 0.113 | 0.154 | 0.204 |
| 0.15 | 0.050 | 0.122 | 0.195 | 0.266 | 0.357 |
| 0.26 | 0.068 | 0.172 | 0.280 | 0.391 | 0.548 |
| 0.46 | 0.058 | 0.146 | 0.236 | 0.325 | 0.490 |
| 0.77 | 0.055 | 0.131 | 0.224 | 0.317 | 0.485 |
| 1.33 | 0.047 | 0.120 | 0.212 | 0.308 | 0.466 |
| 2.29 | 0.057 | 0.132 | 0.240 | 0.320 | 0.470 |
| 3.98 | 0.056 | 0.138 | 0.244 | 0.326 | 0.481 |
| 6.02 | 0.059 | 0.132 | 0.246 | 0.324 | 0.466 |
| 8.01 | 0.057 | 0.134 | 0.262 | 0.313 | 0.457 |
| 10.00 | 0.057 | 0.132 | 0.257 | 0.317 | 0.472 |
| 11.98 | 0.061 | 0.134 | 0.265 | 0.326 | 0.450 |
| 13.97 | 0.058 | 0.139 | 0.263 | 0.322 | 0.456 |
| 16.01 | 0.054 | 0.133 | 0.255 | 0.338 | 0.467 |

U is the variance of an atom's position along one direction, for the atoms that kept to one site, with their mean position over each picosecond within 1 Å of it, and B = 8π²U is the thermal factor that diffraction would measure. Their errors are from the scatter among copies of one site, and from how far the run was off its temperature, and are doubled, since the copies don't move independently. The counts and the furthest move compare an atom's mean position in the last picosecond with that in the first, so they leave out vibration and fast turning. D is a sixth of the slope of the mean squared displacement, between a tenth and four tenths of the run. It is resolved if it's over three times its error, from resampling the atoms, and ten atoms went beyond 2 Å, or if it's over twice its error and five went beyond 6 Å. The element then diffuses if two went beyond 6 Å, and otherwise D is an upper limit. Short of that, it changes place if any atom went beyond 2 Å, and strays if over a quarter of its atoms didn't keep to one site. Otherwise it vibrates, off its site if half its atoms ended over 0.5 Å from any.

| T (K) | Element | Atoms | Kept one site | Median from a site (Å) | U (Å²) | B (Å²) | Over 2 Å | Over 6 Å | Furthest (Å) | D (cm²/s) | Verdict |
| --- | --- | --- | --- | --- | --- | --- | --- | --- | --- | --- | --- |
| 300 | Sr | 36 | 36 | 0.03 | 0.0100 ± 0.0003 | 0.79 ± 0.02 | 0 | 0 | 0.1 | not resolved | vibrates |
| 300 | Nb | 180 | 180 | 0.01 | 0.0048 ± 0.0001 | 0.38 ± 0.01 | 0 | 0 | 0.1 | not resolved | vibrates |
| 300 | Pt | 108 | 108 | 0.02 | 0.0094 ± 0.0002 | 0.74 ± 0.02 | 0 | 0 | 0.2 | not resolved | vibrates |
| 700 | Sr | 36 | 36 | 0.05 | 0.0239 ± 0.0004 | 1.89 ± 0.03 | 0 | 0 | 0.1 | not resolved | vibrates |
| 700 | Nb | 180 | 180 | 0.04 | 0.0126 ± 0.0001 | 1.00 ± 0.01 | 0 | 0 | 0.1 | not resolved | vibrates |
| 700 | Pt | 108 | 108 | 0.06 | 0.0222 ± 0.0003 | 1.75 ± 0.03 | 0 | 0 | 0.3 | not resolved | vibrates |
| 1100 | Sr | 36 | 36 | 0.08 | 0.0390 ± 0.0008 | 3.08 ± 0.06 | 0 | 0 | 0.2 | not resolved | vibrates |
| 1100 | Nb | 180 | 180 | 0.09 | 0.0247 ± 0.0003 | 1.95 ± 0.03 | 0 | 0 | 0.5 | not resolved | vibrates |
| 1100 | Pt | 108 | 108 | 0.16 | 0.0418 ± 0.0007 | 3.30 ± 0.05 | 0 | 0 | 0.6 | not resolved | vibrates |
| 1525 | Sr | 36 | 36 | 0.12 | 0.0576 ± 0.0025 | 4.54 ± 0.20 | 0 | 0 | 0.3 | not resolved | vibrates |
| 1525 | Nb | 180 | 180 | 0.09 | 0.0336 ± 0.0014 | 2.65 ± 0.11 | 0 | 0 | 0.4 | not resolved | vibrates |
| 1525 | Pt | 108 | 108 | 0.20 | 0.0548 ± 0.0022 | 4.33 ± 0.18 | 0 | 0 | 0.6 | not resolved | vibrates |
| 1925 | Sr | 36 | 36 | 0.16 | 0.0890 ± 0.0020 | 7.02 ± 0.15 | 0 | 0 | 0.4 | not resolved | vibrates |
| 1925 | Nb | 180 | 180 | 0.13 | 0.0487 ± 0.0006 | 3.84 ± 0.05 | 0 | 0 | 0.5 | not resolved | vibrates |
| 1925 | Pt | 108 | 108 | 0.23 | 0.0774 ± 0.0012 | 6.11 ± 0.09 | 0 | 0 | 0.5 | not resolved | vibrates |

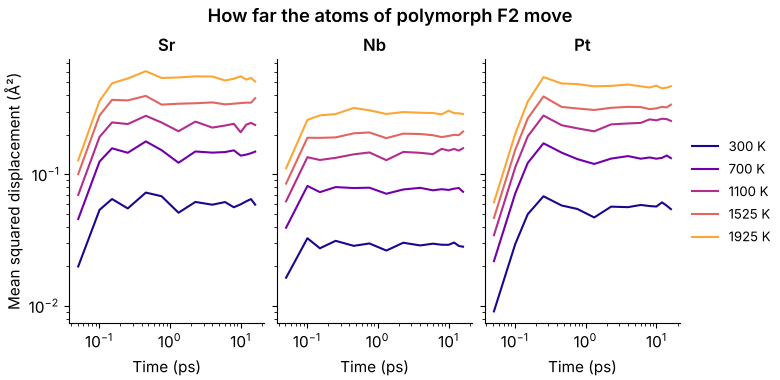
Each element's mean squared displacement against time in polymorph F2, with no defects put in. A level line is bounded motion, such as vibration or a group's turning, and one that keeps rising is hopping, diffusion or the sliding of layers or chains.

### Radial distributions

g(r) is the density of one element's atoms at a distance r from another's, over their mean density. It was gathered in the mean cell in steps of 0.05 Å, and is printed in steps of 0.1 Å from the first that isn't empty.

At 300 K:

| r (Å) | Sr–Sr | Sr–Nb | Sr–Pt | Nb–Nb | Nb–Pt | Pt–Pt |
| --- | --- | --- | --- | --- | --- | --- |
| 2.55 | 0 | 0 | 0 | 0 | 0.17 | 0 |
| 2.65 | 0 | 0 | 0 | 0.46 | 2.49 | 0.06 |
| 2.75 | 0 | 0 | 0.04 | 3.94 | 6.97 | 0.72 |
| 2.85 | 0 | 0 | 0.55 | 7.46 | 5.80 | 1.76 |
| 2.95 | 0 | 0 | 3.21 | 4.72 | 2.70 | 1.96 |
| 3.05 | 0.11 | 0 | 6.95 | 1.87 | 1.90 | 1.65 |
| 3.15 | 2.35 | 0 | 7.83 | 1.85 | 0.87 | 1.54 |
| 3.25 | 10.27 | 0 | 7.30 | 2.20 | 0.11 | 1.81 |
| 3.35 | 17.23 | 0.01 | 5.45 | 2.74 | 0 | 2.05 |
| 3.45 | 12.95 | 0.10 | 2.70 | 1.91 | 0 | 1.88 |
| 3.55 | 3.90 | 0.39 | 0.73 | 0.84 | 0 | 1.31 |
| 3.65 | 1.03 | 0.59 | 0.14 | 0.33 | 0 | 0.88 |
| 3.75 | 1.11 | 0.54 | 0.02 | 0.18 | 0 | 1.07 |
| 3.85 | 2.07 | 0.26 | 0 | 0.14 | 0 | 0.91 |
| 3.95 | 1.70 | 0.06 | 0 | 0.05 | 0 | 0.47 |
| 4.05 | 1.60 | 0.01 | 0 | 0.08 | 0 | 0.73 |
| 4.15 | 0.95 | 0 | 0 | 0.30 | 0.01 | 0.92 |
| 4.25 | 0.39 | 0 | 0 | 0.48 | 0.16 | 0.85 |
| 4.35 | 0.18 | 0 | 0 | 0.47 | 0.77 | 0.60 |
| 4.45 | 0.52 | 0 | 0 | 0.77 | 1.30 | 0.36 |
| 4.55 | 2.41 | 0 | 0 | 1.57 | 1.20 | 0.78 |
| 4.65 | 5.04 | 0.04 | 0 | 2.62 | 0.87 | 2.04 |
| 4.75 | 7.24 | 0.23 | 0 | 2.82 | 0.72 | 2.97 |
| 4.85 | 5.74 | 0.74 | 0 | 1.55 | 0.61 | 2.05 |
| 4.95 | 3.74 | 1.29 | 0 | 0.66 | 0.91 | 0.78 |
| 5.05 | 4.34 | 1.22 | 0 | 0.78 | 1.34 | 0.24 |
| 5.15 | 5.33 | 0.59 | 0.01 | 1.08 | 1.74 | 0.16 |
| 5.25 | 4.84 | 0.16 | 0.11 | 0.87 | 1.82 | 0.48 |
| 5.35 | 3.04 | 0.02 | 0.47 | 1.02 | 1.98 | 1.14 |
| 5.45 | 1.06 | 0.02 | 1.39 | 2.63 | 2.58 | 1.74 |
| 5.55 | 0.20 | 0.11 | 2.66 | 3.65 | 2.71 | 1.60 |
| 5.65 | 0.04 | 0.45 | 4.35 | 2.85 | 1.97 | 0.75 |
| 5.75 | 0.02 | 0.99 | 5.20 | 1.63 | 1.02 | 0.15 |
| 5.85 | 0.11 | 1.36 | 4.24 | 0.65 | 0.72 | 0.03 |
| 5.95 | 0.79 | 1.37 | 2.32 | 0.24 | 0.73 | 0.11 |

At 700 K:

| r (Å) | Sr–Sr | Sr–Nb | Sr–Pt | Nb–Nb | Nb–Pt | Pt–Pt |
| --- | --- | --- | --- | --- | --- | --- |
| 2.45 | 0 | 0 | 0 | 0.01 | 0.08 | 0 |
| 2.55 | 0 | 0 | 0 | 0.17 | 0.88 | 0.02 |
| 2.65 | 0 | 0 | 0.05 | 1.30 | 3.06 | 0.27 |
| 2.75 | 0 | 0 | 0.33 | 3.81 | 5.27 | 0.88 |
| 2.85 | 0 | 0 | 1.53 | 5.48 | 4.93 | 1.54 |
| 2.95 | 0.28 | 0 | 3.71 | 4.56 | 3.43 | 1.73 |
| 3.05 | 1.08 | 0 | 5.30 | 2.77 | 2.02 | 1.67 |
| 3.15 | 4.25 | 0.01 | 6.89 | 2.10 | 1.03 | 1.64 |
| 3.25 | 8.81 | 0.02 | 6.19 | 2.25 | 0.37 | 1.77 |
| 3.35 | 11.57 | 0.08 | 4.94 | 2.35 | 0.09 | 1.65 |
| 3.45 | 11.46 | 0.22 | 3.10 | 1.92 | 0.01 | 1.58 |
| 3.55 | 6.83 | 0.37 | 1.63 | 1.08 | 0 | 1.43 |
| 3.65 | 3.41 | 0.42 | 0.78 | 0.56 | 0 | 1.29 |
| 3.75 | 1.81 | 0.36 | 0.35 | 0.25 | 0 | 1.06 |
| 3.85 | 1.41 | 0.28 | 0.09 | 0.14 | 0 | 0.90 |
| 3.95 | 1.36 | 0.15 | 0.03 | 0.10 | 0 | 0.70 |
| 4.05 | 1.07 | 0.06 | 0.01 | 0.14 | 0.02 | 0.65 |
| 4.15 | 1.10 | 0.02 | 0 | 0.24 | 0.09 | 0.70 |
| 4.25 | 0.80 | 0.01 | 0 | 0.38 | 0.32 | 0.76 |
| 4.35 | 0.79 | 0 | 0 | 0.60 | 0.70 | 0.74 |
| 4.45 | 1.49 | 0.03 | 0 | 0.96 | 1.00 | 0.85 |
| 4.55 | 2.53 | 0.06 | 0 | 1.55 | 1.08 | 1.16 |
| 4.65 | 4.24 | 0.16 | 0 | 2.11 | 0.93 | 1.68 |
| 4.75 | 5.16 | 0.40 | 0 | 2.30 | 0.81 | 1.93 |
| 4.85 | 5.40 | 0.67 | 0 | 1.80 | 0.75 | 1.75 |
| 4.95 | 5.18 | 0.87 | 0.01 | 1.15 | 0.96 | 1.22 |
| 5.05 | 4.69 | 0.85 | 0.07 | 0.93 | 1.31 | 0.65 |
| 5.15 | 4.02 | 0.68 | 0.16 | 0.94 | 1.63 | 0.52 |
| 5.25 | 3.80 | 0.38 | 0.42 | 1.00 | 1.84 | 0.62 |
| 5.35 | 3.03 | 0.19 | 0.95 | 1.36 | 2.01 | 0.92 |
| 5.45 | 1.88 | 0.17 | 1.57 | 2.19 | 2.14 | 1.18 |
| 5.55 | 1.24 | 0.29 | 2.38 | 2.86 | 2.21 | 1.21 |
| 5.65 | 0.54 | 0.51 | 3.25 | 2.73 | 1.99 | 0.97 |
| 5.75 | 0.34 | 0.84 | 3.61 | 1.93 | 1.51 | 0.55 |
| 5.85 | 0.59 | 1.05 | 3.49 | 1.04 | 1.11 | 0.31 |
| 5.95 | 1.17 | 1.14 | 2.65 | 0.51 | 0.81 | 0.31 |

At 1100 K:

| r (Å) | Sr–Sr | Sr–Nb | Sr–Pt | Nb–Nb | Nb–Pt | Pt–Pt |
| --- | --- | --- | --- | --- | --- | --- |
| 2.35 | 0 | 0 | 0 | 0 | 0.02 | 0 |
| 2.45 | 0 | 0 | 0 | 0.05 | 0.26 | 0.01 |
| 2.55 | 0 | 0 | 0.01 | 0.45 | 1.30 | 0.07 |
| 2.65 | 0 | 0 | 0.16 | 1.71 | 3.11 | 0.41 |
| 2.75 | 0 | 0 | 0.76 | 3.52 | 4.44 | 1.00 |
| 2.85 | 0.08 | 0 | 1.93 | 4.51 | 4.46 | 1.36 |
| 2.95 | 0.71 | 0 | 3.83 | 4.17 | 3.38 | 1.56 |
| 3.05 | 2.06 | 0 | 5.05 | 3.18 | 2.21 | 1.65 |
| 3.15 | 4.39 | 0.02 | 5.66 | 2.45 | 1.25 | 1.56 |
| 3.25 | 7.47 | 0.06 | 5.38 | 2.27 | 0.58 | 1.55 |
| 3.35 | 9.61 | 0.12 | 4.47 | 2.14 | 0.21 | 1.54 |
| 3.45 | 9.40 | 0.25 | 3.36 | 1.78 | 0.07 | 1.65 |
| 3.55 | 7.21 | 0.33 | 2.02 | 1.25 | 0.02 | 1.45 |
| 3.65 | 5.08 | 0.38 | 1.22 | 0.72 | 0 | 1.32 |
| 3.75 | 2.68 | 0.30 | 0.65 | 0.39 | 0 | 1.16 |
| 3.85 | 1.78 | 0.23 | 0.31 | 0.22 | 0 | 0.96 |
| 3.95 | 1.62 | 0.16 | 0.14 | 0.15 | 0.01 | 0.77 |
| 4.05 | 1.08 | 0.09 | 0.06 | 0.18 | 0.06 | 0.67 |
| 4.15 | 0.88 | 0.04 | 0.02 | 0.24 | 0.18 | 0.65 |
| 4.25 | 1.03 | 0.03 | 0.01 | 0.40 | 0.38 | 0.73 |
| 4.35 | 1.53 | 0.04 | 0 | 0.67 | 0.61 | 0.83 |
| 4.45 | 1.79 | 0.07 | 0 | 0.99 | 0.85 | 1.04 |
| 4.55 | 2.61 | 0.12 | 0 | 1.43 | 0.98 | 1.26 |
| 4.65 | 3.53 | 0.24 | 0 | 1.84 | 0.94 | 1.41 |
| 4.75 | 4.54 | 0.38 | 0.01 | 1.95 | 0.86 | 1.64 |
| 4.85 | 4.60 | 0.62 | 0.02 | 1.80 | 0.85 | 1.53 |
| 4.95 | 4.86 | 0.71 | 0.06 | 1.40 | 1.03 | 1.26 |
| 5.05 | 4.31 | 0.69 | 0.17 | 1.17 | 1.26 | 0.96 |
| 5.15 | 4.27 | 0.61 | 0.32 | 1.02 | 1.58 | 0.76 |
| 5.25 | 3.57 | 0.46 | 0.61 | 1.11 | 1.76 | 0.73 |
| 5.35 | 3.02 | 0.33 | 1.03 | 1.43 | 1.89 | 0.85 |
| 5.45 | 2.37 | 0.30 | 1.50 | 1.91 | 1.98 | 0.98 |
| 5.55 | 1.68 | 0.41 | 2.24 | 2.39 | 2.00 | 1.01 |
| 5.65 | 1.11 | 0.57 | 2.66 | 2.44 | 1.89 | 0.88 |
| 5.75 | 0.77 | 0.78 | 2.97 | 1.98 | 1.67 | 0.73 |
| 5.85 | 0.87 | 0.90 | 2.85 | 1.36 | 1.34 | 0.56 |
| 5.95 | 1.31 | 0.91 | 2.53 | 0.81 | 0.98 | 0.48 |

At 1525 K:

| r (Å) | Sr–Sr | Sr–Nb | Sr–Pt | Nb–Nb | Nb–Pt | Pt–Pt |
| --- | --- | --- | --- | --- | --- | --- |
| 2.25 | 0 | 0 | 0 | 0 | 0.01 | 0 |
| 2.35 | 0 | 0 | 0 | 0.02 | 0.06 | 0 |
| 2.45 | 0 | 0 | 0 | 0.15 | 0.48 | 0.01 |
| 2.55 | 0 | 0 | 0.09 | 0.70 | 1.62 | 0.18 |
| 2.65 | 0 | 0 | 0.37 | 1.89 | 2.99 | 0.53 |
| 2.75 | 0.08 | 0 | 1.24 | 3.23 | 3.96 | 1.00 |
| 2.85 | 0.47 | 0 | 2.09 | 3.92 | 3.98 | 1.40 |
| 2.95 | 0.97 | 0.01 | 3.61 | 3.90 | 3.23 | 1.58 |
| 3.05 | 2.34 | 0.02 | 4.62 | 3.30 | 2.30 | 1.54 |
| 3.15 | 4.69 | 0.05 | 4.93 | 2.73 | 1.44 | 1.49 |
| 3.25 | 6.86 | 0.09 | 4.84 | 2.32 | 0.77 | 1.46 |
| 3.35 | 8.11 | 0.18 | 3.93 | 2.03 | 0.35 | 1.49 |
| 3.45 | 7.79 | 0.23 | 3.21 | 1.70 | 0.16 | 1.47 |
| 3.55 | 6.69 | 0.25 | 2.29 | 1.28 | 0.05 | 1.36 |
| 3.65 | 5.32 | 0.29 | 1.60 | 0.84 | 0.02 | 1.31 |
| 3.75 | 3.68 | 0.27 | 0.94 | 0.51 | 0.01 | 1.13 |
| 3.85 | 2.64 | 0.21 | 0.57 | 0.32 | 0.01 | 1.00 |
| 3.95 | 1.69 | 0.17 | 0.37 | 0.24 | 0.04 | 0.85 |
| 4.05 | 1.26 | 0.12 | 0.18 | 0.22 | 0.09 | 0.75 |
| 4.15 | 1.20 | 0.08 | 0.09 | 0.30 | 0.20 | 0.72 |
| 4.25 | 1.42 | 0.09 | 0.07 | 0.44 | 0.38 | 0.79 |
| 4.35 | 1.64 | 0.07 | 0.02 | 0.65 | 0.59 | 0.88 |
| 4.45 | 2.22 | 0.10 | 0.01 | 1.02 | 0.78 | 1.02 |
| 4.55 | 2.76 | 0.19 | 0.01 | 1.34 | 0.89 | 1.23 |
| 4.65 | 3.58 | 0.28 | 0.02 | 1.64 | 0.92 | 1.43 |
| 4.75 | 3.67 | 0.37 | 0.03 | 1.73 | 0.91 | 1.44 |
| 4.85 | 4.18 | 0.51 | 0.07 | 1.72 | 0.96 | 1.39 |
| 4.95 | 3.98 | 0.57 | 0.15 | 1.53 | 1.05 | 1.22 |
| 5.05 | 4.10 | 0.61 | 0.28 | 1.30 | 1.27 | 1.07 |
| 5.15 | 3.79 | 0.53 | 0.44 | 1.19 | 1.50 | 0.88 |
| 5.25 | 3.30 | 0.50 | 0.69 | 1.22 | 1.69 | 0.78 |
| 5.35 | 3.09 | 0.42 | 1.09 | 1.48 | 1.81 | 0.82 |
| 5.45 | 2.67 | 0.43 | 1.49 | 1.77 | 1.87 | 0.90 |
| 5.55 | 2.16 | 0.49 | 1.96 | 2.08 | 1.89 | 0.93 |
| 5.65 | 1.49 | 0.59 | 2.26 | 2.15 | 1.82 | 0.82 |
| 5.75 | 1.28 | 0.70 | 2.40 | 1.92 | 1.64 | 0.82 |
| 5.85 | 1.27 | 0.84 | 2.46 | 1.50 | 1.39 | 0.64 |
| 5.95 | 1.32 | 0.78 | 2.30 | 1.02 | 1.10 | 0.61 |

At 1925 K:

| r (Å) | Sr–Sr | Sr–Nb | Sr–Pt | Nb–Nb | Nb–Pt | Pt–Pt |
| --- | --- | --- | --- | --- | --- | --- |
| 2.25 | 0 | 0 | 0 | 0.01 | 0.02 | 0 |
| 2.35 | 0 | 0 | 0.01 | 0.06 | 0.15 | 0.02 |
| 2.45 | 0 | 0 | 0.04 | 0.30 | 0.73 | 0.05 |
| 2.55 | 0 | 0 | 0.20 | 0.85 | 1.78 | 0.27 |
| 2.65 | 0.05 | 0 | 0.52 | 1.90 | 3.06 | 0.60 |
| 2.75 | 0.06 | 0 | 1.57 | 3.01 | 3.50 | 0.96 |
| 2.85 | 0.69 | 0.01 | 2.47 | 3.58 | 3.58 | 1.44 |
| 2.95 | 1.30 | 0.02 | 3.33 | 3.68 | 2.99 | 1.43 |
| 3.05 | 2.95 | 0.04 | 3.91 | 3.31 | 2.23 | 1.50 |
| 3.15 | 4.26 | 0.07 | 4.23 | 2.82 | 1.57 | 1.52 |
| 3.25 | 6.14 | 0.10 | 4.29 | 2.31 | 0.96 | 1.45 |
| 3.35 | 6.51 | 0.18 | 3.59 | 2.03 | 0.56 | 1.46 |
| 3.45 | 6.85 | 0.19 | 2.88 | 1.66 | 0.27 | 1.32 |
| 3.55 | 6.33 | 0.22 | 2.29 | 1.32 | 0.14 | 1.32 |
| 3.65 | 5.80 | 0.27 | 1.80 | 0.93 | 0.07 | 1.23 |
| 3.75 | 3.95 | 0.24 | 1.29 | 0.64 | 0.04 | 1.14 |
| 3.85 | 3.19 | 0.20 | 0.86 | 0.47 | 0.04 | 1.05 |
| 3.95 | 2.28 | 0.17 | 0.68 | 0.34 | 0.07 | 0.86 |
| 4.05 | 1.82 | 0.15 | 0.35 | 0.29 | 0.14 | 0.81 |
| 4.15 | 1.59 | 0.12 | 0.26 | 0.36 | 0.24 | 0.79 |
| 4.25 | 1.70 | 0.11 | 0.17 | 0.48 | 0.40 | 0.79 |
| 4.35 | 1.69 | 0.13 | 0.11 | 0.68 | 0.58 | 0.88 |
| 4.45 | 2.27 | 0.16 | 0.08 | 0.94 | 0.71 | 1.07 |
| 4.55 | 2.95 | 0.20 | 0.06 | 1.24 | 0.78 | 1.15 |
| 4.65 | 3.21 | 0.28 | 0.05 | 1.47 | 0.85 | 1.37 |
| 4.75 | 3.40 | 0.35 | 0.11 | 1.65 | 0.93 | 1.35 |
| 4.85 | 3.53 | 0.46 | 0.15 | 1.63 | 0.98 | 1.30 |
| 4.95 | 3.68 | 0.48 | 0.25 | 1.53 | 1.11 | 1.19 |
| 5.05 | 3.50 | 0.54 | 0.37 | 1.42 | 1.25 | 1.08 |
| 5.15 | 3.17 | 0.47 | 0.57 | 1.35 | 1.44 | 0.94 |
| 5.25 | 3.46 | 0.49 | 0.79 | 1.36 | 1.57 | 0.89 |
| 5.35 | 2.84 | 0.49 | 1.10 | 1.49 | 1.74 | 0.84 |
| 5.45 | 2.59 | 0.49 | 1.43 | 1.70 | 1.84 | 0.84 |
| 5.55 | 2.10 | 0.55 | 1.63 | 1.87 | 1.82 | 0.84 |
| 5.65 | 2.20 | 0.60 | 1.92 | 1.91 | 1.75 | 0.81 |
| 5.75 | 1.86 | 0.68 | 2.06 | 1.80 | 1.61 | 0.78 |
| 5.85 | 1.66 | 0.69 | 2.07 | 1.50 | 1.39 | 0.78 |
| 5.95 | 1.68 | 0.67 | 2.05 | 1.17 | 1.15 | 0.73 |

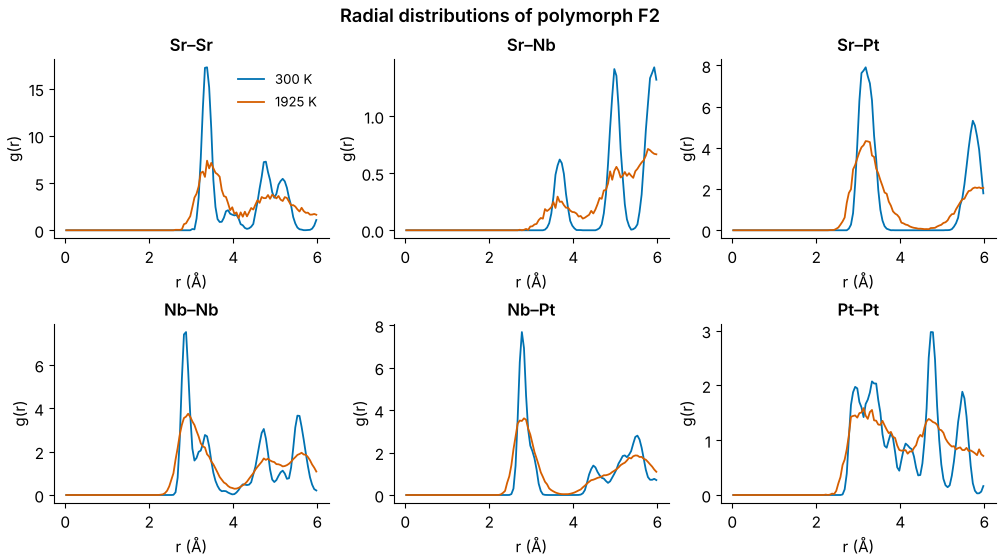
The radial distribution of each pair of elements in polymorph F2, at 300 and 1925 K.

The number of neighbours is the integral of 4πr²ρ g(r) out to the minimum after the first peak, on the finer steps. A peak under 0.8 doesn't count, and a pair is left out unless g(r), smoothed, then falls to under 1 and under 0.6 of the peak within the range gathered.

| T (K) | Pair | Peak (Å) | Height | Minimum (Å) | Of the second round the first | Of the first round the second |
| --- | --- | --- | --- | --- | --- | --- |
| 300 | Sr–Sr | 3.38 | 17.3 | 4.35 | 4.99 | 4.99 |
| 700 | Sr–Sr | 3.43 | 12.2 | 4.30 | 4.91 | 4.91 |
| 1100 | Sr–Sr | 3.38 | 9.8 | 4.20 | 4.74 | 4.74 |
| 300 | Sr–Nb | 4.98 | 1.4 | 5.45 | 5.00 | 1.00 |
| 700 | Sr–Nb | 4.98 | 0.9 | 5.45 | 5.03 | 1.01 |
| 300 | Sr–Pt | 3.18 | 7.9 | 4.00 | 8.00 | 2.67 |
| 700 | Sr–Pt | 3.18 | 6.9 | 4.30 | 8.00 | 2.67 |
| 1100 | Sr–Pt | 3.18 | 5.8 | 4.55 | 8.00 | 2.67 |
| 1525 | Sr–Pt | 3.23 | 5.0 | 4.55 | 8.00 | 2.67 |
| 1925 | Sr–Pt | 3.18 | 4.3 | 4.60 | 8.01 | 2.67 |
| 700 | Nb–Nb | 2.88 | 5.5 | 4.00 | 10.01 | 10.01 |
| 1100 | Nb–Nb | 2.88 | 4.6 | 4.00 | 10.01 | 10.01 |
| 1525 | Nb–Nb | 2.88 | 4.0 | 4.05 | 10.04 | 10.04 |
| 1925 | Nb–Nb | 2.93 | 3.7 | 4.05 | 10.02 | 10.02 |
| 300 | Nb–Pt | 2.78 | 7.7 | 3.55 | 3.80 | 6.33 |
| 700 | Nb–Pt | 2.78 | 5.6 | 3.70 | 3.80 | 6.33 |
| 1100 | Nb–Pt | 2.78 | 4.7 | 3.75 | 3.80 | 6.33 |
| 1525 | Nb–Pt | 2.83 | 4.1 | 3.80 | 3.80 | 6.34 |
| 1925 | Nb–Pt | 2.83 | 3.6 | 3.80 | 3.80 | 6.34 |
| 700 | Pt–Pt | 3.23 | 1.8 | 4.10 | 4.64 | 4.64 |
| 1100 | Pt–Pt | 3.03 | 1.8 | 4.10 | 4.58 | 4.58 |
| 1525 | Pt–Pt | 2.98 | 1.8 | 4.15 | 4.61 | 4.61 |
| 1925 | Pt–Pt | 3.12 | 1.6 | 4.20 | 4.65 | 4.65 |

### Vibrational spectra

Each element's spectrum is the power of the Fourier transform of its velocities, in overlapping windows of 4 ps, with the frequencies corrected for the time step. For comparison the 972 harmonic modes of the same box were found at 0 K by finite displacements, up to 7.3 THz, and 4 of them are imaginary, down to 0.73i THz. Those are counted as real here. The difference between the two is from expansion and anharmonic motion.

The spectrum of Sr in 1/THz, smoothed by a Gaussian of σ = 0.15 THz, up to 8.4 THz and without the empty rows:

| THz | Harmonic | 300 K | 700 K | 1100 K | 1525 K | 1925 K |
| --- | --- | --- | --- | --- | --- | --- |
| 0.12 | 0.013 | 0.001 | 0.001 | 0.001 | 0.001 | 0.003 |
| 0.38 | 0.015 | 0.007 | 0.005 | 0.010 | 0.007 | 0.012 |
| 0.62 | 0.029 | 0.022 | 0.019 | 0.030 | 0.020 | 0.032 |
| 0.88 | 0.042 | 0.033 | 0.042 | 0.051 | 0.045 | 0.065 |
| 1.12 | 0.033 | 0.042 | 0.069 | 0.075 | 0.084 | 0.106 |
| 1.38 | 0.057 | 0.067 | 0.099 | 0.101 | 0.114 | 0.127 |
| 1.62 | 0.075 | 0.082 | 0.104 | 0.106 | 0.116 | 0.128 |
| 1.88 | 0.060 | 0.072 | 0.094 | 0.105 | 0.119 | 0.136 |
| 2.12 | 0.053 | 0.071 | 0.103 | 0.114 | 0.138 | 0.160 |
| 2.38 | 0.081 | 0.099 | 0.121 | 0.138 | 0.167 | 0.190 |
| 2.62 | 0.117 | 0.148 | 0.154 | 0.188 | 0.196 | 0.219 |
| 2.88 | 0.121 | 0.218 | 0.224 | 0.245 | 0.242 | 0.238 |
| 3.12 | 0.262 | 0.302 | 0.307 | 0.280 | 0.285 | 0.251 |
| 3.38 | 0.462 | 0.353 | 0.333 | 0.291 | 0.289 | 0.252 |
| 3.62 | 0.424 | 0.339 | 0.305 | 0.271 | 0.262 | 0.241 |
| 3.88 | 0.344 | 0.284 | 0.264 | 0.242 | 0.251 | 0.251 |
| 4.12 | 0.260 | 0.248 | 0.250 | 0.267 | 0.290 | 0.282 |
| 4.38 | 0.203 | 0.302 | 0.298 | 0.342 | 0.323 | 0.303 |
| 4.62 | 0.377 | 0.385 | 0.340 | 0.361 | 0.307 | 0.283 |
| 4.88 | 0.410 | 0.368 | 0.318 | 0.297 | 0.250 | 0.226 |
| 5.12 | 0.299 | 0.278 | 0.248 | 0.196 | 0.172 | 0.160 |
| 5.38 | 0.211 | 0.163 | 0.147 | 0.107 | 0.107 | 0.099 |
| 5.62 | 0.043 | 0.061 | 0.064 | 0.058 | 0.063 | 0.061 |
| 5.88 | 0.003 | 0.019 | 0.028 | 0.034 | 0.039 | 0.041 |
| 6.12 | 0.002 | 0.010 | 0.017 | 0.022 | 0.026 | 0.029 |
| 6.38 | 0.001 | 0.006 | 0.012 | 0.016 | 0.019 | 0.021 |
| 6.62 | 0.001 | 0.004 | 0.008 | 0.011 | 0.013 | 0.017 |
| 6.88 | 0.000 | 0.002 | 0.006 | 0.008 | 0.010 | 0.013 |
| 7.12 | 0.000 | 0.002 | 0.004 | 0.006 | 0.008 | 0.010 |
| 7.38 | 0.000 | 0.001 | 0.003 | 0.004 | 0.006 | 0.008 |
| 7.62 | 0.000 | 0.001 | 0.002 | 0.003 | 0.005 | 0.006 |
| 7.88 | 0.000 | 0.001 | 0.002 | 0.003 | 0.004 | 0.005 |
| 8.12 | 0.000 | 0.001 | 0.001 | 0.002 | 0.003 | 0.004 |
| 8.38 | 0.000 | 0.000 | 0.001 | 0.002 | 0.002 | 0.003 |

The spectrum of Nb in 1/THz, smoothed by a Gaussian of σ = 0.15 THz, up to 8.4 THz and without the empty rows:

| THz | Harmonic | 300 K | 700 K | 1100 K | 1525 K | 1925 K |
| --- | --- | --- | --- | --- | --- | --- |
| 0.12 | 0.006 | 0.000 | 0.000 | 0.001 | 0.001 | 0.001 |
| 0.38 | 0.003 | 0.002 | 0.002 | 0.006 | 0.005 | 0.007 |
| 0.62 | 0.006 | 0.007 | 0.007 | 0.015 | 0.012 | 0.017 |
| 0.88 | 0.007 | 0.012 | 0.014 | 0.019 | 0.020 | 0.028 |
| 1.12 | 0.012 | 0.020 | 0.028 | 0.027 | 0.031 | 0.041 |
| 1.38 | 0.033 | 0.033 | 0.044 | 0.040 | 0.045 | 0.053 |
| 1.62 | 0.043 | 0.042 | 0.047 | 0.047 | 0.052 | 0.064 |
| 1.88 | 0.036 | 0.044 | 0.046 | 0.051 | 0.058 | 0.075 |
| 2.12 | 0.043 | 0.046 | 0.051 | 0.057 | 0.065 | 0.079 |
| 2.38 | 0.058 | 0.049 | 0.054 | 0.061 | 0.068 | 0.080 |
| 2.62 | 0.059 | 0.052 | 0.057 | 0.065 | 0.075 | 0.094 |
| 2.88 | 0.062 | 0.063 | 0.070 | 0.086 | 0.098 | 0.125 |
| 3.12 | 0.073 | 0.085 | 0.095 | 0.118 | 0.133 | 0.158 |
| 3.38 | 0.092 | 0.100 | 0.117 | 0.143 | 0.167 | 0.188 |
| 3.62 | 0.108 | 0.109 | 0.130 | 0.165 | 0.199 | 0.219 |
| 3.88 | 0.120 | 0.129 | 0.164 | 0.207 | 0.235 | 0.245 |
| 4.12 | 0.134 | 0.180 | 0.221 | 0.258 | 0.267 | 0.251 |
| 4.38 | 0.221 | 0.249 | 0.269 | 0.295 | 0.277 | 0.239 |
| 4.62 | 0.289 | 0.307 | 0.302 | 0.290 | 0.255 | 0.227 |
| 4.88 | 0.332 | 0.329 | 0.300 | 0.255 | 0.230 | 0.223 |
| 5.12 | 0.356 | 0.286 | 0.258 | 0.224 | 0.222 | 0.228 |
| 5.38 | 0.259 | 0.220 | 0.213 | 0.211 | 0.229 | 0.232 |
| 5.62 | 0.173 | 0.194 | 0.207 | 0.226 | 0.243 | 0.235 |
| 5.88 | 0.184 | 0.222 | 0.248 | 0.251 | 0.247 | 0.228 |
| 6.12 | 0.223 | 0.284 | 0.284 | 0.255 | 0.228 | 0.192 |
| 6.38 | 0.312 | 0.304 | 0.267 | 0.222 | 0.181 | 0.136 |
| 6.62 | 0.297 | 0.262 | 0.211 | 0.157 | 0.116 | 0.087 |
| 6.88 | 0.240 | 0.197 | 0.134 | 0.087 | 0.065 | 0.056 |
| 7.12 | 0.177 | 0.105 | 0.063 | 0.043 | 0.039 | 0.038 |
| 7.38 | 0.034 | 0.031 | 0.027 | 0.025 | 0.027 | 0.028 |
| 7.62 | 0.001 | 0.009 | 0.015 | 0.017 | 0.019 | 0.021 |
| 7.88 | 0.000 | 0.005 | 0.010 | 0.013 | 0.015 | 0.017 |
| 8.12 | 0.000 | 0.003 | 0.007 | 0.010 | 0.012 | 0.013 |
| 8.38 | 0.000 | 0.003 | 0.006 | 0.007 | 0.009 | 0.011 |

The spectrum of Pt in 1/THz, smoothed by a Gaussian of σ = 0.15 THz, up to 8.4 THz and without the empty rows:

| THz | Harmonic | 300 K | 700 K | 1100 K | 1525 K | 1925 K |
| --- | --- | --- | --- | --- | --- | --- |
| 0.12 | 0.031 | 0.004 | 0.002 | 0.004 | 0.005 | 0.007 |
| 0.38 | 0.037 | 0.017 | 0.012 | 0.021 | 0.021 | 0.027 |
| 0.62 | 0.052 | 0.050 | 0.044 | 0.058 | 0.055 | 0.072 |
| 0.88 | 0.094 | 0.092 | 0.102 | 0.107 | 0.112 | 0.139 |
| 1.12 | 0.121 | 0.158 | 0.187 | 0.184 | 0.199 | 0.223 |
| 1.38 | 0.225 | 0.262 | 0.286 | 0.271 | 0.284 | 0.295 |
| 1.62 | 0.318 | 0.324 | 0.327 | 0.325 | 0.339 | 0.366 |
| 1.88 | 0.261 | 0.335 | 0.352 | 0.394 | 0.416 | 0.462 |
| 2.12 | 0.334 | 0.399 | 0.426 | 0.475 | 0.488 | 0.497 |
| 2.38 | 0.487 | 0.445 | 0.457 | 0.474 | 0.456 | 0.424 |
| 2.62 | 0.437 | 0.394 | 0.395 | 0.375 | 0.340 | 0.300 |
| 2.88 | 0.325 | 0.308 | 0.290 | 0.252 | 0.227 | 0.195 |
| 3.12 | 0.218 | 0.224 | 0.198 | 0.172 | 0.157 | 0.139 |
| 3.38 | 0.176 | 0.166 | 0.149 | 0.135 | 0.125 | 0.113 |
| 3.62 | 0.172 | 0.133 | 0.122 | 0.108 | 0.107 | 0.100 |
| 3.88 | 0.146 | 0.113 | 0.100 | 0.090 | 0.095 | 0.090 |
| 4.12 | 0.099 | 0.092 | 0.083 | 0.081 | 0.086 | 0.078 |
| 4.38 | 0.072 | 0.076 | 0.072 | 0.075 | 0.076 | 0.069 |
| 4.62 | 0.065 | 0.070 | 0.066 | 0.066 | 0.066 | 0.061 |
| 4.88 | 0.062 | 0.063 | 0.058 | 0.055 | 0.056 | 0.055 |
| 5.12 | 0.054 | 0.048 | 0.047 | 0.046 | 0.049 | 0.050 |
| 5.38 | 0.037 | 0.036 | 0.039 | 0.041 | 0.044 | 0.043 |
| 5.62 | 0.028 | 0.033 | 0.034 | 0.038 | 0.038 | 0.036 |
| 5.88 | 0.031 | 0.033 | 0.033 | 0.034 | 0.032 | 0.031 |
| 6.12 | 0.026 | 0.032 | 0.031 | 0.028 | 0.027 | 0.026 |
| 6.38 | 0.028 | 0.029 | 0.025 | 0.022 | 0.022 | 0.020 |
| 6.62 | 0.025 | 0.022 | 0.019 | 0.016 | 0.016 | 0.014 |
| 6.88 | 0.017 | 0.015 | 0.012 | 0.010 | 0.011 | 0.011 |
| 7.12 | 0.011 | 0.008 | 0.007 | 0.007 | 0.008 | 0.008 |
| 7.38 | 0.002 | 0.003 | 0.004 | 0.005 | 0.006 | 0.006 |
| 7.62 | 0.000 | 0.001 | 0.003 | 0.004 | 0.005 | 0.005 |
| 7.88 | 0.000 | 0.001 | 0.002 | 0.003 | 0.004 | 0.005 |
| 8.12 | 0.000 | 0.001 | 0.002 | 0.002 | 0.003 | 0.004 |
| 8.38 | 0.000 | 0.001 | 0.001 | 0.002 | 0.003 | 0.003 |

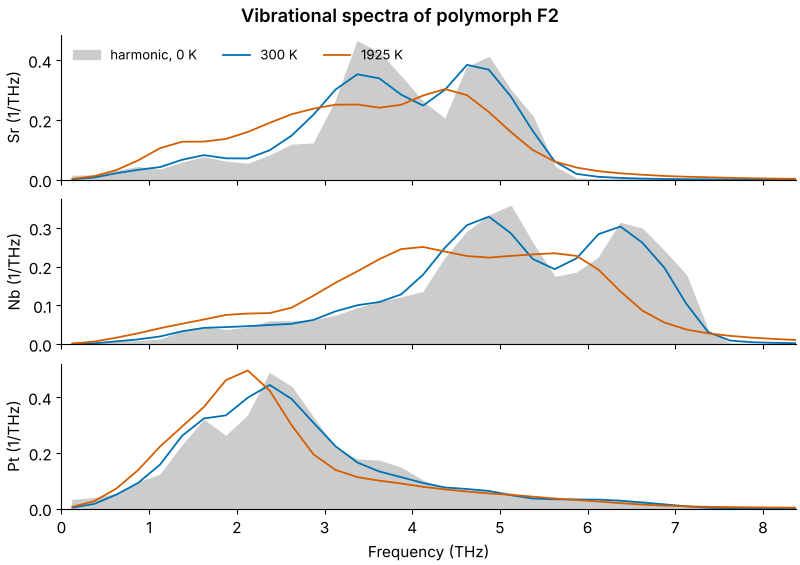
Each element's vibrational spectrum in polymorph F2, from its velocities at 300 and 1925 K, over the harmonic spectrum of the same box at 0 K (grey). Each curve has an area of 1.

Each element's mean frequency is the first moment of its spectrum before smoothing, from 0.2 THz to a quarter above the highest harmonic mode. Broad tails count in it, so it can rise while the peaks fall. The table has it in THz, with the error from the scatter between parts of the run, and its change from the harmonic one.

| Element | Harmonic | 300 K | 700 K | 1100 K | 1525 K | 1925 K |
| --- | --- | --- | --- | --- | --- | --- |
| Sr | 3.82 | 3.80 ± 0.04 (−0.4%) | 3.71 ± 0.03 (−2.9%) | 3.65 ± 0.03 (−4.4%) | 3.61 ± 0.02 (−5.6%) | 3.52 ± 0.01 (−7.8%) |
| Nb | 5.10 | 5.04 ± 0.02 (−1.3%) | 4.90 ± 0.01 (−4.0%) | 4.73 ± 0.01 (−7.3%) | 4.63 ± 0.01 (−9.4%) | 4.47 ± 0.01 (−12.5%) |
| Pt | 2.71 | 2.69 ± 0.02 (−0.9%) | 2.64 ± 0.01 (−2.8%) | 2.60 ± 0.01 (−4.1%) | 2.59 ± 0.02 (−4.5%) | 2.52 ± 0.02 (−7.1%) |

## Field gradients at the nuclei of SrNb5Pt3, polymorph F2

A nucleus with a spin above 1/2 isn't spherical, so its energy depends on its direction in the gradient of the electric field at its site. That gradient is a traceless tensor, zero at a cubic site, and comes mostly from the atom's own p and d electrons close to the nucleus. It is therefore a sensitive mark of how a site is bonded. Its principal values are ordered so that |Vxx| ≤ |Vyy| ≤ |Vzz|, and it is described by Vzz and the asymmetry η = |Vxx − Vyy|/|Vzz|. The sign of Vzz means little where η is near 1.

VASP finds the tensor from the all-electron density that the PAW method rebuilds inside each atom. The structures are held as they were relaxed in r²SCAN+rVV10, and the dispersion term, which hardly touches the density, is left out here. Each run is made in r²SCAN and again in LAK, a meta-GGA of another design, and the difference is the error bar. Each functional has its own zero of total energy, so the two energies can't be compared. The bar shows how far a value hangs on the functional, and leaves out the error of the structure, vibrations and spin–orbit coupling. Like atoms' values are averaged. A gradient under 0.005×10²¹ V/m² is within the numerical noise, and gets no η or coupling.

The coupling C_Q = eQVzz/h sets the levels of H = h C_Q [3Iz² − I(I + 1) + η(Ix² − Iy²)]/(4I(2I − 1)), whose transitions in no magnetic field are the lines of quadrupole resonance. Nuclear constants, which are inputs: ⁸⁷Sr, spin 9/2, Q = 305 mb; ⁹³Nb, spin 9/2, Q = -320 mb.

Ordering of polymorph F2: F2-1, Pma2, 36 atoms, standing for orderings with 99% of the polymorph's weight at 300 K. Taken as metals: SrNb5Pt3, Nb3Pt, NbPt, Sr3Pt2.

For reference, Nb3Pt, NbPt and Sr3Pt2 are relaxed in the same way and put through the same calculation. They made up the lowest mixture of competing phases at 0 K in the learned potential of the structure search. DFT may favour another mixture, so a sample that split could hold other phases, with other spectra.

Values at Pt are in VASP's tables but aren't used, since they hang on shells that this calculation treats poorly.

### SrNb5Pt3, polymorph F2, ordering F2-1

Within 0.02 Å its space group is Pma2, and its cell of 36 atoms has these vectors in Å, which fix x, y and z: a₁ = (4.6746, 0.0000, 0.0000); a₂ = (0.0000, 4.8129, 0.0000); a₃ = (0.0000, 0.0000, 29.7182). Each atom's number in VASP's tables for this cell (a supercell has its own), its site and its fractional coordinates are:

```
  1 Sr1   0.75000 0.24922 0.32416
  2 Sr2   0.75000 0.24963 0.45565
  3 Sr1   0.25000 0.75078 0.32416
  4 Sr2   0.25000 0.75037 0.45565
  5 Nb1   0.75000 0.26674 0.09305
  6 Nb2   0.75000 0.26654 0.98877
  7 Nb3   0.75000 0.75371 0.14466
  8 Nb4   0.75000 0.24830 0.19936
  9 Nb5   0.75000 0.75615 0.93713
 10 Nb6   0.75000 0.25017 0.58018
 11 Nb7   0.75000 0.27457 0.68622
 12 Nb8   0.75000 0.31096 0.78561
 13 Nb9   0.75000 0.27570 0.88478
 14 Nb10  0.75000 0.75468 0.63438
 15 Nb1   0.25000 0.73326 0.09305
 16 Nb2   0.25000 0.73346 0.98877
 17 Nb3   0.25000 0.24629 0.14466
 18 Nb4   0.25000 0.75170 0.19936
 19 Nb5   0.25000 0.24385 0.93713
 20 Nb6   0.25000 0.74982 0.58018
 21 Nb7   0.25000 0.72543 0.68622
 22 Nb8   0.25000 0.68904 0.78561
 23 Nb9   0.25000 0.72430 0.88478
 24 Nb10  0.25000 0.24532 0.63438
 25 Pt1   0.75000 0.79433 0.04085
 26 Pt2   0.75000 0.74536 0.24552
 27 Pt3   0.75000 0.74942 0.38980
 28 Pt4   0.75000 0.81300 0.83338
 29 Pt5   0.75000 0.74824 0.53358
 30 Pt6   0.75000 0.81354 0.73824
 31 Pt1   0.25000 0.20567 0.04085
 32 Pt2   0.25000 0.25464 0.24552
 33 Pt3   0.25000 0.25058 0.38980
 34 Pt4   0.25000 0.18700 0.83338
 35 Pt5   0.25000 0.25176 0.53358
 36 Pt6   0.25000 0.18646 0.73824
```

| Site | Atoms in the cell | Neighbours (within 1.2 times either atom's nearest, as they are or scaled by covalent radii, with no atom but hydrogen between; a cation among anions lists only those) |
| --- | --- | --- |
| Sr1 | 2 | 8 Pt at 3.04–3.37 Å; 4 Sr at 3.35–3.36 Å; 1 Nb at 3.71 Å; 1 Sr at 3.91 Å |
| Sr2 | 2 | 8 Pt at 3.05–3.34 Å; 4 Sr at 3.35–3.36 Å; 1 Nb at 3.70 Å; 1 Sr at 3.91 Å |
| Nb1 | 2 | 4 Pt at 2.75–2.98 Å; 8 Nb at 2.80–3.24 Å |
| Nb2 | 2 | 4 Pt at 2.75–2.97 Å; 8 Nb at 2.80–3.24 Å |
| Nb3 | 2 | 8 Nb at 2.80–2.93 Å; 2 Pt at 3.00–3.09 Å; 2 Nb at 3.33 Å |
| Nb4 | 2 | 4 Pt at 2.71–2.78 Å; 9 Nb at 2.85–3.37 Å; 1 Sr at 3.71 Å |
| Nb5 | 2 | 8 Nb at 2.79–2.94 Å; 2 Pt at 3.09–3.10 Å; 2 Nb at 3.31 Å |
| Nb6 | 2 | 4 Pt at 2.72–2.78 Å; 9 Nb at 2.84–3.36 Å; 1 Sr at 3.70 Å |
| Nb7 | 2 | 4 Pt at 2.70–3.02 Å; 8 Nb at 2.78–3.19 Å |
| Nb8 | 2 | 8 Pt at 2.78–2.80 Å; 4 Nb at 2.95–2.96 Å |
| Nb9 | 2 | 4 Pt at 2.70–3.00 Å; 8 Nb at 2.79–3.18 Å |
| Nb10 | 2 | 8 Nb at 2.78–2.94 Å; 2 Pt at 3.00–3.10 Å; 2 Nb at 3.32 Å |
| Pt1 | 2 | 10 Nb at 2.75–3.09 Å; 2 Pt at 3.06 Å |
| Pt2 | 2 | 5 Nb at 2.71–3.00 Å; 4 Sr at 3.31–3.37 Å |
| Pt3 | 2 | 8 Sr at 3.04–3.10 Å; 4 Pt at 3.35–3.36 Å |
| Pt4 | 2 | 9 Nb at 2.70–3.10 Å; 3 Pt at 2.83–2.95 Å |
| Pt5 | 2 | 5 Nb at 2.72–3.00 Å; 4 Sr at 3.29–3.34 Å |
| Pt6 | 2 | 9 Nb at 2.70–3.10 Å; 3 Pt at 2.83–2.95 Å |

The main run is in r²SCAN, on a 9×9×2 mesh of k-points. Its settings, its last cycles and its gradients are:

```
ENCUT = 600
LASPH = True
EDIFF = 1.08e-05
ISMEAR = 0
SIGMA = 0.1
METAGGA = R2SCAN
LEFG = True

       N       E                     dE             d eps       ncg     rms          rms(c)
DAV:   6    -0.123500078299E+04    0.41460E-04   -0.11420E-03 38670   0.995E-02    0.695E-02
DAV:   7    -0.123500080238E+04   -0.19391E-04   -0.12642E-04 35820   0.264E-02    0.527E-02
DAV:   8    -0.123500080480E+04   -0.24158E-05   -0.16387E-05 20630   0.133E-02
   1 F= -.12350008E+04 E0= -.12349350E+04  d E =-.131590E+00

Electric field gradients (V/A^2)
---------------------------------------------------------------------
 ion       V_xx      V_yy      V_zz      V_xy      V_xz      V_yz
---------------------------------------------------------------------
   1      41.395    50.365   -91.760    -0.000     0.000     2.112
   2      40.119    50.279   -90.398     0.000     0.000    -0.670
   3      41.395    50.365   -91.760    -0.000    -0.000    -2.112
   4      40.119    50.279   -90.398     0.000     0.000     0.670
   5     -20.524   -10.883    31.408     0.000    -0.000   -44.399
   6     -19.032   -19.900    38.932     0.000     0.000    46.619
   7     -22.071   -34.181    56.252    -0.000    -0.000     5.673
   8      -9.117    -5.632    14.748    -0.000     0.000    -0.353
   9     -14.015   -38.912    52.927     0.000     0.000     3.982
  10     -13.251    -4.606    17.857     0.000    -0.000    -2.971
  11     -12.395    15.420    -3.025    -0.000    -0.000    49.753
  12     -34.822   -15.280    50.102     0.000    -0.000    -0.532
  13      -9.369     9.285     0.083    -0.000     0.000   -50.164
  14     -26.239   -33.274    59.513     0.000    -0.000    -8.044
  15     -20.524   -10.883    31.408     0.000    -0.000    44.399
  16     -19.032   -19.900    38.932    -0.000    -0.000   -46.619
  17     -22.071   -34.181    56.252    -0.000     0.000    -5.673
  18      -9.117    -5.632    14.748     0.000     0.000     0.353
  19     -14.015   -38.912    52.927    -0.000     0.000    -3.982
  20     -13.251    -4.606    17.857    -0.000     0.000     2.971
  21     -12.395    15.420    -3.025    -0.000     0.000   -49.753
  22     -34.822   -15.280    50.102    -0.000    -0.000     0.532
  23      -9.369     9.285     0.083     0.000     0.000    50.164
  24     -26.239   -33.274    59.513    -0.000     0.000     8.044
  25      68.445   109.946  -178.392     0.000    -0.000    -5.995
  26     136.086    81.198  -217.284    -0.000     0.000    12.424
  27     -90.332  -126.891   217.223    -0.000     0.000    -0.585
  28      16.499    55.028   -71.527     0.000     0.000   -18.815
  29     129.564    93.071  -222.634     0.000     0.000    -3.609
  30      -6.707    61.540   -54.834    -0.000     0.000    24.116
  31      68.445   109.946  -178.392    -0.000     0.000     5.995
  32     136.086    81.198  -217.284    -0.000     0.000   -12.424
  33     -90.332  -126.891   217.223     0.000    -0.000     0.585
  34      16.499    55.028   -71.527    -0.000    -0.000    18.815
  35     129.564    93.071  -222.634    -0.000     0.000     3.609
  36      -6.707    61.540   -54.834    -0.000    -0.000   -24.116
```

The run in LAK gave nothing, since it ran out of time.

At Sr1, atom 1 of the table, the tensor's principal values are 41.39, 50.40 and -91.79 V/Å². As 1 V/Å² is 10²⁰ V/m², Vzz = -9.179×10²¹ V/m², and η = |4.139 − (5.040)|/9.179 = 0.10. Its coupling is C_Q = eQVzz/h = 0.02418 × (305) × (-9.179) = -67.695 MHz.

| Site | Atoms | Vzz (10²¹ V/m²) | η |
| --- | --- | --- | --- |
| Sr1 | 2 | -9.179 | 0.10 |
| Sr2 | 2 | -9.040 | 0.11 |
| Nb1 | 2 | +5.944 | 0.31 |
| Nb2 | 2 | +6.464 | 0.41 |
| Nb3 | 2 | +5.661 | 0.22 |
| Nb4 | 2 | +1.475 | 0.24 |
| Nb5 | 2 | +5.310 | 0.47 |
| Nb6 | 2 | +1.824 | 0.45 |
| Nb7 | 2 | +5.680 | 0.56 |
| Nb8 | 2 | +5.011 | 0.39 |
| Nb9 | 2 | +5.506 | 0.66 |
| Nb10 | 2 | +6.021 | 0.13 |

| Site | Nucleus | C_Q (MHz) | Lines with no applied or hyperfine field (MHz) |
| --- | --- | --- | --- |
| Sr1 | ⁸⁷Sr | -67.7 | 3.1, 5.6, 8.4, 11.3 |
| Sr2 | ⁸⁷Sr | -66.7 | 3.1, 5.5, 8.3, 11.1 |
| Nb1 | ⁹³Nb | -46.0 | 3.1, 3.6, 5.6, 7.6 |
| Nb2 | ⁹³Nb | -50.0 | 4.1, 3.9, 6.0, 8.2 |
| Nb3 | ⁹³Nb | -43.8 | 2.5, 3.5, 5.4, 7.3 |
| Nb4 | ⁹³Nb | -11.42 | 0.67, 0.90, 1.41, 1.89 |
| Nb5 | ⁹³Nb | -41.1 | 3.7, 3.2, 4.9, 6.7 |
| Nb6 | ⁹³Nb | -14.12 | 1.22, 1.09, 1.69, 2.31 |
| Nb7 | ⁹³Nb | -43.9 | 4.5, 3.5, 5.1, 7.1 |
| Nb8 | ⁹³Nb | -38.8 | 3.0, 3.0, 4.7, 6.4 |
| Nb9 | ⁹³Nb | -42.6 | 4.8, 3.5, 4.9, 6.8 |
| Nb10 | ⁹³Nb | -46.6 | 2.2, 3.8, 5.8, 7.8 |

### Nb3Pt, a competing phase

Within 0.02 Å its space group is Pm-3n, and its cell of 8 atoms has these vectors in Å, which fix x, y and z: a₁ = (5.1574, 0.0000, 0.0000); a₂ = (0.0000, 5.1574, 0.0000); a₃ = (0.0000, 0.0000, 5.1574). Each atom's number in VASP's tables for this cell (a supercell has its own), its site and its fractional coordinates are:

```
  1 Nb1   0.25000 0.00000 0.50000
  2 Nb1   0.75000 0.00000 0.50000
  3 Nb1   0.00000 0.50000 0.25000
  4 Nb1   0.00000 0.50000 0.75000
  5 Nb1   0.50000 0.75000 0.00000
  6 Nb1   0.50000 0.25000 0.00000
  7 Pt1   0.00000 0.00000 0.00000
  8 Pt1   0.50000 0.50000 0.50000
```

| Site | Atoms in the cell | Neighbours (within 1.2 times either atom's nearest, as they are or scaled by covalent radii, with no atom but hydrogen between; a cation among anions lists only those) |
| --- | --- | --- |
| Nb1 | 6 | 2 Nb at 2.58 Å; 4 Pt at 2.88 Å |
| Pt1 | 2 | 12 Nb at 2.88 Å |

The main run is in r²SCAN, on a 8×8×8 mesh of k-points. Its settings, its last cycles and its gradients are:

```
ENCUT = 600
LASPH = True
EDIFF = 1.6e-06
ISMEAR = 0
SIGMA = 0.1
METAGGA = R2SCAN
LEFG = True

       N       E                     dE             d eps       ncg     rms          rms(c)
DAV:   7    -0.263350450150E+03    0.82823E-04   -0.23611E-04  6035   0.819E-02    0.152E-01
DAV:   8    -0.263350459594E+03   -0.94436E-05   -0.44289E-05  5348   0.283E-02    0.608E-02
DAV:   9    -0.263350460190E+03   -0.59556E-06   -0.16367E-06  3491   0.101E-02
   1 F= -.26335046E+03 E0= -.26332266E+03  d E =-.556100E-01

Electric field gradients (V/A^2)
---------------------------------------------------------------------
 ion       V_xx      V_yy      V_zz      V_xy      V_xz      V_yz
---------------------------------------------------------------------
   1      86.861   -43.430   -43.430    -0.000     0.000     0.000
   2      86.861   -43.430   -43.430     0.000     0.000     0.000
   3     -43.430   -43.430    86.861    -0.000     0.000     0.000
   4     -43.430   -43.430    86.861    -0.000     0.000     0.000
   5     -43.430    86.861   -43.430     0.000     0.000    -0.000
   6     -43.430    86.861   -43.430     0.000     0.000     0.000
   7      -0.000     0.000     0.000    -0.000    -0.000     0.000
   8      -0.000    -0.000     0.000    -0.000    -0.000    -0.000
```

For an error bar it is repeated in LAK, on a 8×8×8 mesh of k-points. Its settings, its last cycles and its gradients are:

```
ENCUT = 600
LASPH = True
EDIFF = 1.6e-06
ISMEAR = 0
SIGMA = 0.1
METAGGA = LAK
LEFG = True

       N       E                     dE             d eps       ncg     rms          rms(c)
DAV:   9     0.188095932836E+03   -0.71114E-05   -0.93481E-06  4771   0.172E-02    0.335E-02
DAV:  10     0.188095926097E+03   -0.67394E-05   -0.31059E-06  3476   0.124E-02    0.146E-02
DAV:  11     0.188095927141E+03    0.10442E-05   -0.85018E-07  3220   0.908E-03
   1 F= 0.18809593E+03 E0= 0.18812445E+03  d E =-.570465E-01

Electric field gradients (V/A^2)
---------------------------------------------------------------------
 ion       V_xx      V_yy      V_zz      V_xy      V_xz      V_yz
---------------------------------------------------------------------
   1      90.259   -45.130   -45.130     0.000     0.000     0.000
   2      90.259   -45.130   -45.130     0.000     0.000     0.000
   3     -45.130   -45.130    90.259     0.000    -0.000     0.000
   4     -45.130   -45.130    90.259     0.000    -0.000     0.000
   5     -45.130    90.259   -45.130     0.000     0.000    -0.000
   6     -45.130    90.259   -45.130     0.000     0.000    -0.000
   7      -0.000     0.000     0.000     0.000    -0.000     0.000
   8      -0.000    -0.000     0.000     0.000     0.000    -0.000
```

At Nb1, atom 1 of the table, the tensor's principal values are -43.43, -43.43 and 86.86 V/Å². As 1 V/Å² is 10²⁰ V/m², Vzz = 8.686×10²¹ V/m², and η = |-4.343 − (-4.343)|/8.686 = 0.00. Its coupling is C_Q = eQVzz/h = 0.02418 × (-320) × (8.686) = -67.209 MHz.

| Site | Atoms | Vzz (10²¹ V/m²) | η |
| --- | --- | --- | --- |
| Nb1 | 6 | +8.686 ± 0.340 | 0.00 ± <0.01 |

| Site | Nucleus | C_Q (MHz) | Lines with no applied or hyperfine field (MHz) |
| --- | --- | --- | --- |
| Nb1 | ⁹³Nb | -67.2 ± 2.6 | 2.8, 5.6, 8.4, 11.2 |

### NbPt, a competing phase

Within 0.02 Å its space group is P4/mmm, and its cell of 2 atoms has these vectors in Å, which fix x, y and z: a₁ = (2.7899, 0.0000, 0.0000); a₂ = (0.0000, 2.7899, 0.0000); a₃ = (0.0000, 0.0000, 4.1122). Each atom's number in VASP's tables for this cell (a supercell has its own), its site and its fractional coordinates are:

```
  1 Nb1   0.50000 0.50000 0.50000
  2 Pt1   0.00000 0.00000 0.00000
```

| Site | Atoms in the cell | Neighbours (within 1.2 times either atom's nearest, as they are or scaled by covalent radii, with no atom but hydrogen between; a cation among anions lists only those) |
| --- | --- | --- |
| Nb1 | 1 | 4 Nb at 2.79 Å; 8 Pt at 2.85 Å |
| Pt1 | 1 | 4 Pt at 2.79 Å; 8 Nb at 2.85 Å |

The main run is in r²SCAN, on a 15×15×10 mesh of k-points. Its settings, its last cycles and its gradients are:

```
ENCUT = 600
LASPH = True
EDIFF = 4e-07
ISMEAR = 0
SIGMA = 0.1
METAGGA = R2SCAN
LEFG = True

       N       E                     dE             d eps       ncg     rms          rms(c)
DAV:  12    -0.789747582794E+02   -0.11352E-05   -0.30063E-06 12689   0.170E-02    0.137E-01
DAV:  13    -0.789747591643E+02   -0.88489E-06   -0.56633E-07  8932   0.868E-03    0.126E-01
DAV:  14    -0.789747595497E+02   -0.38541E-06   -0.20435E-07  6886   0.563E-03
   1 F= -.78974760E+02 E0= -.78971271E+02  d E =-.697760E-02

Electric field gradients (V/A^2)
---------------------------------------------------------------------
 ion       V_xx      V_yy      V_zz      V_xy      V_xz      V_yz
---------------------------------------------------------------------
   1       1.723     1.723    -3.446    -0.000     0.000     0.000
   2      62.851    62.851  -125.702     0.000     0.000    -0.000
```

For an error bar it is repeated in LAK, on a 15×15×10 mesh of k-points. Its settings, its last cycles and its gradients are:

```
ENCUT = 600
LASPH = True
EDIFF = 4e-07
ISMEAR = 0
SIGMA = 0.1
METAGGA = LAK
LEFG = True

       N       E                     dE             d eps       ncg     rms          rms(c)
DAV:   9     0.664421154177E+02    0.23200E-05   -0.38045E-06 13311   0.191E-02    0.126E-01
DAV:  10     0.664421091563E+02   -0.62615E-05   -0.29836E-06 11917   0.156E-02    0.256E-02
DAV:  11     0.664421090955E+02   -0.60778E-07   -0.11907E-07  8223   0.346E-03
   1 F= 0.66442109E+02 E0= 0.66445536E+02  d E =-.685310E-02

Electric field gradients (V/A^2)
---------------------------------------------------------------------
 ion       V_xx      V_yy      V_zz      V_xy      V_xz      V_yz
---------------------------------------------------------------------
   1      -0.785    -0.785     1.570    -0.000    -0.000     0.000
   2      81.441    81.441  -162.883     0.000    -0.000     0.000
```

At Nb1, atom 1 of the table, the tensor's principal values are 1.72, 1.72 and -3.45 V/Å². As 1 V/Å² is 10²⁰ V/m², Vzz = -0.345×10²¹ V/m², and η = |0.172 − (0.172)|/0.345 = 0.00. Its coupling is C_Q = eQVzz/h = 0.02418 × (-320) × (-0.345) = 2.666 MHz.

| Site | Atoms | Vzz (10²¹ V/m²) | η |
| --- | --- | --- | --- |
| Nb1 | 1 | -0.345 ± 0.502 | 0.00 ± <0.01 |

| Site | Nucleus | C_Q (MHz) | Lines with no applied or hyperfine field (MHz) |
| --- | --- | --- | --- |
| Nb1 | ⁹³Nb | +2.67 ± 3.88 | 0.11, 0.22, 0.33, 0.44 |

### Sr3Pt2, a competing phase

Within 0.02 Å its space group is R-3, and its cell of 15 atoms has these vectors in Å, which fix x, y and z: a₁ = (4.6410, 2.6795, 5.8786); a₂ = (-4.6410, 2.6795, 5.8786); a₃ = (0.0000, -5.3590, 5.8786). Each atom's number in VASP's tables for this cell (a supercell has its own), its site and its fractional coordinates are:

```
  1 Sr1   0.00000 0.00000 0.00000
  2 Sr2   0.79843 0.79843 0.79843
  3 Sr2   0.20157 0.20157 0.20157
  4 Sr3   0.84531 0.60695 0.32846
  5 Sr3   0.60696 0.32846 0.84531
  6 Sr3   0.32846 0.84531 0.60696
  7 Sr3   0.15469 0.39304 0.67154
  8 Sr3   0.39304 0.67153 0.15469
  9 Sr3   0.67153 0.15469 0.39304
 10 Pt1   0.58748 0.95864 0.15046
 11 Pt1   0.95864 0.15046 0.58748
 12 Pt1   0.15046 0.58748 0.95864
 13 Pt1   0.41252 0.04136 0.84954
 14 Pt1   0.04136 0.84954 0.41252
 15 Pt1   0.84954 0.41252 0.04136
```

| Site | Atoms in the cell | Neighbours (within 1.2 times either atom's nearest, as they are or scaled by covalent radii, with no atom but hydrogen between; a cation among anions lists only those) |
| --- | --- | --- |
| Sr1 | 1 | 6 Pt at 3.20 Å; 8 Sr at 3.55–3.65 Å |
| Sr2 | 2 | 6 Pt at 3.04–3.19 Å; 4 Sr at 3.55–3.72 Å; 6 Sr at 4.10–4.34 Å |
| Sr3 | 6 | 4 Pt at 3.11–3.17 Å; 1 Pt at 3.54 Å; 11 Sr at 3.65–4.34 Å |
| Pt1 | 6 | 1 Pt at 2.94 Å; 8 Sr at 3.04–3.54 Å |

The main run is in r²SCAN, on a 6×6×6 mesh of k-points. Its settings, its last cycles and its gradients are:

```
ENCUT = 600
LASPH = True
EDIFF = 3e-06
ISMEAR = 0
SIGMA = 0.1
METAGGA = R2SCAN
LEFG = True

       N       E                     dE             d eps       ncg     rms          rms(c)
DAV:   8    -0.499065758747E+03   -0.90303E-05   -0.67981E-06  6664   0.880E-03    0.461E-02
DAV:   9    -0.499065762260E+03   -0.35122E-05   -0.10766E-06  5558   0.429E-03    0.190E-02
DAV:  10    -0.499065764224E+03   -0.19640E-05   -0.29843E-07  5573   0.186E-03
   1 F= -.49906576E+03 E0= -.49905171E+03  d E =-.281014E-01

Electric field gradients (V/A^2)
---------------------------------------------------------------------
 ion       V_xx      V_yy      V_zz      V_xy      V_xz      V_yz
---------------------------------------------------------------------
   1     -13.736   -13.736    27.472    -0.000    -0.000    -0.000
   2     -27.260   -27.260    54.519     0.000     0.000    -0.000
   3     -27.260   -27.260    54.519     0.000     0.000    -0.000
   4       1.986    16.248   -18.234     8.440    16.323     7.047
   5       5.373    12.861   -18.234   -10.395    -2.058   -17.660
   6      19.992    -1.758   -18.234     1.955   -14.265    10.613
   7       1.986    16.248   -18.234     8.440    16.323     7.047
   8       5.373    12.861   -18.234   -10.395    -2.058   -17.660
   9      19.992    -1.758   -18.234     1.955   -14.265    10.613
  10      74.398    -2.002   -72.396    46.599   -77.661   116.040
  11     -23.258    95.654   -72.396     9.783   139.325     9.236
  12      57.454    14.942   -72.396   -56.382   -61.663  -125.277
  13      74.398    -2.002   -72.396    46.599   -77.661   116.040
  14     -23.258    95.654   -72.396     9.783   139.325     9.236
  15      57.454    14.942   -72.396   -56.382   -61.663  -125.277
```

For an error bar it is repeated in LAK, on a 6×6×6 mesh of k-points. Its settings, its last cycles and its gradients are:

```
ENCUT = 600
LASPH = True
EDIFF = 3e-06
ISMEAR = 0
SIGMA = 0.1
METAGGA = LAK
LEFG = True

       N       E                     dE             d eps       ncg     rms          rms(c)
DAV:  17     0.445145488443E+03   -0.23035E-04   -0.77109E-05 11816   0.342E-02    0.284E-01
DAV:  18     0.445145490800E+03    0.23569E-05   -0.41742E-05  8455   0.415E-02    0.133E-01
DAV:  19     0.445145489911E+03   -0.88916E-06   -0.34758E-06  6343   0.859E-03
   1 F= 0.44514549E+03 E0= 0.44515985E+03  d E =-.287126E-01

Electric field gradients (V/A^2)
---------------------------------------------------------------------
 ion       V_xx      V_yy      V_zz      V_xy      V_xz      V_yz
---------------------------------------------------------------------
   1     -12.001   -12.001    24.002    -0.000    -0.000    -0.000
   2     -23.218   -23.218    46.436     0.000     0.000    -0.000
   3     -23.218   -23.218    46.436     0.000     0.000    -0.000
   4       3.935    10.197   -14.132     3.056    13.757     7.024
   5       5.985     8.147   -14.132    -4.240    -0.795   -15.426
   6      11.278     2.854   -14.132     1.184   -12.962     8.402
   7       3.935    10.197   -14.132     3.056    13.757     7.024
   8       5.985     8.147   -14.132    -4.240    -0.795   -15.426
   9      11.278     2.854   -14.132     1.184   -12.962     8.402
  10      69.224    -1.139   -68.085    44.297   -75.162   117.770
  11     -21.911    89.996   -68.085     8.320   139.573     6.207
  12      54.814    13.271   -68.085   -52.617   -64.411  -123.977
  13      69.224    -1.139   -68.085    44.297   -75.162   117.770
  14     -21.911    89.996   -68.085     8.320   139.573     6.207
  15      54.814    13.271   -68.085   -52.617   -64.411  -123.977
```

At Sr2, atom 2 of the table, the tensor's principal values are -27.26, -27.26 and 54.52 V/Å². As 1 V/Å² is 10²⁰ V/m², Vzz = 5.452×10²¹ V/m², and η = |-2.726 − (-2.726)|/5.452 = 0.00. Its coupling is C_Q = eQVzz/h = 0.02418 × (305) × (5.452) = 40.207 MHz.

| Site | Atoms | Vzz (10²¹ V/m²) | η |
| --- | --- | --- | --- |
| Sr1 | 1 | +2.747 ± 0.347 | 0.00 ± <0.01 |
| Sr2 | 2 | +5.452 ± 0.808 | 0.00 ± <0.01 |
| Sr3 | 6 | -2.743 ± 0.516 | 0.81 ± 0.27 |

| Site | Nucleus | C_Q (MHz) | Lines with no applied or hyperfine field (MHz) |
| --- | --- | --- | --- |
| Sr1 | ⁸⁷Sr | +20.26 ± 2.56 | 0.84, 1.69, 2.53, 3.38 |
| Sr2 | ⁸⁷Sr | +40.2 ± 6.0 | 1.7, 3.4, 5.0, 6.7 |
| Sr3 | ⁸⁷Sr | -20.23 ± 3.80 | 2.66, 1.83, 2.21, 3.19 |

### Pictures

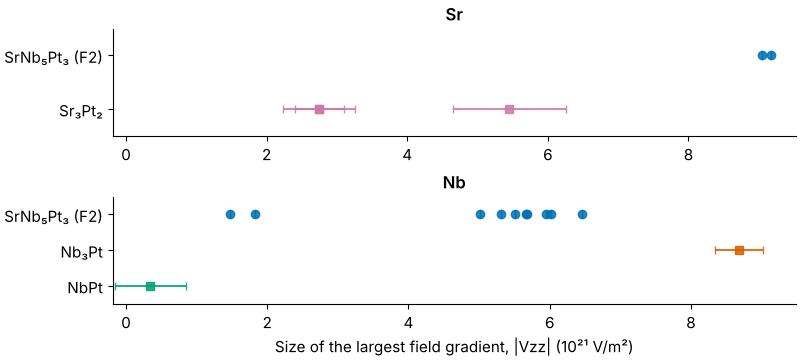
The size of the largest principal field gradient, |Vzz|, at each site of SrNb5Pt3 (F2), as circles, and of its competing phases, as squares, in VASP's r²SCAN. A bar is the change to LAK. Each element has its own scale.


Each is the whole time from the start to the converged result. Like runs can differ several times over from one machine to another.

```
```

Further known sources of error: the PAW files or their frozen cores.

## Core levels of SrNb5Pt3, polymorph F2

A core electron's binding energy has two parts: the depth of its level in the ground state, and the energy that the other electrons gain as they screen the hole. Only the first is calculated here. The second differs between sites and between crystals, by as much or more, so these aren't the shifts that a spectrum would show. The levels are from r²SCAN, at a cutoff of 500 eV, on the structure that r²SCAN+rVV10 relaxed, and are repeated in LAK, a meta-GGA of another design, for an error bar.

Too few of the runs with a core hole gave a sound result for any element's line.

Ordering of polymorph F2: F2-1, Pma2, 36 atoms, standing for orderings with 99% of the polymorph's weight at 300 K. Taken as metals: SrNb5Pt3, Nb3Pt, NbPt, Sr3Pt2.

For reference, Nb3Pt, NbPt and Sr3Pt2 are relaxed in the same way and put through the same calculation. They made up the lowest mixture of competing phases at 0 K in the learned potential of the structure search. DFT may favour another mixture, so a sample that split could hold other phases, with other spectra.

### SrNb5Pt3, polymorph F2, ordering F2-1

Within 0.02 Å its space group is Pma2, and its cell of 36 atoms has these vectors in Å, which fix x, y and z: a₁ = (4.6746, 0.0000, 0.0000); a₂ = (0.0000, 4.8129, 0.0000); a₃ = (0.0000, 0.0000, 29.7182). Each atom's number in VASP's tables for this cell (a supercell has its own), its site and its fractional coordinates are:

(This output is printed above, under “Field gradients at the nuclei of SrNb5Pt3, polymorph F2”.)

(This table is printed above, under “Field gradients at the nuclei of SrNb5Pt3, polymorph F2”.)

The ground state in r²SCAN, on a 7×7×1 mesh, where the Fermi level is at 9.7253 eV. Its core levels, by atom, are:

```
       N       E                     dE             d eps       ncg     rms          rms(c)
DAV:  33    -0.123463509090E+04    0.47786E-05   -0.98282E-05 11232   0.242E-02
   1 F= -.12346351E+04 E0= -.12345722E+04  d E =-.125834E+00

the core state eigenenergies are
   1-  1s -16004.8533  2s  -2171.7293  2p  -1932.9259  3s   -331.2354  3p   -252.8873
       3d   -123.1420
   2-  1s -16004.8408  2s  -2171.7170  2p  -1932.9136  3s   -331.2234  3p   -252.8753
       3d   -123.1300
   3-  1s -16004.8533  2s  -2171.7293  2p  -1932.9259  3s   -331.2354  3p   -252.8873
       3d   -123.1420
   4-  1s -16004.8408  2s  -2171.7170  2p  -1932.9136  3s   -331.2234  3p   -252.8753
       3d   -123.1300
   5-  1s -18886.2008  2s  -2650.9304  2p  -2371.0094  3s   -441.0520  3p   -348.2656
       3d   -196.3157
   6-  1s -18886.1931  2s  -2650.9229  2p  -2371.0019  3s   -441.0458  3p   -348.2594
       3d   -196.3094
   7-  1s -18885.4566  2s  -2650.1605  2p  -2370.2403  3s   -440.3031  3p   -347.5165
       3d   -195.5633
   8-  1s -18886.4331  2s  -2651.1600  2p  -2371.2398  3s   -441.2673  3p   -348.4808
       3d   -196.5317
   9-  1s -18885.4071  2s  -2650.1068  2p  -2370.1867  3s   -440.2533  3p   -347.4666
       3d   -195.5130
  10-  1s -18886.3952  2s  -2651.1203  2p  -2371.2003  3s   -441.2275  3p   -348.4410
       3d   -196.4918
  11-  1s -18886.0704  2s  -2650.8029  2p  -2370.8814  3s   -440.9314  3p   -348.1450
       3d   -196.1948
  12-  1s -18886.2816  2s  -2651.0122  2p  -2371.0909  3s   -441.1385  3p   -348.3521
       3d   -196.4020
  13-  1s -18886.0909  2s  -2650.8237  2p  -2370.9021  3s   -440.9539  3p   -348.1676
       3d   -196.2173
  14-  1s -18885.4261  2s  -2650.1258  2p  -2370.2058  3s   -440.2681  3p   -347.4814
       3d   -195.5280
  15-  1s -18886.2008  2s  -2650.9304  2p  -2371.0094  3s   -441.0520  3p   -348.2656
       3d   -196.3157
  16-  1s -18886.1931  2s  -2650.9229  2p  -2371.0019  3s   -441.0458  3p   -348.2594
       3d   -196.3094
  17-  1s -18885.4566  2s  -2650.1605  2p  -2370.2403  3s   -440.3031  3p   -347.5165
       3d   -195.5633
  18-  1s -18886.4331  2s  -2651.1600  2p  -2371.2398  3s   -441.2673  3p   -348.4808
       3d   -196.5317
  19-  1s -18885.4071  2s  -2650.1068  2p  -2370.1867  3s   -440.2533  3p   -347.4666
       3d   -195.5130
  20-  1s -18886.3952  2s  -2651.1203  2p  -2371.2003  3s   -441.2275  3p   -348.4410
       3d   -196.4918
  21-  1s -18886.0704  2s  -2650.8029  2p  -2370.8814  3s   -440.9314  3p   -348.1450
       3d   -196.1948
  22-  1s -18886.2816  2s  -2651.0122  2p  -2371.0909  3s   -441.1385  3p   -348.3521
       3d   -196.4020
  23-  1s -18886.0909  2s  -2650.8237  2p  -2370.9021  3s   -440.9539  3p   -348.1676
       3d   -196.2173
  24-  1s -18885.4261  2s  -2650.1258  2p  -2370.2058  3s   -440.2681  3p   -347.4814
       3d   -195.5280
  25-  1s -78599.3736  2s -13841.0140  2p -12002.0526  3s  -3262.1923  3p  -2725.1164
       3d  -2144.4826  4s   -703.7770  4p   -526.6210  4d   -311.1595  4f    -71.3266
  26-  1s -78598.9806  2s -13840.5872  2p -12001.6269  3s  -3261.7633  3p  -2724.6875
       3d  -2144.0518  4s   -703.3484  4p   -526.1918  4d   -310.7287  4f    -70.8958
  27-  1s -78597.9643  2s -13839.5270  2p -12000.5680  3s  -3260.7025  3p  -2723.6268
       3d  -2142.9881  4s   -702.2923  4p   -525.1353  4d   -309.6705  4f    -69.8387
  28-  1s -78599.4630  2s -13841.1116  2p -12002.1497  3s  -3262.2952  3p  -2725.2194
       3d  -2144.5853  4s   -703.8878  4p   -526.7328  4d   -311.2723  4f    -71.4410
  29-  1s -78598.9264  2s -13840.5319  2p -12001.5716  3s  -3261.7087  3p  -2724.6329
       3d  -2143.9970  4s   -703.2950  4p   -526.1385  4d   -310.6754  4f    -70.8428
  30-  1s -78599.4605  2s -13841.1098  2p -12002.1479  3s  -3262.2927  3p  -2725.2169
       3d  -2144.5830  4s   -703.8841  4p   -526.7290  4d   -311.2684  4f    -71.4368
  31-  1s -78599.3736  2s -13841.0140  2p -12002.0526  3s  -3262.1923  3p  -2725.1164
       3d  -2144.4826  4s   -703.7770  4p   -526.6210  4d   -311.1595  4f    -71.3266
  32-  1s -78598.9806  2s -13840.5872  2p -12001.6269  3s  -3261.7633  3p  -2724.6875
       3d  -2144.0518  4s   -703.3484  4p   -526.1918  4d   -310.7287  4f    -70.8958
  33-  1s -78597.9643  2s -13839.5270  2p -12000.5680  3s  -3260.7025  3p  -2723.6268
       3d  -2142.9881  4s   -702.2923  4p   -525.1353  4d   -309.6705  4f    -69.8387
  34-  1s -78599.4630  2s -13841.1116  2p -12002.1497  3s  -3262.2952  3p  -2725.2194
       3d  -2144.5853  4s   -703.8878  4p   -526.7328  4d   -311.2723  4f    -71.4410
  35-  1s -78598.9264  2s -13840.5319  2p -12001.5716  3s  -3261.7087  3p  -2724.6329
       3d  -2143.9970  4s   -703.2950  4p   -526.1385  4d   -310.6754  4f    -70.8428
  36-  1s -78599.4605  2s -13841.1098  2p -12002.1479  3s  -3262.2927  3p  -2725.2169
       3d  -2144.5830  4s   -703.8841  4p   -526.7290  4d   -311.2684  4f    -71.4368
```

The ground state in LAK, on a 7×7×1 mesh, where the Fermi level is at 10.0056 eV. Its core levels, by atom, are:

```
       N       E                     dE             d eps       ncg     rms          rms(c)
DAV:  34     0.970502928518E+03   -0.31726E-05   -0.67357E-05  9496   0.233E-02
   1 F= 0.97050293E+03 E0= 0.97056522E+03  d E =-.124578E+00

the core state eigenenergies are
   1-  1s -16021.3428  2s  -2180.3467  2p  -1942.4527  3s   -335.2396  3p   -256.6777
       3d   -126.4448
   2-  1s -16021.3310  2s  -2180.3351  2p  -1942.4411  3s   -335.2285  3p   -256.6666
       3d   -126.4337
   3-  1s -16021.3428  2s  -2180.3467  2p  -1942.4527  3s   -335.2396  3p   -256.6777
       3d   -126.4448
   4-  1s -16021.3310  2s  -2180.3351  2p  -1942.4411  3s   -335.2285  3p   -256.6666
       3d   -126.4337
   5-  1s -18904.5726  2s  -2660.7199  2p  -2381.7886  3s   -445.3328  3p   -352.3967
       3d   -200.1803
   6-  1s -18904.5637  2s  -2660.7108  2p  -2381.7794  3s   -445.3239  3p   -352.3878
       3d   -200.1713
   7-  1s -18903.7714  2s  -2659.8982  2p  -2380.9662  3s   -444.5355  3p   -351.5990
       3d   -199.3793
   8-  1s -18904.8110  2s  -2660.9541  2p  -2382.0237  3s   -445.5532  3p   -352.6170
       3d   -200.4011
   9-  1s -18903.7186  2s  -2659.8415  2p  -2380.9095  3s   -444.4826  3p   -351.5461
       3d   -199.3259
  10-  1s -18904.7701  2s  -2660.9104  2p  -2381.9802  3s   -445.5085  3p   -352.5723
       3d   -200.3563
  11-  1s -18904.4422  2s  -2660.5935  2p  -2381.6616  3s   -445.2138  3p   -352.2778
       3d   -200.0611
  12-  1s -18904.6621  2s  -2660.8098  2p  -2381.8780  3s   -445.4289  3p   -352.4929
       3d   -200.2761
  13-  1s -18904.4680  2s  -2660.6188  2p  -2381.6869  3s   -445.2394  3p   -352.3034
       3d   -200.0867
  14-  1s -18903.7318  2s  -2659.8552  2p  -2380.9233  3s   -444.4933  3p   -351.5568
       3d   -199.3368
  15-  1s -18904.5726  2s  -2660.7199  2p  -2381.7886  3s   -445.3328  3p   -352.3967
       3d   -200.1803
  16-  1s -18904.5637  2s  -2660.7108  2p  -2381.7794  3s   -445.3239  3p   -352.3878
       3d   -200.1713
  17-  1s -18903.7714  2s  -2659.8982  2p  -2380.9662  3s   -444.5355  3p   -351.5990
       3d   -199.3793
  18-  1s -18904.8110  2s  -2660.9541  2p  -2382.0237  3s   -445.5532  3p   -352.6170
       3d   -200.4011
  19-  1s -18903.7186  2s  -2659.8415  2p  -2380.9095  3s   -444.4826  3p   -351.5461
       3d   -199.3259
  20-  1s -18904.7701  2s  -2660.9104  2p  -2381.9802  3s   -445.5085  3p   -352.5723
       3d   -200.3563
  21-  1s -18904.4422  2s  -2660.5935  2p  -2381.6616  3s   -445.2138  3p   -352.2778
       3d   -200.0611
  22-  1s -18904.6621  2s  -2660.8098  2p  -2381.8780  3s   -445.4289  3p   -352.4929
       3d   -200.2761
  23-  1s -18904.4680  2s  -2660.6188  2p  -2381.6869  3s   -445.2394  3p   -352.3034
       3d   -200.0867
  24-  1s -18903.7318  2s  -2659.8552  2p  -2380.9233  3s   -444.4933  3p   -351.5568
       3d   -199.3368
  25-  1s -78633.3551  2s -13862.1263  2p -12025.3045  3s  -3271.4822  3p  -2734.9633
       3d  -2155.6424  4s   -708.1090  4p   -530.9120  4d   -315.4753  4f    -74.9414
  26-  1s -78632.9194  2s -13861.6524  2p -12024.8316  3s  -3271.0076  3p  -2734.4889
       3d  -2155.1659  4s   -707.6361  4p   -530.4377  4d   -314.9988  4f    -74.4654
  27-  1s -78631.7787  2s -13860.4639  2p -12023.6443  3s  -3269.8213  3p  -2733.3029
       3d  -2153.9765  4s   -706.4572  4p   -529.2579  4d   -313.8167  4f    -73.2852
  28-  1s -78633.4456  2s -13862.2253  2p -12025.4030  3s  -3271.5867  3p  -2735.0679
       3d  -2155.7467  4s   -708.2221  4p   -531.0261  4d   -315.5907  4f    -75.0586
  29-  1s -78632.8653  2s -13861.5967  2p -12024.7760  3s  -3270.9523  3p  -2734.4335
       3d  -2155.1104  4s   -707.5812  4p   -530.3829  4d   -314.9439  4f    -74.4107
  30-  1s -78633.4455  2s -13862.2259  2p -12025.4036  3s  -3271.5866  3p  -2735.0678
       3d  -2155.7467  4s   -708.2208  4p   -531.0248  4d   -315.5893  4f    -75.0570
  31-  1s -78633.3551  2s -13862.1263  2p -12025.3045  3s  -3271.4822  3p  -2734.9633
       3d  -2155.6424  4s   -708.1090  4p   -530.9120  4d   -315.4753  4f    -74.9414
  32-  1s -78632.9194  2s -13861.6524  2p -12024.8316  3s  -3271.0076  3p  -2734.4889
       3d  -2155.1659  4s   -707.6361  4p   -530.4377  4d   -314.9988  4f    -74.4654
  33-  1s -78631.7787  2s -13860.4639  2p -12023.6443  3s  -3269.8213  3p  -2733.3029
       3d  -2153.9765  4s   -706.4572  4p   -529.2579  4d   -313.8167  4f    -73.2852
  34-  1s -78633.4456  2s -13862.2253  2p -12025.4030  3s  -3271.5867  3p  -2735.0679
       3d  -2155.7467  4s   -708.2221  4p   -531.0261  4d   -315.5907  4f    -75.0586
  35-  1s -78632.8653  2s -13861.5967  2p -12024.7760  3s  -3270.9523  3p  -2734.4335
       3d  -2155.1104  4s   -707.5812  4p   -530.3829  4d   -314.9439  4f    -74.4107
  36-  1s -78633.4455  2s -13862.2259  2p -12025.4036  3s  -3271.5866  3p  -2735.0678
       3d  -2155.7467  4s   -708.2208  4p   -531.0248  4d   -315.5893  4f    -75.0570
```

A level's depth is the Fermi level less its own energy:

| Site | Shell | Depth in r²SCAN (eV) | Depth in LAK (eV) |
| --- | --- | --- | --- |
| Sr1 | 3d | 132.867 | 136.450 |
| Sr2 | 3d | 132.855 | 136.439 |
| Nb1 | 3d | 206.041 | 210.186 |
| Nb2 | 3d | 206.035 | 210.177 |
| Nb3 | 3d | 205.289 | 209.385 |
| Nb4 | 3d | 206.257 | 210.407 |
| Nb5 | 3d | 205.238 | 209.331 |
| Nb6 | 3d | 206.217 | 210.362 |
| Nb7 | 3d | 205.920 | 210.067 |
| Nb8 | 3d | 206.127 | 210.282 |
| Nb9 | 3d | 205.943 | 210.092 |
| Nb10 | 3d | 205.253 | 209.342 |
| Pt1 | 4f | 81.052 | 84.947 |
| Pt2 | 4f | 80.621 | 84.471 |
| Pt3 | 4f | 79.564 | 83.291 |
| Pt4 | 4f | 81.166 | 85.064 |
| Pt5 | 4f | 80.568 | 84.416 |
| Pt6 | 4f | 81.162 | 85.063 |

### Nb3Pt, a competing phase

Within 0.02 Å its space group is Pm-3n, and its cell of 8 atoms has these vectors in Å, which fix x, y and z: a₁ = (5.1574, 0.0000, 0.0000); a₂ = (0.0000, 5.1574, 0.0000); a₃ = (0.0000, 0.0000, 5.1574). Each atom's number in VASP's tables for this cell (a supercell has its own), its site and its fractional coordinates are:

```
  1 Nb1   0.25000 0.00000 0.50000
  2 Nb1   0.75000 0.00000 0.50000
  3 Nb1   0.00000 0.50000 0.25000
  4 Nb1   0.00000 0.50000 0.75000
  5 Nb1   0.50000 0.75000 0.00000
  6 Nb1   0.50000 0.25000 0.00000
  7 Pt1   0.00000 0.00000 0.00000
  8 Pt1   0.50000 0.50000 0.50000
```

| Site | Atoms in the cell | Neighbours (within 1.2 times either atom's nearest, as they are or scaled by covalent radii, with no atom but hydrogen between; a cation among anions lists only those) |
| --- | --- | --- |
| Nb1 | 6 | 2 Nb at 2.58 Å; 4 Pt at 2.88 Å |
| Pt1 | 2 | 12 Nb at 2.88 Å |

The ground state in r²SCAN, on a 7×7×7 mesh, where the Fermi level is at 11.2846 eV. Its core levels, by atom, are:

```
       N       E                     dE             d eps       ncg     rms          rms(c)
DAV:  10    -0.263239580903E+03    0.67607E-06   -0.18334E-06  1872   0.768E-03
   1 F= -.26323958E+03 E0= -.26321168E+03  d E =-.557935E-01

the core state eigenenergies are
   1-  1s -18884.5276  2s  -2649.2556  2p  -2369.3337  3s   -439.3998  3p   -346.6135
       3d   -194.6618
   2-  1s -18884.5276  2s  -2649.2556  2p  -2369.3337  3s   -439.3998  3p   -346.6135
       3d   -194.6618
   3-  1s -18884.5276  2s  -2649.2556  2p  -2369.3337  3s   -439.3998  3p   -346.6135
       3d   -194.6618
   4-  1s -18884.5276  2s  -2649.2556  2p  -2369.3337  3s   -439.3998  3p   -346.6135
       3d   -194.6618
   5-  1s -18884.5276  2s  -2649.2556  2p  -2369.3337  3s   -439.3998  3p   -346.6135
       3d   -194.6618
   6-  1s -18884.5276  2s  -2649.2556  2p  -2369.3337  3s   -439.3998  3p   -346.6135
       3d   -194.6618
   7-  1s -78598.2893  2s -13839.9572  2p -12000.9955  3s  -3261.1267  3p  -2724.0507
       3d  -2143.4202  4s   -702.6947  4p   -525.5378  4d   -310.0762  4f    -70.2397
   8-  1s -78598.2893  2s -13839.9572  2p -12000.9955  3s  -3261.1267  3p  -2724.0507
       3d  -2143.4202  4s   -702.6947  4p   -525.5378  4d   -310.0762  4f    -70.2397
```

The ground state in LAK, on a 7×7×7 mesh, where the Fermi level is at 11.5637 eV. Its core levels, by atom, are:

```
       N       E                     dE             d eps       ncg     rms          rms(c)
DAV:  11     0.188177223313E+03    0.15403E-05   -0.23310E-06  1904   0.999E-03
   1 F= 0.18817722E+03 E0= 0.18820554E+03  d E =-.566390E-01

the core state eigenenergies are
   1-  1s -18902.9203  2s  -2659.0667  2p  -2380.1343  3s   -443.6985  3p   -350.7625
       3d   -198.5447
   2-  1s -18902.9203  2s  -2659.0667  2p  -2380.1343  3s   -443.6985  3p   -350.7625
       3d   -198.5447
   3-  1s -18902.9203  2s  -2659.0667  2p  -2380.1343  3s   -443.6985  3p   -350.7625
       3d   -198.5447
   4-  1s -18902.9203  2s  -2659.0667  2p  -2380.1343  3s   -443.6985  3p   -350.7625
       3d   -198.5447
   5-  1s -18902.9203  2s  -2659.0667  2p  -2380.1343  3s   -443.6985  3p   -350.7625
       3d   -198.5447
   6-  1s -18902.9203  2s  -2659.0667  2p  -2380.1343  3s   -443.6985  3p   -350.7625
       3d   -198.5447
   7-  1s -78632.3583  2s -13861.1615  2p -12024.3396  3s  -3270.5052  3p  -2733.9860
       3d  -2154.6689  4s   -707.1112  4p   -529.9135  4d   -314.4772  4f    -73.9384
   8-  1s -78632.3583  2s -13861.1615  2p -12024.3396  3s  -3270.5052  3p  -2733.9860
       3d  -2154.6689  4s   -707.1112  4p   -529.9135  4d   -314.4772  4f    -73.9384
```

A level's depth is the Fermi level less its own energy:

| Site | Shell | Depth in r²SCAN (eV) | Depth in LAK (eV) |
| --- | --- | --- | --- |
| Nb1 | 3d | 205.946 | 210.108 |
| Pt1 | 4f | 81.524 | 85.502 |

### NbPt, a competing phase

Within 0.02 Å its space group is P4/mmm, and its cell of 2 atoms has these vectors in Å, which fix x, y and z: a₁ = (2.7899, 0.0000, 0.0000); a₂ = (0.0000, 2.7899, 0.0000); a₃ = (0.0000, 0.0000, 4.1122). Each atom's number in VASP's tables for this cell (a supercell has its own), its site and its fractional coordinates are:

```
  1 Nb1   0.50000 0.50000 0.50000
  2 Pt1   0.00000 0.00000 0.00000
```

(This table is printed above, under “Field gradients at the nuclei of SrNb5Pt3, polymorph F2”.)

The ground state in r²SCAN, on a 12×12×8 mesh, where the Fermi level is at 11.5192 eV. Its core levels, by atom, are:

```
       N       E                     dE             d eps       ncg     rms          rms(c)
DAV:  11    -0.789500508155E+02   -0.17541E-06   -0.58243E-07  5372   0.792E-03
   1 F= -.78950051E+02 E0= -.78946731E+02  d E =-.663965E-02

the core state eigenenergies are
   1-  1s -18884.3369  2s  -2649.0613  2p  -2369.1400  3s   -439.1951  3p   -346.4086
       3d   -194.4575
   2-  1s -78597.7847  2s -13839.4352  2p -12000.4733  3s  -3260.6166  3p  -2723.5407
       3d  -2142.9072  4s   -702.2043  4p   -525.0487  4d   -309.5878  4f    -69.7553
```

The ground state in LAK, on a 12×12×8 mesh, where the Fermi level is at 11.7620 eV. Its core levels, by atom, are:

```
       N       E                     dE             d eps       ncg     rms          rms(c)
DAV:  12     0.664575826909E+02    0.96645E-07   -0.14518E-07  4760   0.430E-03
   1 F= 0.66457583E+02 E0= 0.66460422E+02  d E =-.567832E-02

the core state eigenenergies are
   1-  1s -18902.7254  2s  -2658.8689  2p  -2379.9369  3s   -443.4960  3p   -350.5598
       3d   -198.3419
   2-  1s -78631.8282  2s -13860.6094  2p -12023.7872  3s  -3269.9677  3p  -2733.4489
       3d  -2154.1283  4s   -706.5974  4p   -529.4008  4d   -313.9649  4f    -73.4324
```

A level's depth is the Fermi level less its own energy:

| Site | Shell | Depth in r²SCAN (eV) | Depth in LAK (eV) |
| --- | --- | --- | --- |
| Nb1 | 3d | 205.977 | 210.104 |
| Pt1 | 4f | 81.274 | 85.194 |

### Sr3Pt2, a competing phase

Within 0.02 Å its space group is R-3, and its cell of 15 atoms has these vectors in Å, which fix x, y and z: a₁ = (4.6410, 2.6795, 5.8786); a₂ = (-4.6410, 2.6795, 5.8786); a₃ = (0.0000, -5.3590, 5.8786). Each atom's number in VASP's tables for this cell (a supercell has its own), its site and its fractional coordinates are:

(This output is printed above, under “Field gradients at the nuclei of SrNb5Pt3, polymorph F2”.)

(This table is printed above, under “Field gradients at the nuclei of SrNb5Pt3, polymorph F2”.)

The ground state in r²SCAN, on a 5×5×5 mesh, where the Fermi level is at 5.1004 eV. Its core levels, by atom, are:

```
       N       E                     dE             d eps       ncg     rms          rms(c)
DAV:   9    -0.499017645115E+03   -0.26164E-05   -0.12850E-06  3212   0.441E-03
   1 F= -.49901765E+03 E0= -.49900140E+03  d E =-.324898E-01

the core state eigenenergies are
   1-  1s -16009.9503  2s  -2176.8223  2p  -1938.0199  3s   -336.3101  3p   -257.9618
       3d   -128.2169
   2-  1s -16009.8607  2s  -2176.7356  2p  -1937.9330  3s   -336.2238  3p   -257.8756
       3d   -128.1308
   3-  1s -16009.8607  2s  -2176.7356  2p  -1937.9330  3s   -336.2238  3p   -257.8756
       3d   -128.1308
   4-  1s -16010.1359  2s  -2177.0062  2p  -1938.2047  3s   -336.4766  3p   -258.1281
       3d   -128.3837
   5-  1s -16010.1359  2s  -2177.0062  2p  -1938.2047  3s   -336.4766  3p   -258.1281
       3d   -128.3837
   6-  1s -16010.1359  2s  -2177.0062  2p  -1938.2047  3s   -336.4766  3p   -258.1281
       3d   -128.3837
   7-  1s -16010.1359  2s  -2177.0062  2p  -1938.2047  3s   -336.4766  3p   -258.1281
       3d   -128.3837
   8-  1s -16010.1359  2s  -2177.0062  2p  -1938.2047  3s   -336.4766  3p   -258.1281
       3d   -128.3837
   9-  1s -16010.1359  2s  -2177.0062  2p  -1938.2047  3s   -336.4766  3p   -258.1281
       3d   -128.3837
  10-  1s -78602.7981  2s -13844.3596  2p -12005.4010  3s  -3265.5249  3p  -2728.4490
       3d  -2147.8119  4s   -707.0983  4p   -529.9396  4d   -314.4734  4f    -74.6382
  11-  1s -78602.7981  2s -13844.3596  2p -12005.4010  3s  -3265.5249  3p  -2728.4490
       3d  -2147.8119  4s   -707.0983  4p   -529.9396  4d   -314.4734  4f    -74.6382
  12-  1s -78602.7981  2s -13844.3596  2p -12005.4010  3s  -3265.5249  3p  -2728.4490
       3d  -2147.8119  4s   -707.0983  4p   -529.9396  4d   -314.4734  4f    -74.6382
  13-  1s -78602.7981  2s -13844.3596  2p -12005.4010  3s  -3265.5249  3p  -2728.4490
       3d  -2147.8119  4s   -707.0983  4p   -529.9396  4d   -314.4734  4f    -74.6382
  14-  1s -78602.7981  2s -13844.3596  2p -12005.4010  3s  -3265.5249  3p  -2728.4490
       3d  -2147.8119  4s   -707.0983  4p   -529.9396  4d   -314.4734  4f    -74.6382
  15-  1s -78602.7981  2s -13844.3596  2p -12005.4010  3s  -3265.5249  3p  -2728.4490
       3d  -2147.8119  4s   -707.0983  4p   -529.9396  4d   -314.4734  4f    -74.6382
```

The ground state in LAK, on a 5×5×5 mesh, where the Fermi level is at 5.4089 eV. Its core levels, by atom, are:

```
       N       E                     dE             d eps       ncg     rms          rms(c)
DAV:  20     0.445233985394E+03   -0.10795E-05   -0.30245E-06  3138   0.929E-03
   1 F= 0.44523399E+03 E0= 0.44525067E+03  d E =-.333723E-01

the core state eigenenergies are
   1-  1s -16026.4558  2s  -2185.4557  2p  -1947.5629  3s   -340.3317  3p   -261.7697
       3d   -131.5371
   2-  1s -16026.3457  2s  -2185.3495  2p  -1947.4564  3s   -340.2277  3p   -261.6659
       3d   -131.4335
   3-  1s -16026.3457  2s  -2185.3495  2p  -1947.4564  3s   -340.2277  3p   -261.6659
       3d   -131.4335
   4-  1s -16026.5137  2s  -2185.5139  2p  -1947.6218  3s   -340.3764  3p   -261.8144
       3d   -131.5824
   5-  1s -16026.5137  2s  -2185.5139  2p  -1947.6218  3s   -340.3764  3p   -261.8144
       3d   -131.5824
   6-  1s -16026.5137  2s  -2185.5139  2p  -1947.6218  3s   -340.3764  3p   -261.8144
       3d   -131.5824
   7-  1s -16026.5137  2s  -2185.5139  2p  -1947.6218  3s   -340.3764  3p   -261.8144
       3d   -131.5824
   8-  1s -16026.5137  2s  -2185.5139  2p  -1947.6218  3s   -340.3764  3p   -261.8144
       3d   -131.5824
   9-  1s -16026.5137  2s  -2185.5139  2p  -1947.6218  3s   -340.3764  3p   -261.8144
       3d   -131.5824
  10-  1s -78636.6612  2s -13865.3447  2p -12028.5258  3s  -3274.6897  3p  -2738.1710
       3d  -2158.8466  4s   -711.3058  4p   -534.1045  4d   -318.6615  4f    -78.1258
  11-  1s -78636.6612  2s -13865.3447  2p -12028.5258  3s  -3274.6897  3p  -2738.1710
       3d  -2158.8466  4s   -711.3058  4p   -534.1045  4d   -318.6615  4f    -78.1258
  12-  1s -78636.6612  2s -13865.3447  2p -12028.5258  3s  -3274.6897  3p  -2738.1710
       3d  -2158.8466  4s   -711.3058  4p   -534.1045  4d   -318.6615  4f    -78.1258
  13-  1s -78636.6612  2s -13865.3447  2p -12028.5258  3s  -3274.6897  3p  -2738.1710
       3d  -2158.8466  4s   -711.3058  4p   -534.1045  4d   -318.6615  4f    -78.1258
  14-  1s -78636.6612  2s -13865.3447  2p -12028.5258  3s  -3274.6897  3p  -2738.1710
       3d  -2158.8466  4s   -711.3058  4p   -534.1045  4d   -318.6615  4f    -78.1258
  15-  1s -78636.6612  2s -13865.3447  2p -12028.5258  3s  -3274.6897  3p  -2738.1710
       3d  -2158.8466  4s   -711.3058  4p   -534.1045  4d   -318.6615  4f    -78.1258
```

A level's depth is the Fermi level less its own energy:

| Site | Shell | Depth in r²SCAN (eV) | Depth in LAK (eV) |
| --- | --- | --- | --- |
| Sr1 | 3d | 133.317 | 136.946 |
| Sr2 | 3d | 133.231 | 136.842 |
| Sr3 | 3d | 133.484 | 136.991 |
| Pt1 | 4f | 79.739 | 83.535 |

### Shifts

A shift is a site's depth less the mean of that element's depths in the reference, weighted by atoms.

| Line | Phase | Site | Atoms | Reference | That shell's level, without the hole (eV) |
| --- | --- | --- | --- | --- | --- |
| Sr 3d | F2-1 | Sr1 | 2 | Sr3Pt2 | -0.54 ± 0.04 |
| Sr 3d | F2-1 | Sr2 | 2 | Sr3Pt2 | -0.55 ± 0.04 |
| Sr 3d | Sr3Pt2 | Sr1 | 1 | Sr3Pt2 | -0.09 ± 0.08 |
| Sr 3d | Sr3Pt2 | Sr2 | 2 | Sr3Pt2 | -0.18 ± 0.07 |
| Sr 3d | Sr3Pt2 | Sr3 | 6 | Sr3Pt2 | +0.07 ± 0.04 |
| Nb 3d | F2-1 | Nb1 | 2 | Nb3Pt | +0.09 ± 0.02 |
| Nb 3d | F2-1 | Nb2 | 2 | Nb3Pt | +0.09 ± 0.02 |
| Nb 3d | F2-1 | Nb3 | 2 | Nb3Pt | -0.66 ± 0.07 |
| Nb 3d | F2-1 | Nb4 | 2 | Nb3Pt | +0.31 ± 0.01 |
| Nb 3d | F2-1 | Nb5 | 2 | Nb3Pt | -0.71 ± 0.07 |
| Nb 3d | F2-1 | Nb6 | 2 | Nb3Pt | +0.27 ± 0.02 |
| Nb 3d | F2-1 | Nb7 | 2 | Nb3Pt | -0.03 ± 0.02 |
| Nb 3d | F2-1 | Nb8 | 2 | Nb3Pt | +0.18 ± 0.01 |
| Nb 3d | F2-1 | Nb9 | 2 | Nb3Pt | +0.00 ± 0.01 |
| Nb 3d | F2-1 | Nb10 | 2 | Nb3Pt | -0.69 ± 0.07 |
| Nb 3d | Nb3Pt | Nb1 | 6 | Nb3Pt | the reference |
| Nb 3d | NbPt | Nb1 | 1 | Nb3Pt | +0.03 ± 0.03 |
| Pt 4f | F2-1 | Pt1 | 2 | Nb3Pt | -0.47 ± 0.08 |
| Pt 4f | F2-1 | Pt2 | 2 | Nb3Pt | -0.90 ± 0.13 |
| Pt 4f | F2-1 | Pt3 | 2 | Nb3Pt | -1.96 ± 0.25 |
| Pt 4f | F2-1 | Pt4 | 2 | Nb3Pt | -0.36 ± 0.08 |
| Pt 4f | F2-1 | Pt5 | 2 | Nb3Pt | -0.96 ± 0.13 |
| Pt 4f | F2-1 | Pt6 | 2 | Nb3Pt | -0.36 ± 0.08 |
| Pt 4f | Nb3Pt | Pt1 | 2 | Nb3Pt | the reference |
| Pt 4f | NbPt | Pt1 | 1 | Nb3Pt | -0.25 ± 0.06 |
| Pt 4f | Sr3Pt2 | Pt1 | 6 | Nb3Pt | -1.79 ± 0.18 |


Each is the whole time from the start to the converged result. Like runs can differ several times over from one machine to another.

```
```

## Valence photoemission of SrNb5Pt3, polymorph F2

An X-ray ejects a valence electron from close to a nucleus, where its orbital is much as in the free atom. So the spectrum is the density of filled states, with each element's s, p, d and f parts weighted by that atomic shell's cross-section: I(E) = Σ (σ/s) × D(E), with s the share that is explained below. The weights fall at different rates as the photons harden, so two photon energies tell the orbitals apart.

The states are from r²SCAN, at a cutoff of 500 eV, on the structure that r²SCAN+rVV10 relaxed, and are repeated in LAK, a meta-GGA of another design, for an error bar. Their energies are Kohn–Sham levels, which put localised bands at too small a binding energy. Spin–orbit splitting, satellites, lifetimes and the angle of emission are left out. Spectra are broadened to 0.6 eV at half height.

A cross-section is for a whole electron, while D(E) counts only the part of each state that lies inside the atoms' spheres. So each cross-section is divided by the share of the free atom's orbital that lies inside the same sphere. That is rough where the share is small, as for a cation's empty outer shells.

Nothing bound by more than 34 eV is shown.

Ordering of polymorph F2: F2-1, Pma2, 36 atoms, standing for orderings with 99% of the polymorph's weight at 300 K. Taken as metals: SrNb5Pt3, Nb3Pt, NbPt, Sr3Pt2.

For reference, Nb3Pt, NbPt and Sr3Pt2 are relaxed in the same way and put through the same calculation. They made up the lowest mixture of competing phases at 0 K in the learned potential of the structure search. DFT may favour another mixture, so a sample that split could hold other phases, with other spectra.

The cross-sections are calculated for free atoms in their ground configurations, in the Hartree–Fock–Slater model, without relativity. For each electron of a shell l they are σ = (4π²αω/3)[l R(l − 1)² + (l + 1) R(l + 1)²]/(2l + 1), with R the radial dipole integral to the continuum. Each orbital is given the cross-section of the element's outermost shell of that kind. Where the filled s or p shell beneath is in the valence too, states within 6 eV of that deep band's peak are given the deep shell's cross-section instead. A d or f part with no such shell in the valence is mostly the neighbours' tails, and gets no weight.

| Shell | Level in the free atom (eV) | Barns per electron at 1.5 keV | Barns per electron at 6 keV | Radius set for the sphere (Å) | Share inside it |
| --- | --- | --- | --- | --- | --- |
| Sr 5p | -2.9 | 72.1 | 2.2 | 1.45 | 0.0359 |
| Sr 4p | -27.7 | 1700 | 52.2 | 1.45 | 0.968 |
| Sr 4d | -4.0 | 280 | 2.1 | 1.45 | 0.616 |
| Nb 5s | -5.5 | 205 | 13.2 | 1.45 | 0.221 |
| Nb 5p | -3.0 | 75.9 | 2.58 | 1.45 | 0.0541 |
| Nb 4p | -38.5 | 2550 | 87.4 | 1.45 | 0.991 |
| Nb 4d | -6.1 | 677 | 5.91 | 1.45 | 0.828 |
| Pt 6s | -6.4 | 265 | 20.5 | 1.36 | 0.286 |
| Pt 6p | -3.3 | 84.2 | 5.91 | 1.36 | 0.0683 |
| Pt 5d | -11.4 | 2360 | 83.9 | 1.36 | 0.923 |
| Sr 5s | -5.0 | 171 | 10.7 | 1.45 | 0.14 |

### SrNb5Pt3, polymorph F2, ordering F2-1

In r²SCAN, on a 8×8×2 mesh, the Fermi level is at 9.7274 eV. The settings and the last cycles are below, and then, as a sample of VASP's projections, those of the highest filled band at the first k-point. The atoms are 4 Sr, 20 Nb, 12 Pt, in that order.

```
ENCUT = 500
ISMEAR = 0
SIGMA = 0.1
METAGGA = R2SCAN
LORBIT = 1
RWIGS = 1.45 1.45 1.36

       N       E                     dE             d eps       ncg     rms          rms(c)
DAV:  30    -0.123462397511E+04    0.88438E-04   -0.39634E-04 31632   0.493E-02    0.252E-01
DAV:  31    -0.123462396793E+04    0.71850E-05   -0.12013E-04 25264   0.309E-02
   1 F= -.12346240E+04 E0= -.12345597E+04  d E =-.128524E+00

band   253 # energy    9.72234750 # occ.  1.05734672
ion      s     py     pz     px    dxy    dyz    dz2    dxz  x2-y2  fy3x2   fxyz   fyz2    fz3   fxz2   fzx2    fx3    tot
    1  0.000  0.000  0.000  0.000  0.000  0.000  0.000  0.000  0.000  0.000  0.000  0.000  0.000  0.000  0.000  0.000  0.001
    2  0.000  0.000  0.000  0.000  0.000  0.000  0.000  0.000  0.000  0.000  0.000  0.000  0.000  0.000  0.000  0.000  0.001
    3  0.000  0.000  0.000  0.000  0.000  0.000  0.000  0.000  0.000  0.000  0.000  0.000  0.000  0.000  0.000  0.000  0.001
    4  0.000  0.000  0.000  0.000  0.000  0.000  0.000  0.000  0.000  0.000  0.000  0.000  0.000  0.000  0.000  0.000  0.001
    5  0.000  0.000  0.000  0.000  0.000  0.000  0.001  0.000  0.000  0.000  0.000  0.000  0.000  0.000  0.000  0.000  0.002
    6  0.000  0.000  0.000  0.000  0.000  0.000  0.000  0.000  0.001  0.000  0.000  0.000  0.000  0.000  0.000  0.000  0.002
    7  0.000  0.000  0.000  0.000  0.000  0.000  0.000  0.000  0.000  0.000  0.000  0.000  0.000  0.000  0.000  0.000  0.001
    8  0.000  0.000  0.000  0.000  0.000  0.000  0.000  0.000  0.000  0.000  0.000  0.000  0.000  0.000  0.000  0.000  0.001
    9  0.002  0.001  0.000  0.000  0.000  0.001  0.002  0.000  0.001  0.000  0.000  0.000  0.000  0.000  0.000  0.000  0.008
   10  0.000  0.000  0.000  0.000  0.000  0.000  0.000  0.000  0.000  0.000  0.000  0.000  0.000  0.000  0.000  0.000  0.001
   11  0.000  0.000  0.004  0.000  0.000  0.000  0.041  0.000  0.000  0.000  0.000  0.000  0.000  0.000  0.000  0.000  0.046
   12  0.000  0.000  0.000  0.000  0.000  0.000  0.185  0.000  0.000  0.000  0.000  0.000  0.000  0.000  0.000  0.000  0.186
   13  0.000  0.000  0.004  0.000  0.000  0.003  0.045  0.000  0.001  0.000  0.000  0.000  0.000  0.000  0.000  0.000  0.053
   14  0.002  0.000  0.000  0.000  0.000  0.002  0.001  0.000  0.000  0.000  0.000  0.000  0.000  0.000  0.000  0.000  0.006
   15  0.000  0.000  0.000  0.000  0.000  0.000  0.001  0.000  0.000  0.000  0.000  0.000  0.000  0.000  0.000  0.000  0.002
   16  0.000  0.000  0.000  0.000  0.000  0.000  0.000  0.000  0.001  0.000  0.000  0.000  0.000  0.000  0.000  0.000  0.002
   17  0.000  0.000  0.000  0.000  0.000  0.000  0.000  0.000  0.000  0.000  0.000  0.000  0.000  0.000  0.000  0.000  0.001
   18  0.000  0.000  0.000  0.000  0.000  0.000  0.000  0.000  0.000  0.000  0.000  0.000  0.000  0.000  0.000  0.000  0.001
   19  0.002  0.001  0.000  0.000  0.000  0.001  0.002  0.000  0.001  0.000  0.000  0.000  0.000  0.000  0.000  0.000  0.008
   20  0.000  0.000  0.000  0.000  0.000  0.000  0.000  0.000  0.000  0.000  0.000  0.000  0.000  0.000  0.000  0.000  0.001
   21  0.000  0.000  0.004  0.000  0.000  0.000  0.041  0.000  0.000  0.000  0.000  0.000  0.000  0.000  0.000  0.000  0.046
   22  0.000  0.000  0.000  0.000  0.000  0.000  0.185  0.000  0.000  0.000  0.000  0.000  0.000  0.000  0.000  0.000  0.186
   23  0.000  0.000  0.004  0.000  0.000  0.003  0.045  0.000  0.001  0.000  0.000  0.000  0.000  0.000  0.000  0.000  0.053
   24  0.002  0.000  0.000  0.000  0.000  0.002  0.001  0.000  0.000  0.000  0.000  0.000  0.000  0.000  0.000  0.000  0.006
   25  0.000  0.000  0.000  0.000  0.000  0.000  0.002  0.000  0.000  0.000  0.000  0.000  0.000  0.000  0.000  0.000  0.002
   26  0.000  0.000  0.000  0.000  0.000  0.000  0.000  0.000  0.000  0.000  0.000  0.000  0.000  0.000  0.000  0.000  0.001
   27  0.000  0.000  0.000  0.000  0.000  0.000  0.000  0.000  0.000  0.000  0.000  0.000  0.000  0.000  0.000  0.000  0.001
   28  0.000  0.000  0.000  0.000  0.000  0.000  0.054  0.000  0.000  0.000  0.000  0.000  0.000  0.000  0.000  0.000  0.056
   29  0.000  0.000  0.000  0.000  0.000  0.000  0.000  0.000  0.000  0.000  0.000  0.000  0.000  0.000  0.000  0.000  0.000
   30  0.000  0.000  0.000  0.000  0.000  0.001  0.048  0.000  0.000  0.000  0.000  0.000  0.000  0.000  0.000  0.000  0.050
   31  0.000  0.000  0.000  0.000  0.000  0.000  0.002  0.000  0.000  0.000  0.000  0.000  0.000  0.000  0.000  0.000  0.002
   32  0.000  0.000  0.000  0.000  0.000  0.000  0.000  0.000  0.000  0.000  0.000  0.000  0.000  0.000  0.000  0.000  0.001
   33  0.000  0.000  0.000  0.000  0.000  0.000  0.000  0.000  0.000  0.000  0.000  0.000  0.000  0.000  0.000  0.000  0.001
   34  0.000  0.000  0.000  0.000  0.000  0.000  0.054  0.000  0.000  0.000  0.000  0.000  0.000  0.000  0.000  0.000  0.056
   35  0.000  0.000  0.000  0.000  0.000  0.000  0.000  0.000  0.000  0.000  0.000  0.000  0.000  0.000  0.000  0.000  0.000
   36  0.000  0.000  0.000  0.000  0.000  0.001  0.048  0.000  0.000  0.000  0.000  0.000  0.000  0.000  0.000  0.000  0.050
tot    0.011  0.007  0.020  0.000  0.000  0.020  0.763  0.000  0.008  0.002  0.000  0.001  0.002  0.000  0.000  0.000  0.833
```

In LAK, on a 8×8×2 mesh, the Fermi level is at 10.0083 eV. The settings and the last cycles are below, and then, as a sample of VASP's projections, those of the highest filled band at the first k-point. The atoms are 4 Sr, 20 Nb, 12 Pt, in that order.

```
ENCUT = 500
ISMEAR = 0
SIGMA = 0.1
METAGGA = LAK
LORBIT = 1
RWIGS = 1.45 1.45 1.36

       N       E                     dE             d eps       ncg     rms          rms(c)
DAV:   6     0.970516847903E+03   -0.72079E-04   -0.52141E-04 33990   0.547E-02    0.773E-02
DAV:   7     0.970516881152E+03    0.33248E-04   -0.12023E-04 22695   0.346E-02
   1 F= 0.97051688E+03 E0= 0.97058019E+03  d E =-.126627E+00

band   252 # energy    9.98414870 # occ.  1.26778183
ion      s     py     pz     px    dxy    dyz    dz2    dxz  x2-y2  fy3x2   fxyz   fyz2    fz3   fxz2   fzx2    fx3    tot
    1  0.000  0.000  0.000  0.000  0.000  0.000  0.000  0.000  0.000  0.000  0.000  0.000  0.000  0.000  0.000  0.000  0.000
    2  0.000  0.000  0.000  0.000  0.000  0.000  0.000  0.000  0.000  0.000  0.000  0.000  0.000  0.000  0.000  0.000  0.000
    3  0.000  0.000  0.000  0.000  0.000  0.000  0.000  0.000  0.000  0.000  0.000  0.000  0.000  0.000  0.000  0.000  0.000
    4  0.000  0.000  0.000  0.000  0.000  0.000  0.000  0.000  0.000  0.000  0.000  0.000  0.000  0.000  0.000  0.000  0.000
    5  0.000  0.000  0.000  0.002  0.001  0.000  0.000  0.058  0.000  0.000  0.000  0.000  0.000  0.000  0.000  0.001  0.063
    6  0.000  0.000  0.000  0.000  0.000  0.000  0.000  0.013  0.000  0.000  0.000  0.000  0.000  0.000  0.000  0.000  0.013
    7  0.000  0.000  0.000  0.000  0.000  0.000  0.000  0.194  0.000  0.000  0.000  0.000  0.000  0.000  0.000  0.000  0.194
    8  0.000  0.000  0.000  0.002  0.000  0.000  0.000  0.125  0.000  0.000  0.000  0.000  0.000  0.000  0.000  0.001  0.129
    9  0.000  0.000  0.000  0.000  0.000  0.000  0.000  0.013  0.000  0.000  0.000  0.000  0.000  0.000  0.000  0.000  0.013
   10  0.000  0.000  0.000  0.000  0.000  0.000  0.000  0.000  0.000  0.000  0.000  0.000  0.000  0.000  0.000  0.000  0.000
   11  0.000  0.000  0.000  0.000  0.000  0.000  0.000  0.000  0.000  0.000  0.000  0.000  0.000  0.000  0.000  0.000  0.000
   12  0.000  0.000  0.000  0.000  0.000  0.000  0.000  0.000  0.000  0.000  0.000  0.000  0.000  0.000  0.000  0.000  0.000
   13  0.000  0.000  0.000  0.000  0.000  0.000  0.000  0.002  0.000  0.000  0.000  0.000  0.000  0.000  0.000  0.000  0.002
   14  0.000  0.000  0.000  0.000  0.000  0.000  0.000  0.000  0.000  0.000  0.000  0.000  0.000  0.000  0.000  0.000  0.000
   15  0.000  0.000  0.000  0.002  0.001  0.000  0.000  0.058  0.000  0.000  0.000  0.000  0.000  0.000  0.000  0.001  0.063
   16  0.000  0.000  0.000  0.000  0.000  0.000  0.000  0.013  0.000  0.000  0.000  0.000  0.000  0.000  0.000  0.000  0.013
   17  0.000  0.000  0.000  0.000  0.000  0.000  0.000  0.194  0.000  0.000  0.000  0.000  0.000  0.000  0.000  0.000  0.194
   18  0.000  0.000  0.000  0.002  0.000  0.000  0.000  0.125  0.000  0.000  0.000  0.000  0.000  0.000  0.000  0.001  0.129
   19  0.000  0.000  0.000  0.000  0.000  0.000  0.000  0.013  0.000  0.000  0.000  0.000  0.000  0.000  0.000  0.000  0.013
   20  0.000  0.000  0.000  0.000  0.000  0.000  0.000  0.000  0.000  0.000  0.000  0.000  0.000  0.000  0.000  0.000  0.000
   21  0.000  0.000  0.000  0.000  0.000  0.000  0.000  0.000  0.000  0.000  0.000  0.000  0.000  0.000  0.000  0.000  0.000
   22  0.000  0.000  0.000  0.000  0.000  0.000  0.000  0.000  0.000  0.000  0.000  0.000  0.000  0.000  0.000  0.000  0.000
   23  0.000  0.000  0.000  0.000  0.000  0.000  0.000  0.002  0.000  0.000  0.000  0.000  0.000  0.000  0.000  0.000  0.002
   24  0.000  0.000  0.000  0.000  0.000  0.000  0.000  0.000  0.000  0.000  0.000  0.000  0.000  0.000  0.000  0.000  0.000
   25  0.000  0.000  0.000  0.001  0.011  0.000  0.000  0.000  0.000  0.000  0.000  0.000  0.000  0.000  0.000  0.000  0.012
   26  0.000  0.000  0.000  0.002  0.000  0.000  0.000  0.000  0.000  0.000  0.000  0.000  0.000  0.000  0.000  0.001  0.003
   27  0.000  0.000  0.000  0.000  0.000  0.000  0.000  0.000  0.000  0.000  0.000  0.000  0.000  0.000  0.000  0.000  0.000
   28  0.000  0.000  0.000  0.000  0.000  0.000  0.000  0.000  0.000  0.000  0.000  0.000  0.000  0.000  0.000  0.000  0.000
   29  0.000  0.000  0.000  0.000  0.000  0.000  0.000  0.000  0.000  0.000  0.000  0.000  0.000  0.000  0.000  0.000  0.000
   30  0.000  0.000  0.000  0.000  0.000  0.000  0.000  0.000  0.000  0.000  0.000  0.000  0.000  0.000  0.000  0.000  0.000
   31  0.000  0.000  0.000  0.001  0.011  0.000  0.000  0.000  0.000  0.000  0.000  0.000  0.000  0.000  0.000  0.000  0.012
   32  0.000  0.000  0.000  0.002  0.000  0.000  0.000  0.000  0.000  0.000  0.000  0.000  0.000  0.000  0.000  0.001  0.003
   33  0.000  0.000  0.000  0.000  0.000  0.000  0.000  0.000  0.000  0.000  0.000  0.000  0.000  0.000  0.000  0.000  0.000
   34  0.000  0.000  0.000  0.000  0.000  0.000  0.000  0.000  0.000  0.000  0.000  0.000  0.000  0.000  0.000  0.000  0.000
   35  0.000  0.000  0.000  0.000  0.000  0.000  0.000  0.000  0.000  0.000  0.000  0.000  0.000  0.000  0.000  0.000  0.000
   36  0.000  0.000  0.000  0.000  0.000  0.000  0.000  0.000  0.000  0.000  0.000  0.000  0.000  0.000  0.000  0.000  0.000
tot    0.000  0.000  0.000  0.015  0.024  0.000  0.000  0.810  0.000  0.000  0.000  0.000  0.000  0.001  0.000  0.009  0.860
```

The filled states of r²SCAN, per eV and atom, summed from VASP's projections with a Gaussian of standard deviation 0.15 eV, and the two spectra in barns per eV and atom, are below. Rows with next to no filled states are left out.

| Binding energy (eV) | Sr p | Sr d | Nb s | Nb p | Nb d | Nb f | Pt s | Pt p | Pt d | At 1.5 keV | At 6 keV |
| --- | --- | --- | --- | --- | --- | --- | --- | --- | --- | --- | --- |
| -0.4 | 0.000 | 0.000 | 0.000 | 0.000 | 0.003 | 0.000 | 0.000 | 0.000 | 0.001 | 46.7 | 1.23 |
| -0.2 | 0.000 | 0.001 | 0.001 | 0.004 | 0.041 | 0.001 | 0.001 | 0.003 | 0.013 | 167 | 4.42 |
| 0.0 | 0.001 | 0.004 | 0.003 | 0.017 | 0.193 | 0.003 | 0.006 | 0.013 | 0.065 | 383 | 10.1 |
| 0.2 | 0.002 | 0.008 | 0.006 | 0.032 | 0.356 | 0.006 | 0.010 | 0.027 | 0.116 | 607 | 16.1 |
| 0.4 | 0.003 | 0.009 | 0.009 | 0.039 | 0.414 | 0.007 | 0.010 | 0.035 | 0.127 | 747 | 19.8 |
| 0.6 | 0.004 | 0.008 | 0.010 | 0.041 | 0.416 | 0.007 | 0.012 | 0.034 | 0.133 | 815 | 21.6 |
| 0.8 | 0.004 | 0.006 | 0.011 | 0.044 | 0.449 | 0.007 | 0.013 | 0.029 | 0.141 | 863 | 22.6 |
| 1.0 | 0.003 | 0.004 | 0.013 | 0.048 | 0.503 | 0.008 | 0.013 | 0.025 | 0.153 | 900 | 23.4 |
| 1.2 | 0.002 | 0.003 | 0.014 | 0.046 | 0.481 | 0.007 | 0.013 | 0.023 | 0.149 | 923 | 24.2 |
| 1.4 | 0.002 | 0.003 | 0.017 | 0.045 | 0.461 | 0.006 | 0.012 | 0.023 | 0.172 | 956 | 25.7 |
| 1.6 | 0.002 | 0.003 | 0.018 | 0.044 | 0.444 | 0.005 | 0.013 | 0.023 | 0.217 | 985 | 27.6 |
| 1.8 | 0.001 | 0.002 | 0.018 | 0.036 | 0.371 | 0.004 | 0.011 | 0.021 | 0.215 | 997 | 29.2 |
| 2.0 | 0.001 | 0.004 | 0.017 | 0.029 | 0.277 | 0.004 | 0.012 | 0.018 | 0.254 | 1050 | 32.7 |
| 2.2 | 0.002 | 0.007 | 0.018 | 0.026 | 0.220 | 0.003 | 0.013 | 0.017 | 0.367 | 1180 | 38.2 |
| 2.4 | 0.003 | 0.008 | 0.021 | 0.024 | 0.202 | 0.003 | 0.011 | 0.015 | 0.411 | 1320 | 44.1 |
| 2.6 | 0.005 | 0.009 | 0.021 | 0.022 | 0.195 | 0.003 | 0.012 | 0.014 | 0.461 | 1510 | 51 |
| 2.8 | 0.006 | 0.011 | 0.022 | 0.022 | 0.186 | 0.004 | 0.016 | 0.014 | 0.592 | 1760 | 60 |
| 3.0 | 0.007 | 0.012 | 0.023 | 0.023 | 0.185 | 0.005 | 0.018 | 0.015 | 0.714 | 1970 | 68 |
| 3.2 | 0.005 | 0.010 | 0.025 | 0.023 | 0.187 | 0.005 | 0.020 | 0.015 | 0.729 | 2080 | 71.8 |
| 3.4 | 0.003 | 0.009 | 0.027 | 0.024 | 0.186 | 0.005 | 0.022 | 0.014 | 0.703 | 2120 | 73.4 |
| 3.6 | 0.004 | 0.008 | 0.028 | 0.026 | 0.192 | 0.005 | 0.027 | 0.013 | 0.751 | 2180 | 75.6 |
| 3.8 | 0.003 | 0.007 | 0.026 | 0.028 | 0.183 | 0.004 | 0.027 | 0.013 | 0.786 | 2230 | 77.4 |
| 4.0 | 0.003 | 0.006 | 0.026 | 0.027 | 0.177 | 0.004 | 0.025 | 0.013 | 0.790 | 2180 | 75.9 |
| 4.2 | 0.003 | 0.004 | 0.029 | 0.023 | 0.163 | 0.003 | 0.024 | 0.012 | 0.711 | 2010 | 70.3 |
| 4.4 | 0.003 | 0.003 | 0.033 | 0.021 | 0.137 | 0.003 | 0.024 | 0.011 | 0.584 | 1810 | 63.4 |
| 4.6 | 0.002 | 0.002 | 0.041 | 0.021 | 0.138 | 0.003 | 0.033 | 0.011 | 0.543 | 1680 | 59.4 |
| 4.8 | 0.002 | 0.002 | 0.053 | 0.020 | 0.149 | 0.003 | 0.037 | 0.012 | 0.554 | 1620 | 57.5 |
| 5.0 | 0.001 | 0.001 | 0.054 | 0.018 | 0.134 | 0.003 | 0.034 | 0.010 | 0.524 | 1500 | 53.7 |
| 5.2 | 0.001 | 0.001 | 0.042 | 0.017 | 0.110 | 0.003 | 0.043 | 0.008 | 0.441 | 1280 | 46.1 |
| 5.4 | 0.001 | 0.001 | 0.026 | 0.013 | 0.083 | 0.002 | 0.039 | 0.005 | 0.316 | 994 | 36 |
| 5.6 | 0.000 | 0.000 | 0.021 | 0.009 | 0.059 | 0.001 | 0.033 | 0.004 | 0.219 | 733 | 26.9 |
| 5.8 | 0.001 | 0.000 | 0.022 | 0.009 | 0.046 | 0.001 | 0.035 | 0.004 | 0.164 | 537 | 20.2 |
| 6.0 | 0.000 | 0.000 | 0.017 | 0.008 | 0.036 | 0.001 | 0.041 | 0.003 | 0.099 | 397 | 15.6 |
| 6.2 | 0.000 | 0.000 | 0.016 | 0.010 | 0.036 | 0.000 | 0.058 | 0.003 | 0.071 | 302 | 12.6 |
| 6.4 | 0.000 | 0.000 | 0.020 | 0.010 | 0.029 | 0.000 | 0.061 | 0.003 | 0.048 | 224 | 10 |
| 6.6 | 0.000 | 0.000 | 0.018 | 0.007 | 0.013 | 0.000 | 0.043 | 0.002 | 0.019 | 145 | 7.03 |
| 6.8 | 0.000 | 0.000 | 0.014 | 0.004 | 0.004 | 0.000 | 0.026 | 0.001 | 0.005 | 84.3 | 4.49 |
| 7.0 | 0.000 | 0.000 | 0.012 | 0.003 | 0.002 | 0.000 | 0.021 | 0.001 | 0.002 | 51.8 | 3.03 |
| 7.2 | 0.000 | 0.000 | 0.010 | 0.002 | 0.002 | 0.000 | 0.018 | 0.001 | 0.001 | 36.6 | 2.26 |
| 7.4 | 0.000 | 0.000 | 0.008 | 0.002 | 0.001 | 0.000 | 0.013 | 0.001 | 0.001 | 27 | 1.71 |
| 7.6 | 0.000 | 0.000 | 0.006 | 0.001 | 0.000 | 0.000 | 0.009 | 0.000 | 0.000 | 20.2 | 1.31 |
| 7.8 | 0.000 | 0.000 | 0.006 | 0.001 | 0.000 | 0.000 | 0.009 | 0.000 | 0.000 | 15.6 | 1.04 |
| 8.0 | 0.000 | 0.000 | 0.004 | 0.001 | 0.000 | 0.000 | 0.006 | 0.000 | 0.000 | 11.9 | 0.805 |
| 8.2 | 0.000 | 0.000 | 0.003 | 0.000 | 0.000 | 0.000 | 0.005 | 0.000 | 0.000 | 8.86 | 0.608 |
| 8.4 | 0.000 | 0.000 | 0.003 | 0.000 | 0.000 | 0.000 | 0.004 | 0.000 | 0.000 | 5.89 | 0.409 |
| 17.0 | 0.008 | 0.000 | 0.000 | 0.000 | 0.000 | 0.000 | 0.000 | 0.000 | 0.000 | 114 | 3.5 |
| 17.2 | 0.118 | 0.000 | 0.000 | 0.000 | 0.000 | 0.000 | 0.000 | 0.000 | 0.000 | 379 | 11.6 |
| 17.4 | 0.489 | 0.000 | 0.000 | 0.000 | 0.000 | 0.000 | 0.000 | 0.000 | 0.001 | 782 | 24 |
| 17.6 | 0.774 | 0.000 | 0.000 | 0.000 | 0.000 | 0.000 | 0.000 | 0.001 | 0.001 | 1050 | 32.3 |
| 17.8 | 0.603 | 0.000 | 0.000 | 0.000 | 0.000 | 0.000 | 0.001 | 0.001 | 0.001 | 1000 | 30.8 |
| 18.0 | 0.392 | 0.000 | 0.000 | 0.000 | 0.000 | 0.000 | 0.001 | 0.000 | 0.000 | 791 | 24.3 |
| 18.2 | 0.369 | 0.000 | 0.000 | 0.000 | 0.000 | 0.000 | 0.000 | 0.000 | 0.000 | 587 | 18 |
| 18.4 | 0.217 | 0.000 | 0.000 | 0.000 | 0.000 | 0.000 | 0.000 | 0.000 | 0.000 | 371 | 11.4 |
| 18.6 | 0.041 | 0.000 | 0.000 | 0.000 | 0.000 | 0.000 | 0.000 | 0.000 | 0.000 | 164 | 5.03 |
| 18.8 | 0.002 | 0.000 | 0.000 | 0.000 | 0.000 | 0.000 | 0.000 | 0.000 | 0.000 | 45.1 | 1.39 |
| 30.6 | 0.000 | 0.000 | 0.000 | 0.002 | 0.000 | 0.000 | 0.000 | 0.000 | 0.000 | 241 | 8.26 |
| 30.8 | 0.000 | 0.000 | 0.000 | 0.093 | 0.000 | 0.000 | 0.000 | 0.000 | 0.000 | 1060 | 36.5 |
| 31.0 | 0.000 | 0.000 | 0.000 | 0.980 | 0.001 | 0.000 | 0.000 | 0.000 | 0.000 | 2640 | 90.6 |
| 31.2 | 0.000 | 0.000 | 0.001 | 2.268 | 0.001 | 0.000 | 0.000 | 0.000 | 0.000 | 3750 | 129 |
| 31.4 | 0.000 | 0.000 | 0.000 | 1.266 | 0.001 | 0.000 | 0.000 | 0.000 | 0.000 | 3310 | 113 |
| 31.6 | 0.000 | 0.000 | 0.000 | 0.412 | 0.000 | 0.000 | 0.000 | 0.000 | 0.000 | 2790 | 95.6 |
| 31.8 | 0.000 | 0.000 | 0.000 | 1.269 | 0.001 | 0.000 | 0.000 | 0.000 | 0.000 | 3900 | 134 |
| 32.0 | 0.000 | 0.000 | 0.000 | 2.636 | 0.001 | 0.000 | 0.000 | 0.000 | 0.001 | 5870 | 201 |
| 32.2 | 0.000 | 0.000 | 0.001 | 3.154 | 0.001 | 0.000 | 0.001 | 0.001 | 0.001 | 6770 | 232 |
| 32.4 | 0.000 | 0.000 | 0.001 | 2.630 | 0.000 | 0.000 | 0.001 | 0.001 | 0.001 | 5670 | 194 |
| 32.6 | 0.000 | 0.000 | 0.000 | 1.051 | 0.000 | 0.000 | 0.000 | 0.000 | 0.000 | 3270 | 112 |
| 32.8 | 0.000 | 0.000 | 0.000 | 0.123 | 0.000 | 0.000 | 0.000 | 0.000 | 0.000 | 1220 | 41.9 |
| 33.0 | 0.000 | 0.000 | 0.000 | 0.003 | 0.000 | 0.000 | 0.000 | 0.000 | 0.000 | 278 | 9.53 |

The peaks at 1.5 keV are below. A peak's place in LAK is the energy that has the same share of the electrons above it.

| Phase | Binding energy (eV) | In LAK (eV) | Height (b/eV per atom) | Made of |
| --- | --- | --- | --- | --- |
| F2-1 | 3.8 ± 0.1 | 3.9 | 2230 | Pt d 88% |
| F2-1 | 17.7 ± 0.4 | 18.1 | 1060 | Sr p 100% |
| F2-1 | 31.2 ± 0.3 | 31.5 | 3750 | Nb p 100% |
| F2-1 | 32.2 ± 0.3 | 32.5 | 6770 | Nb p 100% |

### Nb3Pt, a competing phase

In r²SCAN, on a 7×7×7 mesh, the Fermi level is at 11.2846 eV. The settings and the last cycles are below, and then, as a sample of VASP's projections, those of the highest filled band at the first k-point. The atoms are 6 Nb, 2 Pt, in that order.

```
ENCUT = 500
ISMEAR = 0
SIGMA = 0.1
METAGGA = R2SCAN
LORBIT = 1
RWIGS = 1.45 1.36

       N       E                     dE             d eps       ncg     rms          rms(c)
DAV:   7    -0.263239580300E+03    0.88731E-04   -0.28751E-04  3384   0.952E-02    0.118E-01
DAV:   8    -0.263239587036E+03   -0.67361E-05   -0.53034E-05  2864   0.403E-02
   1 F= -.26323959E+03 E0= -.26321169E+03  d E =-.557949E-01

band    57 # energy   10.07220567 # occ.  2.00000000
ion      s     py     pz     px    dxy    dyz    dz2    dxz  x2-y2  fy3x2   fxyz   fyz2    fz3   fxz2   fzx2    fx3    tot
    1  0.000  0.000  0.045  0.000  0.000  0.000  0.000  0.007  0.000  0.000  0.000  0.000  0.001  0.000  0.000  0.000  0.054
    2  0.000  0.000  0.045  0.000  0.000  0.000  0.000  0.007  0.000  0.000  0.000  0.000  0.001  0.000  0.000  0.000  0.054
    3  0.041  0.000  0.000  0.000  0.000  0.000  0.057  0.000  0.000  0.000  0.000  0.000  0.000  0.000  0.000  0.000  0.097
    4  0.041  0.000  0.000  0.000  0.000  0.000  0.057  0.000  0.000  0.000  0.000  0.000  0.000  0.000  0.000  0.000  0.097
    5  0.000  0.000  0.045  0.000  0.000  0.007  0.000  0.000  0.000  0.000  0.000  0.000  0.001  0.000  0.000  0.000  0.054
    6  0.000  0.000  0.045  0.000  0.000  0.007  0.000  0.000  0.000  0.000  0.000  0.000  0.001  0.000  0.000  0.000  0.054
    7  0.000  0.000  0.040  0.000  0.000  0.000  0.000  0.000  0.000  0.000  0.000  0.000  0.001  0.000  0.000  0.000  0.042
    8  0.000  0.000  0.040  0.000  0.000  0.000  0.000  0.000  0.000  0.000  0.000  0.000  0.001  0.000  0.000  0.000  0.042
tot    0.081  0.000  0.262  0.000  0.000  0.015  0.113  0.015  0.000  0.000  0.000  0.000  0.007  0.000  0.000  0.000  0.492
```

In LAK, on a 7×7×7 mesh, the Fermi level is at 11.5636 eV. The settings and the last cycles are below, and then, as a sample of VASP's projections, those of the highest filled band at the first k-point. The atoms are 6 Nb, 2 Pt, in that order.

```
ENCUT = 500
ISMEAR = 0
SIGMA = 0.1
METAGGA = LAK
LORBIT = 1
RWIGS = 1.45 1.36

       N       E                     dE             d eps       ncg     rms          rms(c)
DAV:   8     0.188177212143E+03   -0.38717E-04   -0.10386E-04  3320   0.655E-02    0.804E-02
DAV:   9     0.188177217630E+03    0.54870E-05   -0.22876E-05  2216   0.295E-02
   1 F= 0.18817722E+03 E0= 0.18820553E+03  d E =-.566286E-01

band    57 # energy   10.21896198 # occ.  2.00000000
ion      s     py     pz     px    dxy    dyz    dz2    dxz  x2-y2  fy3x2   fxyz   fyz2    fz3   fxz2   fzx2    fx3    tot
    1  0.000  0.000  0.045  0.000  0.000  0.000  0.000  0.007  0.000  0.000  0.000  0.000  0.001  0.000  0.000  0.000  0.053
    2  0.000  0.000  0.045  0.000  0.000  0.000  0.000  0.007  0.000  0.000  0.000  0.000  0.001  0.000  0.000  0.000  0.053
    3  0.038  0.000  0.000  0.000  0.000  0.000  0.054  0.000  0.000  0.000  0.000  0.000  0.000  0.000  0.000  0.000  0.092
    4  0.038  0.000  0.000  0.000  0.000  0.000  0.054  0.000  0.000  0.000  0.000  0.000  0.000  0.000  0.000  0.000  0.092
    5  0.000  0.000  0.045  0.000  0.000  0.007  0.000  0.000  0.000  0.000  0.000  0.000  0.001  0.000  0.000  0.000  0.053
    6  0.000  0.000  0.045  0.000  0.000  0.007  0.000  0.000  0.000  0.000  0.000  0.000  0.001  0.000  0.000  0.000  0.053
    7  0.000  0.000  0.042  0.000  0.000  0.000  0.000  0.000  0.000  0.000  0.000  0.000  0.001  0.000  0.000  0.000  0.043
    8  0.000  0.000  0.042  0.000  0.000  0.000  0.000  0.000  0.000  0.000  0.000  0.000  0.001  0.000  0.000  0.000  0.043
tot    0.075  0.000  0.265  0.000  0.000  0.013  0.109  0.013  0.000  0.000  0.000  0.000  0.007  0.000  0.000  0.000  0.483
```

The filled states of r²SCAN, per eV and atom, summed from VASP's projections with a Gaussian of standard deviation 0.15 eV, and the two spectra in barns per eV and atom, are below. Rows with next to no filled states are left out.

| Binding energy (eV) | Nb s | Nb p | Nb d | Nb f | Pt s | Pt p | Pt d | At 1.5 keV | At 6 keV |
| --- | --- | --- | --- | --- | --- | --- | --- | --- | --- |
| -0.4 | 0.000 | 0.000 | 0.007 | 0.000 | 0.000 | 0.000 | 0.002 | 60.4 | 1.31 |
| -0.2 | 0.001 | 0.005 | 0.082 | 0.002 | 0.000 | 0.001 | 0.018 | 180 | 3.92 |
| 0.0 | 0.004 | 0.016 | 0.261 | 0.006 | 0.001 | 0.004 | 0.057 | 344 | 7.56 |
| 0.2 | 0.008 | 0.026 | 0.360 | 0.008 | 0.001 | 0.007 | 0.079 | 454 | 10.2 |
| 0.4 | 0.008 | 0.027 | 0.283 | 0.006 | 0.001 | 0.010 | 0.066 | 478 | 11.2 |
| 0.6 | 0.007 | 0.035 | 0.256 | 0.005 | 0.002 | 0.018 | 0.060 | 499 | 12.3 |
| 0.8 | 0.013 | 0.048 | 0.311 | 0.006 | 0.002 | 0.023 | 0.072 | 586 | 14.7 |
| 1.0 | 0.021 | 0.070 | 0.458 | 0.009 | 0.002 | 0.034 | 0.086 | 708 | 17.5 |
| 1.2 | 0.022 | 0.085 | 0.546 | 0.010 | 0.003 | 0.043 | 0.075 | 800 | 19.4 |
| 1.4 | 0.021 | 0.071 | 0.520 | 0.009 | 0.003 | 0.039 | 0.075 | 884 | 21.2 |
| 1.6 | 0.028 | 0.075 | 0.679 | 0.012 | 0.005 | 0.043 | 0.130 | 993 | 23.8 |
| 1.8 | 0.029 | 0.077 | 0.691 | 0.013 | 0.008 | 0.043 | 0.129 | 1070 | 25.3 |
| 2.0 | 0.030 | 0.069 | 0.741 | 0.011 | 0.005 | 0.048 | 0.108 | 1090 | 25.1 |
| 2.2 | 0.031 | 0.059 | 0.891 | 0.012 | 0.003 | 0.058 | 0.109 | 1040 | 23.3 |
| 2.4 | 0.024 | 0.038 | 0.677 | 0.009 | 0.003 | 0.043 | 0.086 | 835 | 18.7 |
| 2.6 | 0.017 | 0.016 | 0.291 | 0.004 | 0.002 | 0.020 | 0.046 | 588 | 14.1 |
| 2.8 | 0.029 | 0.016 | 0.210 | 0.004 | 0.002 | 0.018 | 0.060 | 484 | 13.2 |
| 3.0 | 0.046 | 0.022 | 0.230 | 0.004 | 0.004 | 0.023 | 0.093 | 518 | 15.6 |
| 3.2 | 0.052 | 0.023 | 0.232 | 0.004 | 0.006 | 0.025 | 0.122 | 558 | 17.5 |
| 3.4 | 0.047 | 0.019 | 0.202 | 0.003 | 0.007 | 0.021 | 0.122 | 525 | 16.9 |
| 3.6 | 0.034 | 0.012 | 0.111 | 0.002 | 0.005 | 0.013 | 0.081 | 483 | 16.1 |
| 3.8 | 0.019 | 0.007 | 0.046 | 0.002 | 0.002 | 0.006 | 0.125 | 641 | 22.1 |
| 4.0 | 0.010 | 0.010 | 0.042 | 0.005 | 0.001 | 0.003 | 0.342 | 1200 | 41.7 |
| 4.2 | 0.010 | 0.023 | 0.101 | 0.007 | 0.002 | 0.003 | 0.708 | 2180 | 75.4 |
| 4.4 | 0.015 | 0.052 | 0.233 | 0.012 | 0.004 | 0.004 | 1.391 | 3160 | 109 |
| 4.6 | 0.024 | 0.059 | 0.277 | 0.012 | 0.007 | 0.004 | 1.442 | 3420 | 117 |
| 4.8 | 0.039 | 0.040 | 0.232 | 0.008 | 0.009 | 0.005 | 0.943 | 3000 | 103 |
| 5.0 | 0.071 | 0.033 | 0.261 | 0.006 | 0.013 | 0.007 | 0.818 | 2530 | 87 |
| 5.2 | 0.086 | 0.026 | 0.292 | 0.006 | 0.022 | 0.005 | 0.764 | 2180 | 75 |
| 5.4 | 0.082 | 0.023 | 0.259 | 0.005 | 0.041 | 0.003 | 0.586 | 1670 | 58.4 |
| 5.6 | 0.046 | 0.027 | 0.151 | 0.002 | 0.092 | 0.002 | 0.211 | 1030 | 37.8 |
| 5.8 | 0.035 | 0.032 | 0.113 | 0.002 | 0.133 | 0.001 | 0.040 | 540 | 21.8 |
| 6.0 | 0.033 | 0.023 | 0.060 | 0.001 | 0.092 | 0.001 | 0.011 | 281 | 12.9 |
| 6.2 | 0.031 | 0.014 | 0.024 | 0.000 | 0.055 | 0.001 | 0.004 | 159 | 8.14 |
| 6.4 | 0.025 | 0.009 | 0.010 | 0.000 | 0.035 | 0.001 | 0.002 | 101 | 5.65 |
| 6.6 | 0.027 | 0.007 | 0.006 | 0.000 | 0.031 | 0.001 | 0.001 | 74.6 | 4.4 |
| 6.8 | 0.025 | 0.006 | 0.004 | 0.000 | 0.026 | 0.001 | 0.001 | 58.1 | 3.55 |
| 7.0 | 0.016 | 0.003 | 0.002 | 0.000 | 0.015 | 0.000 | 0.000 | 45.4 | 2.85 |
| 7.2 | 0.021 | 0.003 | 0.001 | 0.000 | 0.018 | 0.000 | 0.000 | 37.8 | 2.44 |
| 7.4 | 0.017 | 0.002 | 0.001 | 0.000 | 0.013 | 0.000 | 0.000 | 30.8 | 2.02 |
| 7.6 | 0.012 | 0.001 | 0.000 | 0.000 | 0.009 | 0.000 | 0.000 | 22.8 | 1.52 |
| 7.8 | 0.010 | 0.000 | 0.000 | 0.000 | 0.007 | 0.000 | 0.000 | 15.7 | 1.06 |
| 8.0 | 0.005 | 0.000 | 0.000 | 0.000 | 0.003 | 0.000 | 0.000 | 9 | 0.613 |
| 30.6 | 0.000 | 0.016 | 0.000 | 0.000 | 0.000 | 0.000 | 0.000 | 283 | 9.71 |
| 30.8 | 0.000 | 0.233 | 0.000 | 0.001 | 0.000 | 0.000 | 0.000 | 816 | 28 |
| 31.0 | 0.000 | 0.740 | 0.001 | 0.001 | 0.000 | 0.000 | 0.000 | 1430 | 49.2 |
| 31.2 | 0.001 | 0.694 | 0.001 | 0.001 | 0.000 | 0.000 | 0.000 | 1850 | 63.3 |
| 31.4 | 0.001 | 0.657 | 0.002 | 0.001 | 0.000 | 0.000 | 0.000 | 2680 | 91.8 |
| 31.6 | 0.001 | 1.245 | 0.002 | 0.000 | 0.000 | 0.000 | 0.000 | 5140 | 176 |
| 31.8 | 0.001 | 4.189 | 0.003 | 0.000 | 0.000 | 0.000 | 0.001 | 8560 | 293 |
| 32.0 | 0.001 | 4.795 | 0.003 | 0.000 | 0.000 | 0.001 | 0.001 | 9950 | 341 |
| 32.2 | 0.001 | 3.225 | 0.002 | 0.000 | 0.001 | 0.001 | 0.001 | 8460 | 290 |
| 32.4 | 0.002 | 2.352 | 0.003 | 0.000 | 0.001 | 0.001 | 0.000 | 5810 | 199 |
| 32.6 | 0.001 | 0.913 | 0.002 | 0.000 | 0.000 | 0.000 | 0.000 | 3470 | 119 |
| 32.8 | 0.001 | 0.658 | 0.002 | 0.001 | 0.000 | 0.000 | 0.000 | 2230 | 76.4 |
| 33.0 | 0.001 | 0.784 | 0.001 | 0.002 | 0.000 | 0.000 | 0.000 | 1850 | 63.5 |
| 33.2 | 0.000 | 0.732 | 0.001 | 0.002 | 0.000 | 0.000 | 0.000 | 1460 | 50.2 |
| 33.4 | 0.000 | 0.211 | 0.000 | 0.001 | 0.000 | 0.000 | 0.000 | 802 | 27.5 |
| 33.6 | 0.000 | 0.013 | 0.000 | 0.000 | 0.000 | 0.000 | 0.000 | 267 | 9.15 |

The peaks at 1.5 keV are below. A peak's place in LAK is the energy that has the same share of the electrons above it.

| Phase | Binding energy (eV) | In LAK (eV) | Height (b/eV per atom) | Made of |
| --- | --- | --- | --- | --- |
| Nb3Pt | 2.0 ± 0.1 | 2.1 | 1090 | Nb d 57%, Pt d 26% |
| Nb3Pt | 4.6 ± 0.1 | 4.7 | 3420 | Pt d 91% |
| Nb3Pt | 32.0 ± 0.4 | 32.4 | 9950 | Nb p 100% |

### NbPt, a competing phase

In r²SCAN, on a 13×13×9 mesh, the Fermi level is at 11.5933 eV. The settings and the last cycles are below, and then, as a sample of VASP's projections, those of the highest filled band at the first k-point. The atoms are 1 Nb, 1 Pt, in that order.

```
ENCUT = 500
ISMEAR = 0
SIGMA = 0.1
METAGGA = R2SCAN
LORBIT = 1
RWIGS = 1.45 1.36

       N       E                     dE             d eps       ncg     rms          rms(c)
DAV:  12    -0.789638238748E+02   -0.26058E-05   -0.82148E-07  4592   0.914E-03    0.398E-02
DAV:  13    -0.789638258072E+02   -0.19324E-05   -0.43425E-07  4200   0.743E-03
   1 F= -.78963826E+02 E0= -.78962000E+02  d E =-.365092E-02

band    15 # energy    9.94878244 # occ.  2.00000000
ion      s     py     pz     px    dxy    dyz    dz2    dxz  x2-y2  fy3x2   fxyz   fyz2    fz3   fxz2   fzx2    fx3    tot
    1  0.000  0.000  0.000  0.000  0.016  0.000  0.000  0.000  0.000  0.000  0.000  0.000  0.000  0.000  0.000  0.000  0.016
    2  0.000  0.000  0.000  0.000  0.927  0.000  0.000  0.000  0.000  0.000  0.000  0.000  0.000  0.000  0.000  0.000  0.927
tot    0.000  0.000  0.000  0.000  0.943  0.000  0.000  0.000  0.000  0.000  0.000  0.000  0.000  0.000  0.000  0.000  0.943
```

In LAK, on a 13×13×9 mesh, the Fermi level is at 11.8581 eV. The settings and the last cycles are below, and then, as a sample of VASP's projections, those of the highest filled band at the first k-point. The atoms are 1 Nb, 1 Pt, in that order.

```
ENCUT = 500
ISMEAR = 0
SIGMA = 0.1
METAGGA = LAK
LORBIT = 1
RWIGS = 1.45 1.36

       N       E                     dE             d eps       ncg     rms          rms(c)
DAV:   9     0.664471775557E+02   -0.51932E-05   -0.73011E-06  7600   0.243E-02    0.347E-02
DAV:  10     0.664471775163E+02   -0.39408E-07   -0.75763E-07  5019   0.943E-03
   1 F= 0.66447178E+02 E0= 0.66448860E+02  d E =-.336514E-02

band    15 # energy   10.14497990 # occ.  2.00000000
ion      s     py     pz     px    dxy    dyz    dz2    dxz  x2-y2  fy3x2   fxyz   fyz2    fz3   fxz2   fzx2    fx3    tot
    1  0.000  0.000  0.000  0.000  0.015  0.000  0.000  0.000  0.000  0.000  0.000  0.000  0.000  0.000  0.000  0.000  0.015
    2  0.000  0.000  0.000  0.000  0.929  0.000  0.000  0.000  0.000  0.000  0.000  0.000  0.000  0.000  0.000  0.000  0.929
tot    0.000  0.000  0.000  0.000  0.944  0.000  0.000  0.000  0.000  0.000  0.000  0.000  0.000  0.000  0.000  0.000  0.944
```

The filled states of r²SCAN, per eV and atom, summed from VASP's projections with a Gaussian of standard deviation 0.15 eV, and the two spectra in barns per eV and atom, are below. Rows with next to no filled states are left out.

| Binding energy (eV) | Nb s | Nb p | Nb d | Nb f | Pt s | Pt p | Pt d | Pt f | At 1.5 keV | At 6 keV |
| --- | --- | --- | --- | --- | --- | --- | --- | --- | --- | --- |
| -0.4 | 0.000 | 0.000 | 0.001 | 0.000 | 0.000 | 0.000 | 0.001 | 0.000 | 31.9 | 0.954 |
| -0.2 | 0.000 | 0.002 | 0.014 | 0.000 | 0.000 | 0.002 | 0.015 | 0.000 | 115 | 3.3 |
| 0.0 | 0.001 | 0.009 | 0.091 | 0.002 | 0.001 | 0.010 | 0.051 | 0.001 | 286 | 7.81 |
| 0.2 | 0.004 | 0.019 | 0.299 | 0.006 | 0.002 | 0.026 | 0.098 | 0.002 | 499 | 13.3 |
| 0.4 | 0.007 | 0.024 | 0.400 | 0.007 | 0.003 | 0.035 | 0.129 | 0.003 | 648 | 17.5 |
| 0.6 | 0.006 | 0.028 | 0.323 | 0.006 | 0.003 | 0.042 | 0.125 | 0.003 | 698 | 19.5 |
| 0.8 | 0.007 | 0.026 | 0.307 | 0.006 | 0.004 | 0.051 | 0.136 | 0.003 | 724 | 20.7 |
| 1.0 | 0.012 | 0.026 | 0.367 | 0.006 | 0.004 | 0.050 | 0.125 | 0.003 | 794 | 22.6 |
| 1.2 | 0.019 | 0.033 | 0.468 | 0.007 | 0.006 | 0.063 | 0.153 | 0.004 | 923 | 26.5 |
| 1.4 | 0.021 | 0.034 | 0.486 | 0.006 | 0.008 | 0.069 | 0.212 | 0.005 | 1060 | 31.1 |
| 1.6 | 0.021 | 0.025 | 0.464 | 0.006 | 0.007 | 0.054 | 0.275 | 0.004 | 1150 | 34.7 |
| 1.8 | 0.022 | 0.021 | 0.354 | 0.005 | 0.006 | 0.044 | 0.307 | 0.004 | 1170 | 36.7 |
| 2.0 | 0.022 | 0.022 | 0.275 | 0.004 | 0.008 | 0.048 | 0.309 | 0.003 | 1160 | 38.1 |
| 2.2 | 0.017 | 0.022 | 0.213 | 0.004 | 0.013 | 0.054 | 0.340 | 0.003 | 1180 | 40.2 |
| 2.4 | 0.017 | 0.018 | 0.159 | 0.004 | 0.015 | 0.049 | 0.374 | 0.003 | 1250 | 43.8 |
| 2.6 | 0.013 | 0.012 | 0.106 | 0.005 | 0.011 | 0.032 | 0.449 | 0.002 | 1450 | 51.4 |
| 2.8 | 0.008 | 0.010 | 0.086 | 0.005 | 0.012 | 0.022 | 0.624 | 0.003 | 1850 | 65.5 |
| 3.0 | 0.007 | 0.013 | 0.102 | 0.006 | 0.017 | 0.024 | 0.916 | 0.004 | 2310 | 81.7 |
| 3.2 | 0.007 | 0.016 | 0.142 | 0.007 | 0.018 | 0.027 | 1.068 | 0.004 | 2480 | 87.4 |
| 3.4 | 0.004 | 0.015 | 0.120 | 0.005 | 0.013 | 0.024 | 0.772 | 0.003 | 2260 | 79.6 |
| 3.6 | 0.005 | 0.020 | 0.074 | 0.005 | 0.012 | 0.021 | 0.655 | 0.003 | 2030 | 72 |
| 3.8 | 0.006 | 0.026 | 0.071 | 0.006 | 0.018 | 0.024 | 0.731 | 0.003 | 2040 | 72.8 |
| 4.0 | 0.006 | 0.028 | 0.085 | 0.007 | 0.026 | 0.029 | 0.798 | 0.003 | 2180 | 77.8 |
| 4.2 | 0.005 | 0.027 | 0.102 | 0.008 | 0.026 | 0.025 | 0.848 | 0.003 | 2290 | 81.5 |
| 4.4 | 0.005 | 0.026 | 0.112 | 0.007 | 0.019 | 0.020 | 0.855 | 0.003 | 2330 | 82.4 |
| 4.6 | 0.007 | 0.031 | 0.113 | 0.007 | 0.017 | 0.023 | 0.834 | 0.002 | 2320 | 81.8 |
| 4.8 | 0.012 | 0.032 | 0.118 | 0.007 | 0.019 | 0.025 | 0.817 | 0.002 | 2290 | 80.9 |
| 5.0 | 0.026 | 0.031 | 0.113 | 0.006 | 0.014 | 0.024 | 0.788 | 0.002 | 2300 | 81.3 |
| 5.2 | 0.038 | 0.031 | 0.134 | 0.006 | 0.018 | 0.023 | 0.827 | 0.002 | 2380 | 84.3 |
| 5.4 | 0.043 | 0.032 | 0.176 | 0.006 | 0.038 | 0.022 | 0.887 | 0.002 | 2480 | 88.2 |
| 5.6 | 0.050 | 0.026 | 0.191 | 0.006 | 0.055 | 0.023 | 0.881 | 0.002 | 2500 | 89.2 |
| 5.8 | 0.054 | 0.022 | 0.183 | 0.005 | 0.053 | 0.020 | 0.867 | 0.002 | 2360 | 84.5 |
| 6.0 | 0.047 | 0.018 | 0.144 | 0.004 | 0.056 | 0.016 | 0.712 | 0.001 | 2030 | 73.1 |
| 6.2 | 0.037 | 0.014 | 0.118 | 0.002 | 0.070 | 0.013 | 0.528 | 0.001 | 1560 | 57.3 |
| 6.4 | 0.026 | 0.012 | 0.086 | 0.001 | 0.085 | 0.012 | 0.324 | 0.001 | 1080 | 40.9 |
| 6.6 | 0.018 | 0.010 | 0.044 | 0.001 | 0.073 | 0.009 | 0.166 | 0.000 | 706 | 27.8 |
| 6.8 | 0.013 | 0.009 | 0.038 | 0.001 | 0.079 | 0.006 | 0.117 | 0.000 | 495 | 20.6 |
| 7.0 | 0.015 | 0.011 | 0.040 | 0.001 | 0.102 | 0.006 | 0.102 | 0.000 | 383 | 16.8 |
| 7.2 | 0.014 | 0.010 | 0.021 | 0.000 | 0.081 | 0.005 | 0.057 | 0.000 | 275 | 12.8 |
| 7.4 | 0.011 | 0.007 | 0.007 | 0.000 | 0.052 | 0.004 | 0.022 | 0.000 | 177 | 8.89 |
| 7.6 | 0.012 | 0.006 | 0.004 | 0.000 | 0.050 | 0.003 | 0.014 | 0.000 | 119 | 6.49 |
| 7.8 | 0.013 | 0.005 | 0.002 | 0.000 | 0.043 | 0.003 | 0.010 | 0.000 | 89.3 | 5.18 |
| 8.0 | 0.011 | 0.003 | 0.002 | 0.000 | 0.036 | 0.002 | 0.006 | 0.000 | 68 | 4.1 |
| 8.2 | 0.008 | 0.002 | 0.001 | 0.000 | 0.024 | 0.001 | 0.003 | 0.000 | 51.7 | 3.22 |
| 8.4 | 0.010 | 0.001 | 0.001 | 0.000 | 0.025 | 0.001 | 0.002 | 0.000 | 42.2 | 2.71 |
| 8.6 | 0.009 | 0.001 | 0.001 | 0.000 | 0.023 | 0.001 | 0.002 | 0.000 | 34.9 | 2.29 |
| 8.8 | 0.006 | 0.001 | 0.000 | 0.000 | 0.015 | 0.000 | 0.001 | 0.000 | 26.4 | 1.76 |
| 9.0 | 0.005 | 0.000 | 0.000 | 0.000 | 0.013 | 0.000 | 0.001 | 0.000 | 18.7 | 1.26 |
| 9.2 | 0.003 | 0.000 | 0.000 | 0.000 | 0.008 | 0.000 | 0.000 | 0.000 | 11.5 | 0.786 |
| 9.4 | 0.001 | 0.000 | 0.000 | 0.000 | 0.002 | 0.000 | 0.000 | 0.000 | 5.29 | 0.363 |
| 31.0 | 0.000 | 0.002 | 0.000 | 0.000 | 0.000 | 0.000 | 0.000 | 0.000 | 165 | 5.67 |
| 31.2 | 0.000 | 0.072 | 0.000 | 0.000 | 0.000 | 0.000 | 0.000 | 0.000 | 713 | 24.5 |
| 31.4 | 0.000 | 0.646 | 0.000 | 0.000 | 0.000 | 0.000 | 0.000 | 0.000 | 1830 | 62.7 |
| 31.6 | 0.000 | 1.449 | 0.001 | 0.001 | 0.000 | 0.000 | 0.000 | 0.000 | 3040 | 104 |
| 31.8 | 0.001 | 1.388 | 0.001 | 0.000 | 0.000 | 0.000 | 0.000 | 0.000 | 4050 | 139 |
| 32.0 | 0.001 | 1.834 | 0.002 | 0.000 | 0.000 | 0.001 | 0.001 | 0.000 | 5390 | 185 |
| 32.2 | 0.001 | 3.241 | 0.002 | 0.000 | 0.001 | 0.002 | 0.002 | 0.001 | 6650 | 228 |
| 32.4 | 0.001 | 2.831 | 0.002 | 0.001 | 0.001 | 0.002 | 0.002 | 0.000 | 6380 | 219 |
| 32.6 | 0.000 | 1.781 | 0.001 | 0.001 | 0.001 | 0.001 | 0.001 | 0.000 | 4630 | 159 |
| 32.8 | 0.000 | 0.891 | 0.000 | 0.001 | 0.000 | 0.001 | 0.000 | 0.000 | 2570 | 88.1 |
| 33.0 | 0.000 | 0.153 | 0.000 | 0.000 | 0.000 | 0.000 | 0.000 | 0.000 | 1020 | 35.1 |
| 33.2 | 0.000 | 0.006 | 0.000 | 0.000 | 0.000 | 0.000 | 0.000 | 0.000 | 263 | 9.04 |

The peaks at 1.5 keV are below. A peak's place in LAK is the energy that has the same share of the electrons above it.

| Phase | Binding energy (eV) | In LAK (eV) | Height (b/eV per atom) | Made of |
| --- | --- | --- | --- | --- |
| NbPt | 3.2 ± 0.1 | 3.3 | 2480 | Pt d 93% |
| NbPt | 5.5 ± 0.1 | 5.6 | 2510 | Pt d 88% |
| NbPt | 32.3 ± 0.4 | 32.7 | 6750 | Nb p 100% |

### Sr3Pt2, a competing phase

In r²SCAN, on a 5×5×5 mesh, the Fermi level is at 5.1005 eV. The settings and the last cycles are below, and then, as a sample of VASP's projections, those of the highest filled band at the first k-point. The atoms are 9 Sr, 6 Pt, in that order.

```
ENCUT = 500
ISMEAR = 0
SIGMA = 0.1
METAGGA = R2SCAN
LORBIT = 1
RWIGS = 1.45 1.36

       N       E                     dE             d eps       ncg     rms          rms(c)
DAV:   7    -0.499017633041E+03   -0.37616E-04   -0.20630E-05  3444   0.205E-02    0.998E-02
DAV:   8    -0.499017643356E+03   -0.10315E-04   -0.54355E-06  3220   0.958E-03
   1 F= -.49901764E+03 E0= -.49900140E+03  d E =-.324899E-01

band    98 # energy    4.75617921 # occ.  1.99999888
ion      s     py     pz     px    dxy    dyz    dz2    dxz  x2-y2  fy3x2   fxyz   fyz2    fz3   fxz2   fzx2    fx3    tot
    1  0.000  0.000  0.000  0.000  0.000  0.000  0.006  0.000  0.000  0.000  0.000  0.000  0.000  0.000  0.000  0.000  0.007
    2  0.002  0.000  0.003  0.000  0.000  0.000  0.003  0.000  0.000  0.000  0.000  0.000  0.000  0.000  0.000  0.000  0.008
    3  0.002  0.000  0.003  0.000  0.000  0.000  0.003  0.000  0.000  0.000  0.000  0.000  0.000  0.000  0.000  0.000  0.008
    4  0.003  0.004  0.001  0.001  0.000  0.004  0.000  0.002  0.000  0.000  0.000  0.000  0.000  0.000  0.000  0.000  0.017
    5  0.003  0.004  0.001  0.002  0.000  0.006  0.000  0.001  0.000  0.000  0.000  0.000  0.000  0.000  0.000  0.000  0.017
    6  0.003  0.000  0.001  0.005  0.000  0.000  0.000  0.007  0.000  0.000  0.000  0.000  0.000  0.000  0.000  0.000  0.017
    7  0.003  0.004  0.001  0.001  0.000  0.004  0.000  0.002  0.000  0.000  0.000  0.000  0.000  0.000  0.000  0.000  0.017
    8  0.003  0.004  0.001  0.002  0.000  0.006  0.000  0.001  0.000  0.000  0.000  0.000  0.000  0.000  0.000  0.000  0.017
    9  0.003  0.000  0.001  0.005  0.000  0.000  0.000  0.007  0.000  0.000  0.000  0.000  0.000  0.000  0.000  0.000  0.017
   10  0.005  0.002  0.005  0.000  0.007  0.003  0.001  0.006  0.006  0.000  0.000  0.000  0.000  0.000  0.000  0.000  0.034
   11  0.005  0.000  0.005  0.002  0.001  0.002  0.001  0.007  0.012  0.000  0.000  0.000  0.000  0.000  0.000  0.000  0.034
   12  0.005  0.002  0.005  0.001  0.012  0.009  0.001  0.000  0.001  0.000  0.000  0.000  0.000  0.000  0.000  0.000  0.034
   13  0.005  0.002  0.005  0.000  0.007  0.003  0.001  0.006  0.006  0.000  0.000  0.000  0.000  0.000  0.000  0.000  0.034
   14  0.005  0.000  0.005  0.002  0.001  0.002  0.001  0.007  0.012  0.000  0.000  0.000  0.000  0.000  0.000  0.000  0.034
   15  0.005  0.002  0.005  0.001  0.012  0.009  0.001  0.000  0.001  0.000  0.000  0.000  0.000  0.000  0.000  0.000  0.034
tot    0.052  0.024  0.043  0.024  0.039  0.046  0.016  0.046  0.039  0.000  0.000  0.000  0.000  0.000  0.000  0.001  0.329
```

In LAK, on a 5×5×5 mesh, the Fermi level is at 5.4089 eV. The settings and the last cycles are below, and then, as a sample of VASP's projections, those of the highest filled band at the first k-point. The atoms are 9 Sr, 6 Pt, in that order.

```
ENCUT = 500
ISMEAR = 0
SIGMA = 0.1
METAGGA = LAK
LORBIT = 1
RWIGS = 1.45 1.36

       N       E                     dE             d eps       ncg     rms          rms(c)
DAV:  17     0.445233983634E+03    0.21938E-04   -0.14762E-04  5171   0.743E-02    0.152E-01
DAV:  18     0.445233983907E+03    0.27342E-06   -0.37926E-05  4098   0.267E-02
   1 F= 0.44523398E+03 E0= 0.44525067E+03  d E =-.333729E-01

band    98 # energy    4.98169862 # occ.  2.00000000
ion      s     py     pz     px    dxy    dyz    dz2    dxz  x2-y2  fy3x2   fxyz   fyz2    fz3   fxz2   fzx2    fx3    tot
    1  0.000  0.000  0.000  0.000  0.000  0.000  0.006  0.000  0.000  0.000  0.000  0.000  0.000  0.000  0.000  0.000  0.006
    2  0.002  0.000  0.003  0.000  0.000  0.000  0.002  0.000  0.000  0.000  0.000  0.000  0.000  0.000  0.000  0.000  0.007
    3  0.002  0.000  0.003  0.000  0.000  0.000  0.002  0.000  0.000  0.000  0.000  0.000  0.000  0.000  0.000  0.000  0.007
    4  0.003  0.005  0.001  0.001  0.000  0.004  0.000  0.002  0.000  0.000  0.000  0.000  0.000  0.000  0.000  0.000  0.016
    5  0.003  0.004  0.001  0.002  0.000  0.005  0.000  0.001  0.000  0.000  0.000  0.000  0.000  0.000  0.000  0.000  0.016
    6  0.003  0.000  0.001  0.006  0.000  0.000  0.000  0.006  0.000  0.000  0.000  0.000  0.000  0.000  0.000  0.000  0.016
    7  0.003  0.005  0.001  0.001  0.000  0.004  0.000  0.002  0.000  0.000  0.000  0.000  0.000  0.000  0.000  0.000  0.016
    8  0.003  0.004  0.001  0.002  0.000  0.005  0.000  0.001  0.000  0.000  0.000  0.000  0.000  0.000  0.000  0.000  0.016
    9  0.003  0.000  0.001  0.006  0.000  0.000  0.000  0.006  0.000  0.000  0.000  0.000  0.000  0.000  0.000  0.000  0.016
   10  0.005  0.002  0.004  0.000  0.008  0.002  0.001  0.006  0.006  0.000  0.000  0.000  0.000  0.000  0.000  0.000  0.034
   11  0.005  0.000  0.004  0.002  0.001  0.002  0.001  0.006  0.013  0.000  0.000  0.000  0.000  0.000  0.000  0.000  0.034
   12  0.005  0.001  0.004  0.001  0.013  0.008  0.001  0.000  0.001  0.000  0.000  0.000  0.000  0.000  0.000  0.000  0.034
   13  0.005  0.002  0.004  0.000  0.008  0.002  0.001  0.006  0.006  0.000  0.000  0.000  0.000  0.000  0.000  0.000  0.034
   14  0.005  0.000  0.004  0.002  0.001  0.002  0.001  0.006  0.013  0.000  0.000  0.000  0.000  0.000  0.000  0.000  0.034
   15  0.005  0.001  0.004  0.001  0.013  0.008  0.001  0.000  0.001  0.000  0.000  0.000  0.000  0.000  0.000  0.000  0.034
tot    0.052  0.024  0.036  0.024  0.043  0.043  0.016  0.043  0.043  0.000  0.000  0.000  0.000  0.000  0.000  0.001  0.323
```

The filled states of r²SCAN, per eV and atom, summed from VASP's projections with a Gaussian of standard deviation 0.15 eV, and the two spectra in barns per eV and atom, are below. Rows with next to no filled states are left out.

| Binding energy (eV) | Sr s | Sr p | Sr d | Pt s | Pt p | Pt d | At 1.5 keV | At 6 keV |
| --- | --- | --- | --- | --- | --- | --- | --- | --- |
| -0.4 | 0.000 | 0.000 | 0.000 | 0.000 | 0.000 | 0.000 | 13.3 | 0.566 |
| -0.2 | 0.002 | 0.001 | 0.005 | 0.001 | 0.003 | 0.005 | 45.7 | 1.94 |
| 0.0 | 0.007 | 0.005 | 0.019 | 0.005 | 0.013 | 0.020 | 103 | 4.34 |
| 0.2 | 0.013 | 0.010 | 0.032 | 0.009 | 0.022 | 0.038 | 163 | 6.87 |
| 0.4 | 0.015 | 0.011 | 0.032 | 0.011 | 0.024 | 0.048 | 200 | 8.41 |
| 0.6 | 0.015 | 0.011 | 0.027 | 0.011 | 0.021 | 0.050 | 208 | 8.72 |
| 0.8 | 0.015 | 0.010 | 0.023 | 0.011 | 0.019 | 0.053 | 193 | 8.02 |
| 1.0 | 0.009 | 0.006 | 0.013 | 0.006 | 0.011 | 0.033 | 193 | 7.76 |
| 1.2 | 0.002 | 0.002 | 0.005 | 0.007 | 0.004 | 0.042 | 326 | 12.5 |
| 1.4 | 0.003 | 0.008 | 0.017 | 0.032 | 0.010 | 0.223 | 661 | 24.9 |
| 1.6 | 0.008 | 0.012 | 0.025 | 0.045 | 0.017 | 0.420 | 1110 | 40.9 |
| 1.8 | 0.007 | 0.008 | 0.017 | 0.021 | 0.011 | 0.452 | 1750 | 63.7 |
| 2.0 | 0.005 | 0.010 | 0.020 | 0.008 | 0.006 | 1.085 | 2770 | 99.3 |
| 2.2 | 0.007 | 0.014 | 0.030 | 0.012 | 0.006 | 1.652 | 3750 | 134 |
| 2.4 | 0.005 | 0.016 | 0.031 | 0.027 | 0.004 | 1.555 | 4430 | 159 |
| 2.6 | 0.006 | 0.026 | 0.055 | 0.053 | 0.004 | 2.079 | 4920 | 177 |
| 2.8 | 0.010 | 0.028 | 0.068 | 0.066 | 0.004 | 2.000 | 4990 | 180 |
| 3.0 | 0.014 | 0.030 | 0.066 | 0.074 | 0.005 | 1.667 | 4680 | 169 |
| 3.2 | 0.022 | 0.031 | 0.072 | 0.077 | 0.007 | 1.751 | 4120 | 150 |
| 3.4 | 0.027 | 0.022 | 0.060 | 0.095 | 0.008 | 1.261 | 3050 | 112 |
| 3.6 | 0.015 | 0.011 | 0.027 | 0.070 | 0.004 | 0.419 | 1640 | 61.1 |
| 3.8 | 0.004 | 0.003 | 0.005 | 0.021 | 0.001 | 0.057 | 639 | 24.6 |
| 4.0 | 0.001 | 0.004 | 0.004 | 0.031 | 0.001 | 0.030 | 291 | 12.6 |
| 4.2 | 0.004 | 0.014 | 0.013 | 0.108 | 0.004 | 0.088 | 289 | 13.7 |
| 4.4 | 0.008 | 0.015 | 0.012 | 0.122 | 0.005 | 0.078 | 291 | 14.3 |
| 4.6 | 0.009 | 0.009 | 0.005 | 0.079 | 0.003 | 0.031 | 213 | 11 |
| 4.8 | 0.008 | 0.006 | 0.002 | 0.053 | 0.002 | 0.012 | 132 | 7.29 |
| 5.0 | 0.009 | 0.004 | 0.001 | 0.046 | 0.001 | 0.006 | 84.4 | 5.02 |
| 5.2 | 0.008 | 0.003 | 0.001 | 0.035 | 0.001 | 0.003 | 56.6 | 3.53 |
| 5.4 | 0.005 | 0.001 | 0.000 | 0.020 | 0.000 | 0.001 | 34.8 | 2.25 |
| 5.6 | 0.003 | 0.000 | 0.000 | 0.010 | 0.000 | 0.001 | 17.9 | 1.19 |
| 17.4 | 0.000 | 0.003 | 0.000 | 0.000 | 0.000 | 0.000 | 278 | 8.52 |
| 17.6 | 0.000 | 0.151 | 0.000 | 0.000 | 0.000 | 0.000 | 1310 | 40 |
| 17.8 | 0.000 | 1.598 | 0.000 | 0.000 | 0.000 | 0.001 | 3690 | 113 |
| 18.0 | 0.000 | 4.478 | 0.000 | 0.001 | 0.001 | 0.003 | 6560 | 201 |
| 18.2 | 0.000 | 5.710 | 0.000 | 0.003 | 0.002 | 0.003 | 7570 | 232 |
| 18.4 | 0.000 | 3.569 | 0.000 | 0.003 | 0.002 | 0.001 | 5690 | 175 |
| 18.6 | 0.000 | 0.792 | 0.000 | 0.001 | 0.000 | 0.000 | 2720 | 83.4 |
| 18.8 | 0.000 | 0.046 | 0.000 | 0.000 | 0.000 | 0.000 | 796 | 24.4 |
| 19.0 | 0.000 | 0.001 | 0.000 | 0.000 | 0.000 | 0.000 | 139 | 4.26 |

The peaks at 1.5 keV are below. A peak's place in LAK is the energy that has the same share of the electrons above it.

| Phase | Binding energy (eV) | In LAK (eV) | Height (b/eV per atom) | Made of |
| --- | --- | --- | --- | --- |
| Sr3Pt2 | 2.7 ± 0.1 | 2.8 | 5020 | Pt d 97% |
| Sr3Pt2 | 18.2 ± 0.4 | 18.6 | 7570 | Sr p 100% |

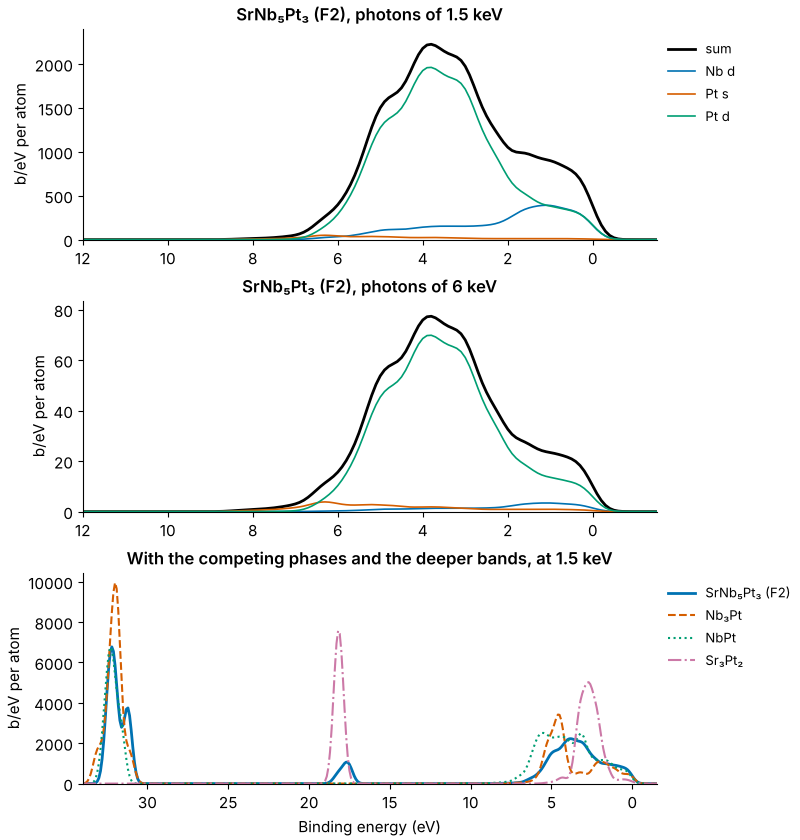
The valence photoemission of SrNb5Pt3 (F2) in r²SCAN without spin–orbit coupling, by orbital at two photon energies, and beside its competing phases. Each crystal's energies are counted from its own valence top, or Fermi level if it has no gap, and lines are drawn 0.6 eV wide. The first two panels are scaled to the upper band, so a deeper peak may run off them.


Each is the whole time from the start to the converged result. Like runs can differ several times over from one machine to another.

```
```

## Surface energies, cleavage and equilibrium shape of SrNb₅Pt₃, polymorph F2

### Set-up

The slabs are cut from F2-1, the ordering of polymorph F2 that stands for the most weight at 300 K, 99%. Miller indices refer to the conventional Pma2 cell with a = 4.675, b = 4.813 and c = 29.718 Å, α = 90.0°, β = 90.0° and γ = 90.0°.

A face's energy γ is what it costs to make a unit of its area, found from a slab with two faces: γ = (E_slab − N e_crystal)/2A, where the slab has N atoms and A is the area of one side. It sets which faces a crystal shows, where it cleaves, and how much small particles or thin films pay for their surface.

The many faces and cuts are ranked first in PET-MAD, an open machine-learned potential trained on r²SCAN, with the D3 dispersion correction added. D3 alone treats Pt as Au. The faces tried are the lattice's densest planes and those whose planes of atoms lie furthest apart. Each is cut between every two planes of atoms, through a plane whose atoms can be shared between the two sides, and along the path that breaks the weakest bonds, which needn't be flat. Every slab has the crystal's own composition. The lowest cuts are relaxed with their middle held, first in their own symmetry and then after a random shake of 0.1 Å.

### The ranking in PET-MAD

| Face | Spacing of lattice planes (Å) | Widest empty space between planes of atoms (Å) | Faces of its kind, with their opposites |
| --- | --- | --- | --- |
| (001) | 29.72 | 2.34 | 2 |
| (010) | 4.81 | 1.82 | 2 |
| (011) | 4.75 | 0.30 | 4 |
| (100) | 4.67 | 2.34 | 2 |
| (101) | 4.62 | 0.24 | 4 |
| (012) | 4.58 | 0.48 | 4 |
| (102) | 4.46 | 0.37 | 4 |
| (013) | 4.33 | 0.35 | 4 |
| (103) | 4.23 | 0.25 | 4 |
| (014) | 4.04 | 0.30 | 4 |
| (110) | 3.35 | 1.26 | 4 |
| (120) | 2.14 | 1.03 | 4 |

For the cuts that were relaxed the program returned the following, with energies in J/m². Each relaxation has at most 90 steps, and a shake is kept only if it gains over 0.02 J/m² and 4%. A result is rejected if an atom moves over 3 Å, atoms come too close, the slab swells by 2.4 Å or its surface energy falls below −0.03 J/m², which may also drop a real reconstruction. Broken bonds are counted for one surface cell, whose area is given. A bond's cutoff is put in the widest gap among that pair's distances in the crystal, between 1.15 and 1.4 times the shortest, which gives 3.67 Å for Nb–Nb, 3.44 Å for Nb–Pt, 3.53 Å for Pt–Pt, 3.88 Å for Pt–Sr and 4.29 Å for Sr–Sr.

| Face | Atoms | Area (Å²) | Like sides | Broken bonds | Largest move (Å) | As cut | Relaxed | Shaken |
| --- | --- | --- | --- | --- | --- | --- | --- | --- |
| (001) | 72 | 45.0 | no | 10 Sr–Sr, 16 Pt–Sr | 0.71 | 1.300 | 1.144 | 1.145 |
| (001) | 36 | 22.5 | no | 5 Sr–Sr, 8 Pt–Sr | 0.71 | 1.300 | 1.144 | 1.144 |
| (001) | 72 | 45.0 | no | 16 Pt–Sr, 10 Sr–Sr | 0.72 | 1.292 | 1.147 | 1.147 |
| (001) | 36 | 22.5 | no | 8 Pt–Sr, 5 Sr–Sr | 0.72 | 1.292 | 1.147 | 1.147 |
| (001) | 36 | 22.5 | no | 8 Pt–Sr | 0.20 | 1.721 | 1.641 | 1.641 |
| (010) | 72 | 138.9 | yes | 16 Nb–Pt, 12 Pt–Pt, 30 Nb–Nb, 4 Sr–Sr, 8 Pt–Sr | 0.43 | 2.160 | 2.001 | 2.001 |
| (010) | 72 | 138.9 | yes | 16 Nb–Pt, 32 Nb–Nb, 6 Pt–Pt, 8 Pt–Sr, 4 Sr–Sr | 0.45 | 2.203 | 2.017 | 2.017 |
| (100) | 72 | 143.0 | yes | 4 Sr–Sr, 8 Pt–Sr, 31 Nb–Nb, 16 Nb–Pt, 9 Pt–Pt | 0.44 | 2.180 | 2.028 | 2.028 |
| (011) | 72 | 140.7 | no | 16 Nb–Pt, 12 Pt–Pt, 12 Pt–Sr, 30 Nb–Nb, 4 Sr–Sr | 0.55 | 2.254 | 2.093 | 2.093 |
| (011) | 72 | 140.7 | no | 12 Pt–Sr, 16 Nb–Pt, 6 Pt–Pt, 32 Nb–Nb, 4 Sr–Sr | 0.53 | 2.287 | 2.103 | 2.103 |
| (101) | 72 | 144.8 | no | 12 Pt–Sr, 16 Nb–Pt, 9 Pt–Pt, 31 Nb–Nb, 4 Sr–Sr | 0.56 | 2.266 | 2.110 | 2.110 |
| (010) | 72 | 138.9 | no | 12 Pt–Sr, 12 Pt–Pt, 4 Sr–Sr, 16 Nb–Pt, 30 Nb–Nb | 0.60 | 2.286 | 2.115 | 2.115 |
| (011) | 72 | 140.7 | no | 19 Nb–Pt, 10 Pt–Pt, 10 Pt–Sr, 31 Nb–Nb, 4 Sr–Sr | 0.53 | 2.308 | 2.121 | 2.121 |
| (011) | 72 | 140.7 | no | 10 Pt–Sr, 19 Nb–Pt, 6 Pt–Pt, 33 Nb–Nb, 4 Sr–Sr | 0.51 | 2.333 | 2.128 | 2.128 |
| (101) | 144 | 289.6 | no | 38 Nb–Pt, 18 Pt–Pt, 20 Pt–Sr, 64 Nb–Nb, 8 Sr–Sr | 0.53 | 2.322 | 2.136 | 2.136 |
| (101) | 72 | 144.8 | no | 19 Nb–Pt, 9 Pt–Pt, 10 Pt–Sr, 32 Nb–Nb, 4 Sr–Sr | 0.53 | 2.322 | 2.136 | 2.136 |
| (101) | 72 | 144.8 | no | 19 Nb–Pt, 9 Pt–Pt, 10 Pt–Sr, 32 Nb–Nb, 4 Sr–Sr | 0.54 | 2.323 | 2.139 | 2.139 |
| (010) | 72 | 138.9 | no | 21 Nb–Pt, 11 Pt–Pt, 30 Nb–Nb, 4 Sr–Sr, 8 Pt–Sr | 0.81 | 2.348 | 2.139 | 2.139 |
| (011) | 72 | 140.7 | no | 18 Nb–Pt, 11 Pt–Pt, 4 Sr–Sr, 10 Pt–Sr, 31 Nb–Nb | 0.52 | 2.331 | 2.140 | 2.140 |
| (102) | 108 | 149.9 | no | 12 Pt–Sr, 21 Nb–Pt, 10 Pt–Pt, 33 Nb–Nb, 4 Sr–Sr | 0.76 | 2.426 | 2.189 | 2.189 |
| (012) | 72 | 146.0 | no | 21 Nb–Pt, 9 Pt–Pt, 12 Pt–Sr, 4 Sr–Sr, 32 Nb–Nb | 0.55 | 2.412 | 2.200 | 2.200 |
| (012) | 72 | 146.0 | no | 12 Pt–Sr, 21 Nb–Pt, 9 Pt–Pt, 32 Nb–Nb, 4 Sr–Sr | 0.54 | 2.406 | 2.204 | 2.204 |
| (102) | 108 | 149.9 | no | 16 Nb–Pt, 9 Pt–Pt, 16 Pt–Sr, 31 Nb–Nb, 6 Sr–Sr | 0.57 | 2.328 | 2.208 | 2.208 |
| (012) | 72 | 146.0 | no | 22 Nb–Pt, 10 Pt–Pt, 12 Pt–Sr, 4 Sr–Sr, 32 Nb–Nb | 0.54 | 2.389 | 2.228 | 2.228 |
| (012) | 72 | 146.0 | no | 16 Pt–Sr, 16 Nb–Pt, 6 Pt–Pt, 32 Nb–Nb, 6 Sr–Sr | 0.33 | 2.347 | 2.254 | 2.254 |
| (013) | 108 | 154.4 | no | 38 Nb–Nb, 26 Nb–Pt, 6 Pt–Pt, 12 Pt–Sr, 5 Sr–Sr | 1.26 | 2.564 | 2.265 | 2.265 |
| (102) | 108 | 149.9 | no | 16 Nb–Pt, 9 Pt–Pt, 20 Pt–Sr, 4 Sr–Sr, 31 Nb–Nb | 1.41 | 2.448 | 2.281 | 2.281 |
| (103) | 108 | 158.2 | no | 37 Nb–Nb, 26 Nb–Pt, 12 Pt–Sr, 9 Pt–Pt, 5 Sr–Sr | 1.21 | 2.595 | 2.301 | 2.301 |
| (012) | 72 | 146.0 | no | 16 Nb–Pt, 12 Pt–Pt, 20 Pt–Sr, 4 Sr–Sr, 30 Nb–Nb | 1.08 | 2.437 | 2.308 | 2.308 |
| (014) | 108 | 165.5 | no | 27 Nb–Pt, 6 Pt–Pt, 41 Nb–Nb, 14 Pt–Sr, 5 Sr–Sr | 0.90 | 2.596 | 2.325 | 2.325 |
| (014) | 108 | 165.5 | no | 14 Pt–Sr, 9 Pt–Pt, 41 Nb–Nb, 26 Nb–Pt, 5 Sr–Sr | 0.70 | 2.619 | 2.325 | 2.325 |
| (103) | 108 | 158.2 | no | 39 Nb–Nb, 24 Nb–Pt, 12 Pt–Sr, 9 Pt–Pt, 5 Sr–Sr | 1.22 | 2.629 | 2.328 | 2.328 |
| (013) | 108 | 154.4 | no | 4 Sr–Sr, 20 Pt–Sr, 22 Nb–Pt, 10 Pt–Pt, 32 Nb–Nb | 1.42 | 2.514 | 2.329 | 2.329 |
| (012) | 72 | 146.0 | no | 20 Pt–Sr, 16 Nb–Pt, 6 Pt–Pt, 4 Sr–Sr, 32 Nb–Nb | 1.07 | 2.468 | 2.333 | 2.333 |
| (120) | 180 | 312.5 | yes | 48 Nb–Pt, 15 Pt–Pt, 24 Pt–Sr, 73 Nb–Nb, 8 Sr–Sr | 1.26 | 2.695 | 2.391 | 2.391 |
| (120) | 180 | 312.5 | no | 75 Nb–Nb, 52 Nb–Pt, 15 Pt–Pt, 24 Pt–Sr, 8 Sr–Sr | 1.82 | 2.746 | 2.431 | 2.431 |
| (120) | 180 | 312.5 | yes | 56 Nb–Pt, 15 Pt–Pt, 75 Nb–Nb, 24 Pt–Sr, 8 Sr–Sr | 1.24 | 2.806 | 2.515 | 2.515 |
| (110) | 108 | 199.4 | no | 32 Nb–Pt, 9 Pt–Pt, 43 Nb–Nb, 16 Pt–Sr, 4 Sr–Sr | 2.07 | 2.825 | 2.524 | 2.524 |
| (110) | 108 | 199.4 | no | 33 Nb–Pt, 10 Pt–Pt, 43 Nb–Nb, 16 Pt–Sr, 4 Sr–Sr | 2.00 | 2.845 | 2.573 | 2.573 |
| (110) | 108 | 199.4 | no | 43 Nb–Nb, 36 Nb–Pt, 9 Pt–Pt, 16 Pt–Sr, 4 Sr–Sr | 2.03 | 2.849 | 2.602 | 2.602 |

A face's best cut is its lowest, though a tie within 5% goes to one with like sides, and then to the one with fewest atoms.

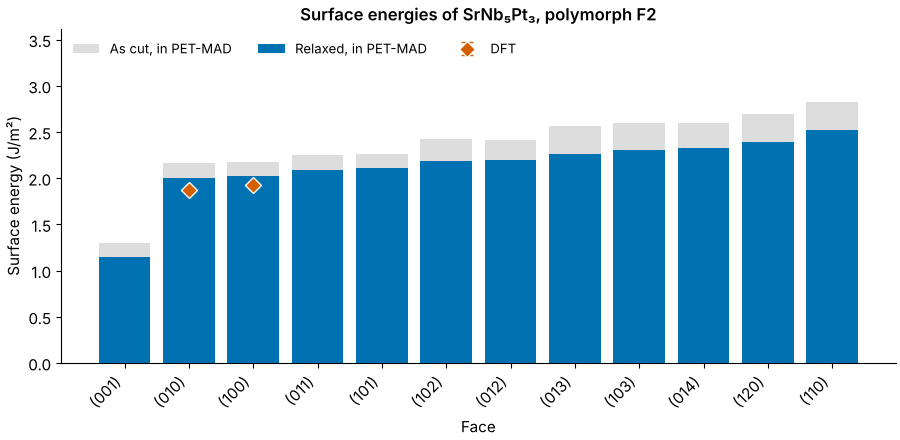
The energy of each face's best cut, before and after relaxing in PET-MAD, and in DFT for the faces that were run there, with their numerical errors where those are larger than the markers.

### The equilibrium shape

By Wulff's construction, the shape of least surface energy for its volume has each face at a distance from the centre in proportion to its γ. A face whose plane lies outside the others' doesn't appear. Where a slab's sides differ, both get their mean energy.

| Face | γ (J/m²) | Share of the area |
| --- | --- | --- |
| (001) | 1.144 | 46% |
| (010) | 2.001 | 12% |
| (100) | 2.028 | 13% |
| (011) | 2.093 | 7% |
| (101) | 2.110 | 7% |
| (102) | 2.189 | 3% |
| (012) | 2.200 | none |
| (013) | 2.265 | none |
| (103) | 2.301 | none |
| (014) | 2.325 | none |
| (120) | 2.391 | 7% |
| (110) | 2.524 | 4% |

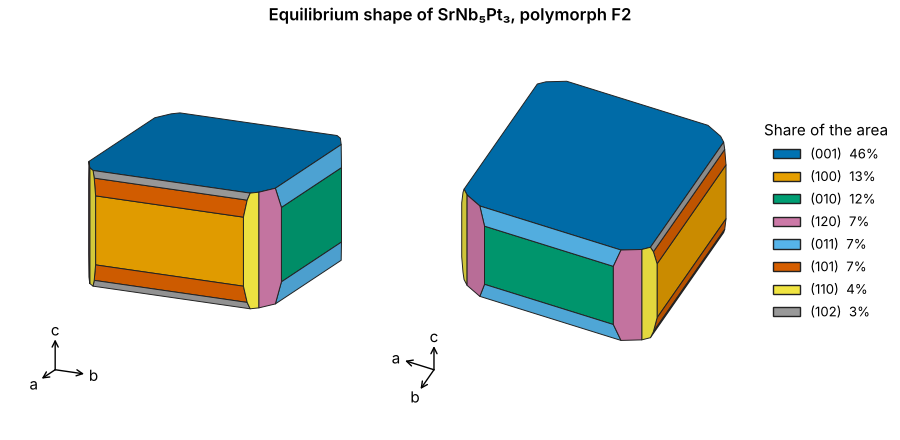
The equilibrium shape by Wulff's construction from PET-MAD's surface energies, seen from two directions. Faces that symmetry makes equal share a colour with their opposites, and the arrows are the cell's edges.

The mean over the area is Σ share × γ = 1.677 J/m², and the faces' spread about it is 30% of that. With the distances in units of γ, the shape has an area of 63.59 and a volume of 35.55, so its shape factor A/V^(2/3) is 5.88, against (36π)^(1/3) = 4.84 for a sphere. The crystal has 18.57 Å³ an atom, so a particle whose volume is that of a cube of side L has a surface energy per atom of 104.66 meV/Å² × 5.88 × 18.57 Å³/L, which is 229 meV for 5 nm, 57 meV for 20 nm and 11 meV for 100 nm.

### Slabs in DFT

The faces (010) and (100) are calculated in r²SCAN+rVV10, in VASP with a 600 eV cutoff. As it is calculated here, without spin or U, the crystal is a metal, so its levels are smeared by a Gaussian of 0.1 eV, and the energies used are energy(sigma->0). Each run starts from PET-MAD's slab. After each DFT point, the next geometry is the least of PET-MAD's energy with its slope corrected to DFT's forces, within 0.2 Å.

#### The (010) face

The slab has 72 atoms in 2 repeats of the crystal, and as cut is 7.8 Å thick between its outermost atoms, with 15.4 Å of vacuum. Its surface cell is 4.675 by 29.718 Å at 90.0°, with an area of 138.92 Å², and its k-mesh is 7×1×1. The cut breaks 16 Nb–Pt bonds, 12 Pt–Pt bonds, 30 Nb–Nb bonds, 4 Sr–Sr bonds and 8 Pt–Sr bonds in each surface cell. For speed the projectors are applied in real space, here and in the crystal's run. A symmetry turns one side into the other, so the slab has no dipole. The 36 atoms nearest the middle are held.

The crystal itself is calculated first, in a cell with the same surface vectors and a 7×1×7 mesh, so that errors of the mesh cancel. VASP printed:

```
  FREE ENERGIE OF THE ION-ELECTRON SYSTEM (eV)
  ---------------------------------------------------
  free  energy   TOTEN  =     -1225.17315362 eV

  energy  without entropy=    -1225.04675679  energy(sigma->0) =    -1225.10995521

 POSITION                                       TOTAL-FORCE (eV/Angst)
 -----------------------------------------------------------------------------------
      3.50596     20.08481      3.60592        -0.000000     -0.007472      0.002978
      3.50596     16.17715      3.60788         0.000000      0.024087      0.005426
      1.16865     20.08481      1.20697        -0.000000     -0.007472     -0.002978
      1.16865     16.17715      1.20501         0.000000      0.024087     -0.005426
      3.50596     26.95293      3.69022         0.000000      0.048913      0.036046
      3.50596      0.33380      3.68930        -0.000000     -0.046386     -0.040363
      3.50596     25.41932      1.22107         0.000000     -0.021208     -0.042759
      3.50596     23.79367      3.60150         0.000000      0.043570     -0.023606
      3.50596      1.86847      1.23283         0.000000      0.017455      0.020235
      3.50596     12.47628      3.61051         0.000000     -0.036746     -0.049265
      3.50596      9.32508      3.72790         0.000000     -0.048802      0.044693
      3.50596      6.37135      3.90306         0.000000      0.021596      0.018999
      3.50596      3.42402      3.73334        -0.000000      0.002855     -0.008193
      3.50596     10.86555      1.22576         0.000000      0.029606     -0.051191
      1.16865     26.95293      1.12267         0.000000      0.048913     -0.036046
      1.16865      0.33380      1.12359        -0.000000     -0.046386      0.040363
      1.16865     25.41932      3.59182         0.000000     -0.021208      0.042759
      1.16865     23.79367      1.21138         0.000000      0.043570      0.023606
      1.16865      1.86847      3.58006        -0.000000      0.017455     -0.020235
      1.16865     12.47628      1.20238        -0.000000     -0.036746      0.049265
      1.16865      9.32508      1.08499         0.000000     -0.048802     -0.044693
      1.16865      6.37135      0.90983        -0.000000      0.021596     -0.018999
      1.16865      3.42402      1.07955         0.000000      0.002855      0.008193
      1.16865     10.86555      3.58713         0.000000      0.029606      0.051191
      3.50596     28.50425      1.41657        -0.000000      0.012670      0.041699
      3.50596     22.42197      1.18089        -0.000000     -0.031380      0.019892
      3.50596     18.13401      1.20042        -0.000000     -0.005965     -0.007059
      3.50596      4.95180      1.50645        -0.000000      0.016978     -0.010317
      3.50596     13.86109      1.19475        -0.000000      0.005576      0.017870
      3.50596      7.77914      1.50904         0.000000     -0.025348      0.033499
      1.16865     28.50425      3.39632        -0.000000      0.012670     -0.041699
      1.16865     22.42197      3.63200         0.000000     -0.031380     -0.019892
      1.16865     18.13401      3.61247        -0.000000     -0.005965      0.007059
      1.16865      4.95180      3.30644        -0.000000      0.016978      0.010317
      1.16865     13.86109      3.61814        -0.000000      0.005576     -0.017870
      1.16865      7.77914      3.30385        -0.000000     -0.025348     -0.033499
 -----------------------------------------------------------------------------------
    total drift:                               -0.006373      0.003305      0.003588
```

Its 36 atoms have −1225.1100 eV, or −34.03083 eV each, and its largest force is 0.066 eV/Å. Those leftover forces are taken off the slab's, and the work that they do is added back to its energy, so that only the face moves the atoms.

The slab's point 1:

```
       N       E                     dE             d eps       ncg     rms          rms(c)
DAV:   1    -0.268461406656E+04   -0.26846E+04   -0.24969E+02  7530   0.408E+01    0.147E+02
DAV:   2    -0.359450107160E+04   -0.90989E+03   -0.70280E+03  7920   0.808E+01    0.287E+02
DAV:   3    -0.256036109591E+04    0.10341E+04   -0.25867E+03  7365   0.761E+01    0.143E+02
DAV:   4    -0.241801845863E+04    0.14234E+03   -0.74198E+02  7320   0.322E+01    0.110E+02
DAV:   5    -0.244898891098E+04   -0.30970E+02   -0.18166E+02  7185   0.175E+01    0.110E+02
DAV:   6    -0.245801788026E+04   -0.90290E+01   -0.27990E+01  7755   0.607E+00    0.113E+02
DAV:   7    -0.245819405017E+04   -0.17617E+00   -0.26631E+01  8025   0.538E+00    0.106E+02
DAV:   8    -0.244124223247E+04    0.16952E+02   -0.57999E+01  7530   0.109E+01    0.792E+01
DAV:   9    -0.241991580303E+04    0.21326E+02   -0.95313E+01  7155   0.165E+01    0.405E+01
DAV:  10    -0.242050534977E+04   -0.58955E+00   -0.22430E+01  6810   0.834E+00    0.437E+01
DAV:  11    -0.242083282542E+04   -0.32748E+00   -0.33907E+00  7275   0.291E+00    0.443E+01
DAV:  12    -0.242066014966E+04    0.17268E+00   -0.32852E-01  7335   0.112E+00    0.437E+01
DAV:  13    -0.242090761573E+04   -0.24747E+00   -0.13196E-01  7860   0.608E-01    0.451E+01
DAV:  14    -0.242006854249E+04    0.83907E+00   -0.70609E-01  7530   0.157E+00    0.374E+01
DAV:  15    -0.242093209969E+04   -0.86356E+00   -0.29009E+01  7605   0.920E+00    0.373E+01
DAV:  16    -0.242005530956E+04    0.87679E+00   -0.33329E+00  6555   0.366E+00    0.418E+01
DAV:  17    -0.242020821807E+04   -0.15291E+00   -0.29542E-01  7695   0.899E-01    0.405E+01
DAV:  18    -0.242010571212E+04    0.10251E+00   -0.26124E-02  7080   0.302E-01    0.397E+01
DAV:  19    -0.241950808355E+04    0.59763E+00   -0.24840E-01  7800   0.934E-01    0.346E+01
DAV:  20    -0.241856208400E+04    0.94600E+00   -0.10748E+00  7815   0.186E+00    0.222E+01
DAV:  21    -0.241814319261E+04    0.41889E+00   -0.10192E+00  7785   0.162E+00    0.150E+01
DAV:  22    -0.241789336277E+04    0.24983E+00   -0.90971E-01  7755   0.153E+00    0.165E+01
DAV:  23    -0.241792165761E+04   -0.28295E-01   -0.45823E-01  7770   0.139E+00    0.101E+01
DAV:  24    -0.241788026503E+04    0.41393E-01   -0.12454E+00  7710   0.196E+00    0.174E+01
DAV:  25    -0.241783413662E+04    0.46128E-01   -0.21021E-01  7515   0.104E+00    0.151E+01
DAV:  26    -0.241768262853E+04    0.15151E+00   -0.24152E-01  7680   0.760E-01    0.999E+00
DAV:  27    -0.241766159617E+04    0.21032E-01   -0.82585E-02  7230   0.447E-01    0.644E+00
DAV:  28    -0.241763385154E+04    0.27745E-01   -0.12430E-01  7770   0.650E-01    0.383E+00
DAV:  29    -0.241762350989E+04    0.10342E-01   -0.49661E-02  7755   0.340E-01    0.458E+00
DAV:  30    -0.241763127183E+04   -0.77619E-02   -0.32953E-02  7590   0.309E-01    0.537E+00
DAV:  31    -0.241762653036E+04    0.47415E-02   -0.57902E-03  6930   0.150E-01    0.523E+00
DAV:  32    -0.241762030178E+04    0.62286E-02   -0.17540E-02  7620   0.232E-01    0.467E+00
DAV:  33    -0.241762037793E+04   -0.76150E-04   -0.36073E-03  6600   0.108E-01    0.477E+00
DAV:  34    -0.241761991209E+04    0.46585E-03   -0.48891E-04  6435   0.375E-02    0.471E+00
DAV:  35    -0.241761781981E+04    0.20923E-02   -0.68450E-04  7425   0.476E-02    0.433E+00
DAV:  36    -0.241760945938E+04    0.83604E-02   -0.32458E-02  7845   0.319E-01    0.174E+00
DAV:  37    -0.241761043796E+04   -0.97857E-03   -0.48668E-03  6990   0.126E-01    0.838E-01
DAV:  38    -0.241761065771E+04   -0.21975E-03   -0.14679E-03  7695   0.588E-02    0.513E-01
DAV:  39    -0.241761083705E+04   -0.17935E-03   -0.45977E-04  7095   0.404E-02    0.423E-01
DAV:  40    -0.241761130263E+04   -0.46558E-03   -0.26906E-04  6435   0.355E-02    0.387E-01
DAV:  41    -0.241761174910E+04   -0.44647E-03   -0.82415E-04  7530   0.532E-02    0.234E-01
DAV:  42    -0.241761195592E+04   -0.20682E-03   -0.11523E-04  4920   0.222E-02    0.210E-01
DAV:  43    -0.241761203604E+04   -0.80116E-04   -0.17302E-05  3315   0.117E-02    0.198E-01
DAV:  44    -0.241761229834E+04   -0.26230E-03   -0.12500E-04  4380   0.174E-02    0.173E-01
DAV:  45    -0.241761269228E+04   -0.39394E-03   -0.11908E-04  4305   0.180E-02    0.114E-01
DAV:  46    -0.241761285971E+04   -0.16743E-03   -0.46237E-05  4140   0.137E-02    0.102E-01
DAV:  47    -0.241761290351E+04   -0.43803E-04   -0.39582E-05  3780   0.150E-02    0.153E-01
DAV:  48    -0.241761291025E+04   -0.67414E-05   -0.12494E-05  3060   0.961E-03
   1 F= -.24176129E+04 E0= -.24174566E+04  d E =-.312607E+00

  FREE ENERGIE OF THE ION-ELECTRON SYSTEM (eV)
  ---------------------------------------------------
  free  energy   TOTEN  =     -2417.61291025 eV

  energy  without entropy=    -2417.30030353  energy(sigma->0) =    -2417.45660689

 POSITION                                       TOTAL-FORCE (eV/Angst)
 -----------------------------------------------------------------------------------
      3.50596     20.11283      7.57468         0.000000      0.088733      0.005927
      3.50596     16.15113      7.57618         0.000000     -0.061170     -0.000611
      1.16865     16.17715     10.41405        -0.000000     -0.027691     -0.330203
      1.16865     20.08481     10.41601        -0.000000      0.088823     -0.341604
      3.50596     20.08481     12.81496         0.000000      0.088823      0.341604
      3.50596     16.17715     12.81692         0.000000     -0.027691      0.330203
      1.16865     16.15113     15.65479         0.000000     -0.061170      0.000611
      1.16865     20.11283     15.65630         0.000000      0.088733     -0.005927
      1.16865      1.88334      8.00974        -0.000000      0.050840      0.250238
      1.16865     10.80244      8.01326        -0.000000     -0.098475      0.249307
      1.16865     25.46498      8.04954         0.000000      0.003298      0.231642
      3.50596     23.92657      8.19020        -0.000000     -0.466915     -0.242733
      3.50596     12.34059      8.20194         0.000000      0.529896     -0.316030
      3.50596      0.36700      8.20105         0.000000     -0.146334     -0.291856
      3.50596     26.95863      8.19640        -0.000000      0.285739     -0.255595
      3.50596      9.27208      8.19970         0.000000     -0.103607     -0.214357
      3.50596      3.46166      8.19904         0.000000     -0.041464     -0.159075
      3.50596      6.36564      8.22774         0.000000     -0.063087      0.236756
      1.16865      6.37135     10.11887         0.000000      0.021989     -0.375795
      1.16865      3.42402     10.28859        -0.000000      0.247756     -0.073705
      1.16865      9.32508     10.29403        -0.000000     -0.475407      0.008098
      1.16865     26.95293     10.33171        -0.000000      0.392018      0.196075
      1.16865      0.33380     10.33264        -0.000000     -0.024319      0.077201
      1.16865     12.47628     10.41142         0.000000      0.033609      0.247814
      1.16865     23.79367     10.42043         0.000000     -0.264237      0.137391
      3.50596     25.41932     10.43012         0.000000      0.215340      0.153031
      3.50596     10.86555     10.43480        -0.000000     -0.289528      0.153547
      3.50596      1.86847     10.44187         0.000000      0.064484     -0.006387
      1.16865      1.86847     12.78910        -0.000000      0.064484      0.006387
      1.16865     10.86555     12.79617        -0.000000     -0.289528     -0.153547
      1.16865     25.41932     12.80086         0.000000      0.215340     -0.153031
      3.50596     23.79367     12.81055        -0.000000     -0.264237     -0.137391
      3.50596     12.47628     12.81955         0.000000      0.033609     -0.247814
      3.50596      0.33380     12.89834         0.000000     -0.024319     -0.077201
      3.50596     26.95293     12.89926        -0.000000      0.392018     -0.196075
      3.50596      9.32508     12.93694        -0.000000     -0.475407     -0.008098
      3.50596      3.42402     12.94238        -0.000000      0.247756      0.073705
      3.50596      6.37135     13.11210         0.000000      0.021989      0.375795
      1.16865      6.36564     15.00324         0.000000     -0.063087     -0.236756
      1.16865      3.46166     15.03193        -0.000000     -0.041464      0.159075
      1.16865      9.27208     15.03127        -0.000000     -0.103607      0.214357
      1.16865     26.95863     15.03457        -0.000000      0.285739      0.255595
      1.16865      0.36700     15.02992         0.000000     -0.146334      0.291856
      1.16865     12.34059     15.02903        -0.000000      0.529896      0.316030
      1.16865     23.92657     15.04077         0.000000     -0.466915      0.242733
      3.50596     25.46498     15.18143         0.000000      0.003298     -0.231642
      3.50596     10.80244     15.21771        -0.000000     -0.098475     -0.249307
      3.50596      1.88334     15.22123         0.000000      0.050840     -0.250238
      1.16865      7.80166      7.79210         0.000000      0.193068      0.246334
      1.16865      4.89864      7.79556        -0.000000     -0.059135      0.231647
      1.16865     28.53911      8.02668        -0.000000      0.005579      0.393175
      1.16865     18.13672      8.16088        -0.000000     -0.020538     -0.097605
      1.16865     13.75663      8.15399        -0.000000     -0.230057      0.210431
      1.16865     22.52469      8.14909        -0.000000      0.097564      0.251947
      3.50596     22.42197     10.38993        -0.000000     -0.058682      0.097577
      3.50596     13.86109     10.40379         0.000000      0.105816      0.072440
      3.50596     18.13401     10.40946         0.000000     -0.011344     -0.605447
      3.50596     28.50425     10.62562         0.000000     -0.020485      0.269454
      3.50596      4.95180     10.71549         0.000000      0.209349     -0.299317
      3.50596      7.77914     10.71809         0.000000     -0.171424     -0.329492
      1.16865      7.77914     12.51289         0.000000     -0.171424      0.329492
      1.16865      4.95180     12.51548        -0.000000      0.209349      0.299317
      1.16865     28.50425     12.60536         0.000000     -0.020485     -0.269454
      1.16865     18.13401     12.82151         0.000000     -0.011344      0.605447
      1.16865     13.86109     12.82719         0.000000      0.105816     -0.072440
      1.16865     22.42197     12.84105        -0.000000     -0.058682     -0.097577
      3.50596     22.52469     15.08188        -0.000000      0.097564     -0.251947
      3.50596     13.75663     15.07698         0.000000     -0.230057     -0.210431
      3.50596     18.13672     15.07010        -0.000000     -0.020538      0.097605
      3.50596     28.53911     15.20430        -0.000000      0.005579     -0.393175
      3.50596      4.89864     15.43542        -0.000000     -0.059135     -0.231647
      3.50596      7.80166     15.43888        -0.000000      0.193068     -0.246334
 -----------------------------------------------------------------------------------
    total drift:                               -0.000000      0.007895      0.001910
```

The slab's point 2, which is its lowest:

```
       N       E                     dE             d eps       ncg     rms          rms(c)
DAV:   1    -0.241784496768E+04   -0.24178E+04   -0.22714E-04  5445   0.333E-02    0.623E-01
DAV:   2    -0.241784519371E+04   -0.22603E-03   -0.31790E-03  7125   0.761E-02    0.467E-01
DAV:   3    -0.241784891573E+04   -0.37220E-02   -0.28442E-02  7230   0.189E-01    0.573E-01
DAV:   4    -0.241784440630E+04    0.45094E-02   -0.16760E-02  6675   0.152E-01    0.121E-01
DAV:   5    -0.241784506694E+04   -0.66064E-03   -0.62867E-04  6315   0.578E-02    0.127E-01
DAV:   6    -0.241784506259E+04    0.43486E-05   -0.10068E-04  5145   0.209E-02    0.927E-02
DAV:   7    -0.241784505850E+04    0.40900E-05   -0.47181E-05  3330   0.138E-02    0.742E-02
DAV:   8    -0.241784510009E+04   -0.41586E-04   -0.29140E-05  3105   0.126E-02    0.603E-02
DAV:   9    -0.241784519852E+04   -0.98434E-04   -0.97239E-05  3885   0.204E-02    0.452E-02
DAV:  10    -0.241784522388E+04   -0.25358E-04   -0.51665E-05  3390   0.174E-02    0.242E-02
DAV:  11    -0.241784525168E+04   -0.27804E-04   -0.93026E-06  3120   0.841E-03    0.238E-02
DAV:  12    -0.241784525222E+04   -0.54034E-06   -0.40423E-06  2835   0.616E-03
   1 F= -.24178453E+04 E0= -.24176824E+04  d E =-.325671E+00

  FREE ENERGIE OF THE ION-ELECTRON SYSTEM (eV)
  ---------------------------------------------------
  free  energy   TOTEN  =     -2417.84525222 eV

  energy  without entropy=    -2417.51958075  energy(sigma->0) =    -2417.68241649

 POSITION                                       TOTAL-FORCE (eV/Angst)
 -----------------------------------------------------------------------------------
      3.50596     20.11690      7.56711         0.000000     -0.006591     -0.006704
      3.50596     16.15380      7.56449        -0.000000      0.030013     -0.011713
      1.16865     16.17715     10.41405        -0.000000      0.064102     -0.368082
      1.16865     20.08481     10.41601        -0.000000     -0.020122     -0.364496
      3.50596     20.08481     12.81496        -0.000000     -0.020122      0.364496
      3.50596     16.17715     12.81692        -0.000000      0.064102      0.368082
      1.16865     16.15380     15.66649         0.000000      0.030013      0.011713
      1.16865     20.11690     15.66386         0.000000     -0.006591      0.006704
      1.16865      1.87939      8.05407         0.000000     -0.010913     -0.067253
      1.16865     10.83862      8.06326         0.000000     -0.053974     -0.032156
      1.16865     25.41695      8.08932        -0.000000      0.041107     -0.026885
      3.50596     23.84176      8.15496        -0.000000      0.053062      0.172115
      3.50596     12.43487      8.15777         0.000000      0.019896      0.111798
      3.50596      0.36343      8.15648         0.000000     -0.049297      0.041990
      3.50596     26.93417      8.14457         0.000000     -0.012188      0.134547
      3.50596      9.30898      8.13753         0.000000      0.007557      0.009025
      3.50596      3.42455      8.15882        -0.000000      0.098419      0.000305
      3.50596      6.34490      8.28782        -0.000000      0.046088     -0.093851
      1.16865      6.37135     10.11887         0.000000     -0.015550     -0.031192
      1.16865      3.42402     10.28859         0.000000      0.323289     -0.081947
      1.16865      9.32508     10.29403        -0.000000     -0.421765      0.039589
      1.16865     26.95293     10.33171        -0.000000      0.161278      0.330716
      1.16865      0.33380     10.33264        -0.000000      0.093924      0.313968
      1.16865     12.47628     10.41142        -0.000000      0.014312      0.402730
      1.16865     23.79367     10.42043        -0.000000     -0.173264      0.296712
      3.50596     25.41932     10.43012        -0.000000      0.147024     -0.211655
      3.50596     10.86555     10.43480         0.000000     -0.191759     -0.147790
      3.50596      1.86847     10.44187        -0.000000     -0.033930     -0.125836
      1.16865      1.86847     12.78910         0.000000     -0.033930      0.125836
      1.16865     10.86555     12.79617        -0.000000     -0.191759      0.147790
      1.16865     25.41932     12.80086        -0.000000      0.147024      0.211655
      3.50596     23.79367     12.81055        -0.000000     -0.173264     -0.296712
      3.50596     12.47628     12.81955         0.000000      0.014312     -0.402730
      3.50596      0.33380     12.89834         0.000000      0.093924     -0.313968
      3.50596     26.95293     12.89926        -0.000000      0.161278     -0.330716
      3.50596      9.32508     12.93694         0.000000     -0.421765     -0.039589
      3.50596      3.42402     12.94238        -0.000000      0.323289      0.081947
      3.50596      6.37135     13.11210         0.000000     -0.015550      0.031192
      1.16865      6.34490     14.94316         0.000000      0.046088      0.093851
      1.16865      3.42455     15.07215        -0.000000      0.098419     -0.000305
      1.16865      9.30898     15.09344         0.000000      0.007557     -0.009025
      1.16865     26.93417     15.08640        -0.000000     -0.012188     -0.134547
      1.16865      0.36343     15.07450        -0.000000     -0.049297     -0.041990
      1.16865     12.43487     15.07320         0.000000      0.019896     -0.111798
      1.16865     23.84176     15.07601        -0.000000      0.053062     -0.172115
      3.50596     25.41695     15.14166         0.000000      0.041107      0.026885
      3.50596     10.83862     15.16771         0.000000     -0.053974      0.032156
      3.50596      1.87939     15.17691        -0.000000     -0.010913      0.067253
      1.16865      7.86257      7.85038        -0.000000      0.004681      0.044305
      1.16865      4.89680      7.83448         0.000000     -0.101537      0.018504
      1.16865     28.51012      8.11710         0.000000      0.060144     -0.046245
      1.16865     18.13447      8.12220        -0.000000     -0.012552      0.021275
      1.16865     13.76853      8.17851        -0.000000     -0.033091      0.009955
      1.16865     22.48419      8.19581         0.000000     -0.018198     -0.026789
      3.50596     22.42197     10.38993         0.000000     -0.038635      0.094848
      3.50596     13.86109     10.40379         0.000000      0.017329      0.042057
      3.50596     18.13401     10.40946        -0.000000     -0.009298     -0.604786
      3.50596     28.50425     10.62562        -0.000000     -0.070949      0.129431
      3.50596      4.95180     10.71549         0.000000      0.143566     -0.239023
      3.50596      7.77914     10.71809         0.000000     -0.052178     -0.235093
      1.16865      7.77914     12.51289        -0.000000     -0.052178      0.235093
      1.16865      4.95180     12.51548        -0.000000      0.143566      0.239023
      1.16865     28.50425     12.60536        -0.000000     -0.070949     -0.129431
      1.16865     18.13401     12.82151         0.000000     -0.009298      0.604786
      1.16865     13.86109     12.82719         0.000000      0.017329     -0.042057
      1.16865     22.42197     12.84105         0.000000     -0.038635     -0.094848
      3.50596     22.48419     15.03517        -0.000000     -0.018198      0.026789
      3.50596     13.76853     15.05247         0.000000     -0.033091     -0.009955
      3.50596     18.13447     15.10877         0.000000     -0.012552     -0.021275
      3.50596     28.51012     15.11387        -0.000000      0.060144      0.046245
      3.50596      4.89680     15.39649        -0.000000     -0.101537     -0.018504
      3.50596      7.86257     15.38059         0.000000      0.004681     -0.044305
 -----------------------------------------------------------------------------------
    total drift:                               -0.000000      0.004334      0.001470
```

For each point the relaxation's driver returned the following. Its force is the largest on a free atom, after the crystal's are taken off.

| Point | Energy (eV) | Work added back (eV) | Largest force (eV/Å) | Surface energy (J/m²) | Expected further fall (J/m²) | Electronic cycles |
| --- | --- | --- | --- | --- | --- | --- |
| 1 | −2417.4566 | −0.0445 | 0.628 | 1.8867 | 0.0163 | 48 |
| 2 | −2417.6824 | −0.0627 | 0.194 | 1.8727 | 0.0015 | 12 |

At the lowest point, γ = (E_slab + W − N e_crystal)/2A = (−2417.6824 + (−0.0627) − 72 × (−34.03083))/(2 × 138.92) = 0.11688 eV/Å², or 1.873 J/m². PET-MAD gave 2.001. The largest force on a held atom is 0.60 eV/Å. The relaxation ends here, since a further step is expected to gain under 0.004 J/m².

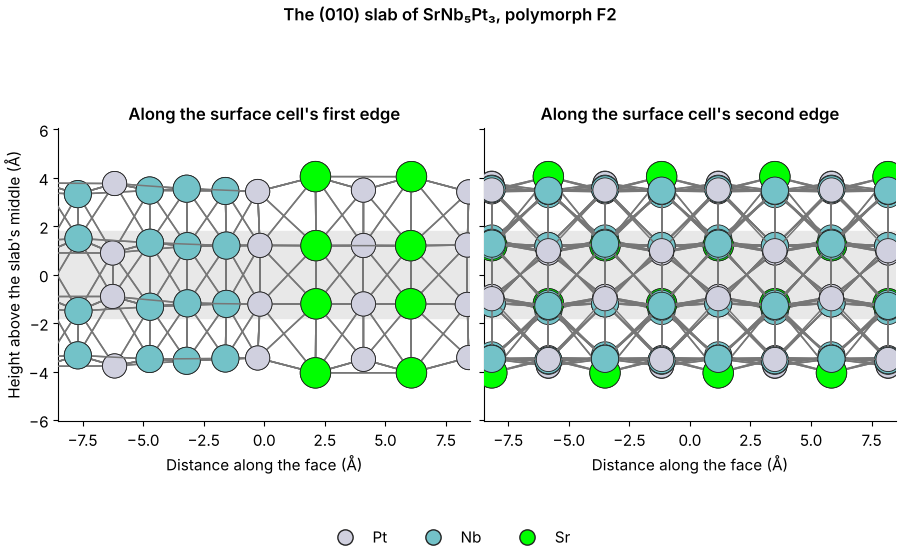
The (010) slab at its lowest point in DFT, seen edge on from two directions, with vacuum above and below. The grey band spans the atoms that were held where the crystal has them.

To test the thickness, the same cut is relaxed in PET-MAD with more repeats and a deeper skin of free atoms, in the cut's own symmetry. It returned:

| Atoms | Thickness (Å) | Energy (eV) | Crystal's energy per atom (eV) | γ (J/m²) |
| --- | --- | --- | --- | --- |
| 72 | 7.83 | −604.8769 | −8.883011 | 2.0010 |
| 108 | 12.64 | −924.6125 | −8.883011 | 2.0040 |

Once relaxed it has Sr, Pt and Nb outermost. The atom that moved most is Sr 7, by 0.44 Å. The atoms are numbered in the order of VASP's output. In the table x and y lie in the face and z is the height above the slab's middle, all in Å. The move is from the atom's place in the crystal, and a positive outward move is away from the middle. Neighbours are counted out to the bonds' cutoffs.

| Atom | x | y | z | Move | Outward | Neighbours in the crystal, as cut and relaxed |
| --- | --- | --- | --- | --- | --- | --- |
| Sr 1 | 3.506 | 20.117 | −4.048 | 0.436 | +0.435 | 13, 9, 9 |
| Sr 2 | 3.506 | 16.154 | −4.051 | 0.440 | +0.440 | 13, 9, 9 |
| Sr 3 | 1.169 | 16.177 | −1.201 | held |  | 13, 13, 13 |
| Sr 4 | 1.169 | 20.085 | −1.199 | held |  | 13, 13, 13 |
| Sr 5 | 3.506 | 20.085 | 1.199 | held |  | 13, 13, 13 |
| Sr 6 | 3.506 | 16.177 | 1.201 | held |  | 13, 13, 13 |
| Sr 7 | 1.169 | 16.154 | 4.051 | 0.440 | +0.440 | 13, 9, 9 |
| Sr 8 | 1.169 | 20.117 | 4.048 | 0.436 | +0.435 | 13, 9, 9 |
| Nb 9 | 1.169 | 1.879 | −3.561 | 0.079 | −0.078 | 14, 10, 10 |
| Nb 10 | 1.169 | 10.839 | −3.552 | 0.084 | −0.080 | 14, 10, 10 |
| Nb 11 | 1.169 | 25.417 | −3.526 | 0.101 | −0.101 | 14, 10, 10 |
| Nb 12 | 3.506 | 23.842 | −3.461 | 0.164 | −0.157 | 13, 9, 9 |
| Nb 13 | 3.506 | 12.435 | −3.458 | 0.157 | −0.151 | 13, 9, 9 |
| Nb 14 | 3.506 | 0.363 | −3.459 | 0.077 | −0.071 | 14, 10, 10 |
| Nb 15 | 3.506 | 26.934 | −3.471 | 0.061 | −0.058 | 14, 10, 10 |
| Nb 16 | 3.506 | 9.309 | −3.478 | 0.021 | −0.013 | 14, 10, 10 |
| Nb 17 | 3.506 | 3.425 | −3.457 | 0.029 | −0.029 | 14, 10, 10 |
| Nb 18 | 3.506 | 6.345 | −3.328 | 0.029 | +0.011 | 12, 10, 10 |
| Nb 19 | 1.169 | 6.371 | −1.497 | held |  | 12, 12, 12 |
| Nb 20 | 1.169 | 3.424 | −1.327 | held |  | 14, 14, 14 |
| Nb 21 | 1.169 | 9.325 | −1.321 | held |  | 14, 14, 14 |
| Nb 22 | 1.169 | 26.953 | −1.284 | held |  | 14, 14, 14 |
| Nb 23 | 1.169 | 0.334 | −1.283 | held |  | 14, 14, 14 |
| Nb 24 | 1.169 | 12.476 | −1.204 | held |  | 13, 13, 13 |
| Nb 25 | 1.169 | 23.794 | −1.195 | held |  | 13, 13, 13 |
| Nb 26 | 3.506 | 25.419 | −1.185 | held |  | 14, 14, 14 |
| Nb 27 | 3.506 | 10.866 | −1.181 | held |  | 14, 14, 14 |
| Nb 28 | 3.506 | 1.868 | −1.174 | held |  | 14, 14, 14 |
| Nb 29 | 1.169 | 1.868 | 1.174 | held |  | 14, 14, 14 |
| Nb 30 | 1.169 | 10.866 | 1.181 | held |  | 14, 14, 14 |
| Nb 31 | 1.169 | 25.419 | 1.185 | held |  | 14, 14, 14 |
| Nb 32 | 3.506 | 23.794 | 1.195 | held |  | 13, 13, 13 |
| Nb 33 | 3.506 | 12.476 | 1.204 | held |  | 13, 13, 13 |
| Nb 34 | 3.506 | 0.334 | 1.283 | held |  | 14, 14, 14 |
| Nb 35 | 3.506 | 26.953 | 1.284 | held |  | 14, 14, 14 |
| Nb 36 | 3.506 | 9.325 | 1.321 | held |  | 14, 14, 14 |
| Nb 37 | 3.506 | 3.424 | 1.327 | held |  | 14, 14, 14 |
| Nb 38 | 3.506 | 6.371 | 1.497 | held |  | 12, 12, 12 |
| Nb 39 | 1.169 | 6.345 | 3.328 | 0.029 | +0.011 | 12, 10, 10 |
| Nb 40 | 1.169 | 3.425 | 3.457 | 0.029 | −0.029 | 14, 10, 10 |
| Nb 41 | 1.169 | 9.309 | 3.478 | 0.021 | −0.013 | 14, 10, 10 |
| Nb 42 | 1.169 | 26.934 | 3.471 | 0.061 | −0.058 | 14, 10, 10 |
| Nb 43 | 1.169 | 0.363 | 3.459 | 0.077 | −0.071 | 14, 10, 10 |
| Nb 44 | 1.169 | 12.435 | 3.458 | 0.157 | −0.151 | 13, 9, 9 |
| Nb 45 | 1.169 | 23.842 | 3.461 | 0.164 | −0.157 | 13, 9, 9 |
| Nb 46 | 3.506 | 25.417 | 3.526 | 0.101 | −0.101 | 14, 10, 10 |
| Nb 47 | 3.506 | 10.839 | 3.552 | 0.084 | −0.080 | 14, 10, 10 |
| Nb 48 | 3.506 | 1.879 | 3.561 | 0.079 | −0.078 | 14, 10, 10 |
| Pt 49 | 1.169 | 7.863 | −3.765 | 0.172 | −0.150 | 12, 8, 8 |
| Pt 50 | 1.169 | 4.897 | −3.781 | 0.143 | −0.132 | 12, 8, 8 |
| Pt 51 | 1.169 | 28.510 | −3.498 | 0.325 | −0.325 | 12, 8, 10 |
| Pt 52 | 1.169 | 18.134 | −3.493 | 0.114 | −0.114 | 12, 8, 8 |
| Pt 53 | 1.169 | 13.769 | −3.437 | 0.189 | −0.164 | 13, 9, 9 |
| Pt 54 | 1.169 | 22.484 | −3.420 | 0.179 | −0.168 | 13, 9, 9 |
| Pt 55 | 3.506 | 22.422 | −1.226 | held |  | 13, 13, 13 |
| Pt 56 | 3.506 | 13.861 | −1.212 | held |  | 13, 13, 13 |
| Pt 57 | 3.506 | 18.134 | −1.206 | held |  | 12, 12, 12 |
| Pt 58 | 3.506 | 28.504 | −0.990 | held |  | 12, 12, 14 |
| Pt 59 | 3.506 | 4.952 | −0.900 | held |  | 12, 12, 12 |
| Pt 60 | 3.506 | 7.779 | −0.897 | held |  | 12, 12, 12 |
| Pt 61 | 1.169 | 7.779 | 0.897 | held |  | 12, 12, 12 |
| Pt 62 | 1.169 | 4.952 | 0.900 | held |  | 12, 12, 12 |
| Pt 63 | 1.169 | 28.504 | 0.990 | held |  | 12, 12, 14 |
| Pt 64 | 1.169 | 18.134 | 1.206 | held |  | 12, 12, 12 |
| Pt 65 | 1.169 | 13.861 | 1.212 | held |  | 13, 13, 13 |
| Pt 66 | 1.169 | 22.422 | 1.226 | held |  | 13, 13, 13 |
| Pt 67 | 3.506 | 22.484 | 3.420 | 0.179 | −0.168 | 13, 9, 9 |
| Pt 68 | 3.506 | 13.769 | 3.437 | 0.188 | −0.164 | 13, 9, 9 |
| Pt 69 | 3.506 | 18.134 | 3.493 | 0.114 | −0.114 | 12, 8, 8 |
| Pt 70 | 3.506 | 28.510 | 3.498 | 0.325 | −0.325 | 12, 8, 10 |
| Pt 71 | 3.506 | 4.897 | 3.781 | 0.143 | −0.132 | 12, 8, 8 |
| Pt 72 | 3.506 | 7.863 | 3.765 | 0.172 | −0.150 | 12, 8, 8 |

These are the cut slab's bonds that have an atom within 2 Å of the outermost ones, with the same pairs of atoms after relaxing.

| Bond | Count | Mean and range as cut (Å) | Relaxed (Å) |
| --- | --- | --- | --- |
| Nb–Nb | 100 | 3.033 (2.78 to 3.40) | 2.990 (2.70 to 3.34) |
| Nb–Pt | 76 | 2.874 (2.71 to 3.10) | 2.813 (2.58 to 3.09) |
| Pt–Pt | 14 | 3.266 (2.83 to 3.35) | 3.197 (2.97 to 3.27) |
| Pt–Sr | 32 | 3.196 (3.04 to 3.34) | 3.302 (3.01 to 3.65) |
| Sr–Sr | 10 | 3.468 (3.36 to 3.91) | 3.741 (3.69 to 3.96) |

No surface stress is taken from this slab, since a held atom is under more than 0.5 eV/Å or has lost a neighbour.

By Tersoff and Hamann's rule, an STM's current follows the density of the states between the Fermi level and the bias, at the tip. The tip is set to follow the density that those states have on average 2.5 Å above the outermost atom, or 8 times their largest near 5 Å if that is more. From VASP's partial densities the program returned:

| States | Window on the slab's zero (eV) | Levels in it | Density followed (e/Å³) | Lowest and highest tip (Å) | Corrugation (Å) |
| --- | --- | --- | --- | --- | --- |
| filled | 1.23 to 1.73 | 78 | 6.94e−04 | 1.42 and 2.90 | at least 1.48 |
| empty | 1.73 to 2.23 | 52 | 6.53e−04 | 1.65 and 2.72 | at least 1.07 |

The tip is kept between −2.0 and 5 Å. An image that rests on few levels depends on the k-mesh.

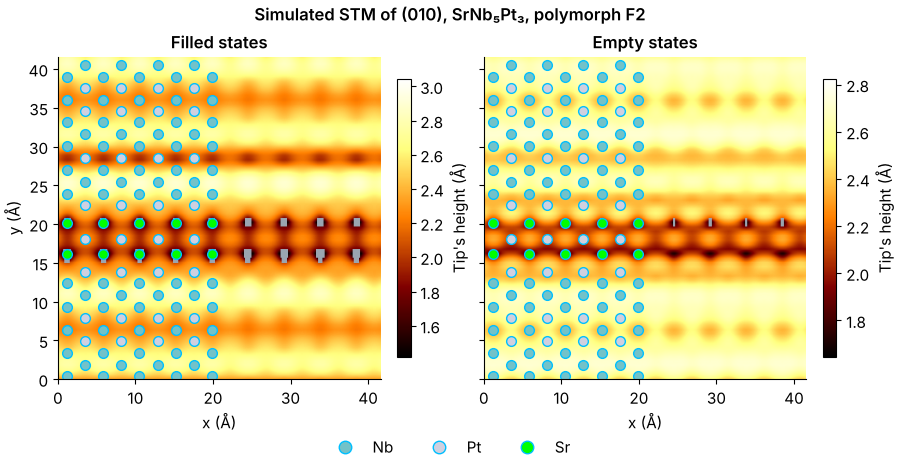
The (010) slab's upper side in a simulated constant-current STM, from its filled and empty states within 0.5 eV of the Fermi level. Heights are from the outermost atom, and the atoms within 1.2 Å of that are marked in the left half. In the grey areas the tip came within 1.5 Å of an atom, or within 0.15 Å of its lowest allowed height, before it reached that current, and gaps of under about 1 Å between such areas are grey too.

#### The (100) face

The slab has 72 atoms in 2 repeats of the crystal, and as cut is 7.0 Å thick between its outermost atoms, with 15.4 Å of vacuum. Its surface cell is 4.813 by 29.718 Å at 90.0°, with an area of 143.03 Å², and its k-mesh is 7×1×1. The cut breaks 4 Sr–Sr bonds, 8 Pt–Sr bonds, 31 Nb–Nb bonds, 16 Nb–Pt bonds and 9 Pt–Pt bonds in each surface cell. For speed the projectors are applied in real space, here and in the crystal's run. A symmetry turns one side into the other, so the slab has no dipole. The 36 atoms nearest the middle are held.

The crystal itself is calculated first, in a cell with the same surface vectors and a 7×1×7 mesh, so that errors of the mesh cancel. VASP printed:

```
  FREE ENERGIE OF THE ION-ELECTRON SYSTEM (eV)
  ---------------------------------------------------
  free  energy   TOTEN  =     -1225.17288063 eV

  energy  without entropy=    -1225.04642415  energy(sigma->0) =    -1225.10965239

 POSITION                                       TOTAL-FORCE (eV/Angst)
 -----------------------------------------------------------------------------------
      1.19947      9.63343      1.16865         0.003005      0.008341      0.000000
      1.20144     13.54109      1.16865         0.005446     -0.024938      0.000000
      3.61342      9.63343      3.50596        -0.003005      0.008341      0.000000
      3.61145     13.54109      3.50596        -0.005446     -0.024938      0.000000
      1.28378      2.76531      1.16865         0.035544     -0.041065      0.000000
      1.28285     29.38444      1.16865        -0.040996      0.039002      0.000000
      3.62752      4.29892      1.16865        -0.042986      0.024064     -0.000000
      1.19506      5.92457      1.16865        -0.023703     -0.049354      0.000000
      3.63928     27.84977      1.16865         0.020317     -0.010972     -0.000000
      1.20406     17.24196      1.16865        -0.049930      0.040112      0.000000
      1.32146     20.39316      1.16865         0.043921      0.048925      0.000000
      1.49662     23.34689      1.16865         0.019143     -0.025269      0.000000
      1.32689     26.29422      1.16865        -0.008186      0.002613     -0.000000
      3.63221     18.85269      1.16865        -0.050011     -0.034754      0.000000
      3.52911      2.76531      3.50596        -0.035544     -0.041065     -0.000000
      3.53004     29.38444      3.50596         0.040996      0.039002     -0.000000
      1.18537      4.29892      3.50596         0.042986      0.024064     -0.000000
      3.61783      5.92457      3.50596         0.023703     -0.049354      0.000000
      1.17361     27.84977      3.50596        -0.020317     -0.010972     -0.000000
      3.60882     17.24196      3.50596         0.049930      0.040112      0.000000
      3.49143     20.39316      3.50596        -0.043921      0.048925     -0.000000
      3.31627     23.34689      3.50596        -0.019143     -0.025269     -0.000000
      3.48599     26.29422      3.50596         0.008186      0.002613      0.000000
      1.18068     18.85269      3.50596         0.050011     -0.034754     -0.000000
      3.82302      1.21399      1.16865         0.042640     -0.017350      0.000000
      3.58733      7.29627      1.16865         0.019944      0.017945      0.000000
      3.60687     11.58423      1.16865        -0.007105      0.009714     -0.000000
      3.91289     24.76644      1.16865        -0.011609     -0.026821     -0.000000
      3.60119     15.85715      1.16865         0.018201      0.008088     -0.000000
      3.91549     21.93910      1.16865         0.031741      0.031717     -0.000000
      0.98987      1.21399      3.50596        -0.042640     -0.017350     -0.000000
      1.22556      7.29627      3.50596        -0.019944      0.017945      0.000000
      1.20602     11.58423      3.50596         0.007105      0.009714     -0.000000
      0.90000     24.76644      3.50596         0.011609     -0.026821     -0.000000
      1.21170     15.85715      3.50596        -0.018201      0.008088     -0.000000
      0.89740     21.93910      3.50596        -0.031741      0.031717     -0.000000
 -----------------------------------------------------------------------------------
    total drift:                                0.003588     -0.016456     -0.006371
```

Its 36 atoms have −1225.1097 eV, or −34.03082 eV each, and its largest force is 0.066 eV/Å. Those leftover forces are taken off the slab's, and the work that they do is added back to its energy, so that only the face moves the atoms.

The slab's point 1:

```
       N       E                     dE             d eps       ncg     rms          rms(c)
DAV:   1    -0.246449589683E+04   -0.24645E+04   -0.10225E+02  6780   0.222E+01    0.124E+02
DAV:   2    -0.269285595390E+04   -0.22836E+03   -0.39841E+02  7620   0.421E+01    0.114E+02
DAV:   3    -0.241594149684E+04    0.27691E+03   -0.28153E+02  7335   0.316E+01    0.782E+01
DAV:   4    -0.243616363848E+04   -0.20222E+02   -0.11792E+02  7380   0.193E+01    0.690E+01
DAV:   5    -0.242481897677E+04    0.11345E+02   -0.11031E+02  7035   0.163E+01    0.413E+01
DAV:   6    -0.241531022647E+04    0.95088E+01   -0.45625E+01  7065   0.968E+00    0.203E+01
DAV:   7    -0.241580049810E+04   -0.49027E+00   -0.77051E+00  6795   0.456E+00    0.183E+01
DAV:   8    -0.241593554426E+04   -0.13505E+00   -0.26556E+00  7380   0.243E+00    0.161E+01
DAV:   9    -0.241559414556E+04    0.34140E+00   -0.19008E+00  7170   0.208E+00    0.110E+01
DAV:  10    -0.241574500309E+04   -0.15086E+00   -0.14446E+00  7290   0.227E+00    0.482E+00
DAV:  11    -0.241564519134E+04    0.99812E-01   -0.59997E-01  7050   0.147E+00    0.458E+00
DAV:  12    -0.241563587697E+04    0.93144E-02   -0.90819E-02  7470   0.499E-01    0.405E+00
DAV:  13    -0.241563857352E+04   -0.26966E-02   -0.10060E-02  7200   0.178E-01    0.360E+00
DAV:  14    -0.241562924729E+04    0.93262E-02   -0.24297E-02  7665   0.248E-01    0.278E+00
DAV:  15    -0.241562556107E+04    0.36862E-02   -0.54748E-02  7905   0.352E-01    0.144E+00
DAV:  16    -0.241562742733E+04   -0.18663E-02   -0.17412E-02  6810   0.216E-01    0.104E+00
DAV:  17    -0.241562627924E+04    0.11481E-02   -0.66350E-03  7650   0.126E-01    0.715E-01
DAV:  18    -0.241562695276E+04   -0.67351E-03   -0.16558E-03  7305   0.810E-02    0.324E-01
DAV:  19    -0.241562707807E+04   -0.12531E-03   -0.49282E-04  6180   0.405E-02    0.229E-01
DAV:  20    -0.241562719426E+04   -0.11619E-03   -0.10629E-04  4245   0.215E-02    0.204E-01
DAV:  21    -0.241562742662E+04   -0.23237E-03   -0.27743E-04  5700   0.263E-02    0.148E-01
DAV:  22    -0.241562779299E+04   -0.36636E-03   -0.20625E-04  5445   0.271E-02    0.117E-01
DAV:  23    -0.241562787621E+04   -0.83226E-04   -0.33162E-05  3510   0.173E-02    0.107E-01
DAV:  24    -0.241562794101E+04   -0.64796E-04   -0.13221E-05  3210   0.982E-03    0.928E-02
DAV:  25    -0.241562809346E+04   -0.15245E-03   -0.23485E-05  3630   0.929E-03    0.626E-02
DAV:  26    -0.241562836085E+04   -0.26739E-03   -0.49263E-05  3930   0.110E-02    0.328E-02
DAV:  27    -0.241562836307E+04   -0.22150E-05   -0.70298E-06  3240   0.796E-03
   1 F= -.24156284E+04 E0= -.24154653E+04  d E =-.326090E+00

  FREE ENERGIE OF THE ION-ELECTRON SYSTEM (eV)
  ---------------------------------------------------
  free  energy   TOTEN  =     -2415.62836307 eV

  energy  without entropy=    -2415.30227325  energy(sigma->0) =    -2415.46531816

 POSITION                                       TOTAL-FORCE (eV/Angst)
 -----------------------------------------------------------------------------------
      1.20579      9.62207      7.27110         0.003573     -0.097934      0.002946
      1.20564     13.56447      7.26501         0.005364      0.054743      0.005701
      3.61342      9.63343     10.03730         0.001062     -0.076066     -0.441050
      3.61145     13.54109     10.03730         0.002871      0.031342     -0.431592
      1.19947      9.63343     12.37461        -0.001062     -0.076066      0.441050
      1.20144     13.54109     12.37461        -0.002871      0.031342      0.431592
      3.60709      9.62207     15.14082        -0.003573     -0.097934     -0.002946
      3.60725     13.56447     15.14691        -0.005364      0.054743     -0.005701
      1.24758      2.79922      7.80230        -0.124960     -0.205148     -0.205089
      1.21116     29.34403      7.81447        -0.058137      0.203444     -0.197304
      3.61727      4.25380      7.75166         0.029077     -0.042660      0.378137
      1.19274      5.79060      7.84480        -0.020602      0.423283     -0.212279
      3.58614     27.85270      7.72628         0.163174     -0.125537      0.310343
      1.19033     17.36705      7.84783        -0.068898     -0.535897     -0.253432
      1.29804     20.35276      7.80784         0.035392      0.269579     -0.377031
      1.60820     23.35183      7.76637        -0.372026     -0.007615      0.214516
      1.28769     26.35017      7.81134         0.041389     -0.123994     -0.238488
      3.59960     18.89065      7.71885         0.073779      0.223576      0.478300
      3.52911      2.76531     10.03730         0.056772     -0.134465     -0.181590
      3.53004     29.38444     10.03730         0.043754      0.041380     -0.120350
      1.18537      4.29892     10.03730         0.002017     -0.221788     -0.044510
      3.61783      5.92457     10.03730        -0.019367      0.289497     -0.090365
      1.17361     27.84977     10.03730        -0.149612      0.034850     -0.093740
      3.60882     17.24196     10.03730        -0.019582     -0.264091     -0.061894
      3.49143     20.39316     10.03730         0.026132      0.228053     -0.121832
      3.31627     23.34689     10.03730         0.195987     -0.018026     -0.242850
      3.48599     26.29422     10.03730         0.069211     -0.076806     -0.191290
      1.18068     18.85269     10.03730        -0.027451      0.194551      0.013352
      1.28378      2.76531     12.37461        -0.056772     -0.134465      0.181590
      1.28285     29.38444     12.37461        -0.043754      0.041380      0.120350
      3.62752      4.29892     12.37461        -0.002017     -0.221788      0.044510
      1.19506      5.92457     12.37461         0.019367      0.289497      0.090365
      3.63928     27.84977     12.37461         0.149612      0.034850      0.093740
      1.20406     17.24196     12.37461         0.019582     -0.264091      0.061894
      1.32146     20.39316     12.37461        -0.026132      0.228053      0.121832
      1.49662     23.34689     12.37461        -0.195987     -0.018026      0.242850
      1.32689     26.29422     12.37461        -0.069211     -0.076806      0.191290
      3.63221     18.85269     12.37461         0.027451      0.194551     -0.013352
      3.56531      2.79922     14.60962         0.124960     -0.205148      0.205089
      3.60173     29.34403     14.59745         0.058137      0.203444      0.197304
      1.19562      4.25380     14.66026        -0.029077     -0.042660     -0.378137
      3.62015      5.79060     14.56712         0.020602      0.423283      0.212279
      1.22675     27.85270     14.68563        -0.163174     -0.125537     -0.310343
      3.62256     17.36705     14.56409         0.068898     -0.535897      0.253432
      3.51485     20.35276     14.60407        -0.035392      0.269579      0.377031
      3.20469     23.35183     14.64555         0.372026     -0.007615     -0.214516
      3.52520     26.35017     14.60057        -0.041389     -0.123994      0.238488
      1.21329     18.89065     14.69307        -0.073779      0.223576     -0.478300
      3.63091      1.19071      7.78250        -0.056164      0.014161      0.309924
      3.59565      7.15988      7.76876         0.030387     -0.123196      0.239784
      3.61996     11.58839      7.77505        -0.015292      0.010503     -0.084016
      3.83500     24.82710      7.74244        -0.067453     -0.015310      0.113562
      3.59321     15.99660      7.76566         0.049969      0.199166      0.258935
      3.84846     21.90417      7.74273        -0.048344     -0.124825      0.125412
      0.98987      1.21399     10.03730         0.235643      0.012336      0.395806
      1.22556      7.29627     10.03730        -0.054512     -0.055086     -0.078834
      1.20602     11.58423     10.03730         0.005297      0.007066     -0.732968
      0.90000     24.76644     10.03730         0.051853     -0.229150      0.138059
      1.21170     15.85715     10.03730         0.004113      0.020364     -0.061651
      0.89740     21.93910     10.03730         0.112258      0.219699      0.178405
      3.82302      1.21399     12.37461        -0.235643      0.012336     -0.395806
      3.58733      7.29627     12.37461         0.054512     -0.055086      0.078834
      3.60687     11.58423     12.37461        -0.005297      0.007066      0.732968
      3.91289     24.76644     12.37461        -0.051853     -0.229150     -0.138059
      3.60119     15.85715     12.37461        -0.004113      0.020364      0.061651
      3.91549     21.93910     12.37461        -0.112258      0.219699     -0.178405
      1.18198      1.19071     14.62941         0.056164      0.014161     -0.309924
      1.21723      7.15988     14.64316        -0.030387     -0.123196     -0.239784
      1.19293     11.58839     14.63686         0.015292      0.010503      0.084016
      0.97789     24.82710     14.66947         0.067453     -0.015310     -0.113562
      1.21968     15.99660     14.64626        -0.049969      0.199166     -0.258935
      0.96442     21.90417     14.66919         0.048344     -0.124825     -0.125412
 -----------------------------------------------------------------------------------
    total drift:                               -0.000000      0.001876      0.000001
```

The slab's point 2, which is its lowest:

```
       N       E                     dE             d eps       ncg     rms          rms(c)
DAV:   1    -0.239132460023E+04   -0.23913E+04   -0.16787E+03  5610   0.979E+01    0.722E+01
DAV:   2    -0.241529691671E+04   -0.23972E+02   -0.17910E+02  6270   0.257E+01    0.148E+01
DAV:   3    -0.241596167010E+04   -0.66475E+00   -0.93430E+00  7800   0.558E+00    0.155E+01
DAV:   4    -0.241594676199E+04    0.14908E-01   -0.36244E+00  7020   0.268E+00    0.144E+01
DAV:   5    -0.241584172353E+04    0.10504E+00   -0.13176E+00  7020   0.151E+00    0.134E+01
DAV:   6    -0.241586767496E+04   -0.25951E-01   -0.21239E-01  7830   0.761E-01    0.101E+01
DAV:   7    -0.241591238655E+04   -0.44712E-01   -0.28636E-01  7455   0.103E+00    0.475E+00
DAV:   8    -0.241588937992E+04    0.23007E-01   -0.23382E-01  6945   0.845E-01    0.385E+00
DAV:   9    -0.241589205437E+04   -0.26745E-02   -0.44173E-02  6645   0.404E-01    0.344E+00
DAV:  10    -0.241589781009E+04   -0.57557E-02   -0.10026E-02  7020   0.186E-01    0.300E+00
DAV:  11    -0.241590924683E+04   -0.11437E-01   -0.20414E-02  6615   0.297E-01    0.145E+00
DAV:  12    -0.241590987339E+04   -0.62656E-03   -0.51879E-03  7935   0.169E-01    0.850E-01
DAV:  13    -0.241591013272E+04   -0.25933E-03   -0.68614E-04  7035   0.538E-02    0.827E-01
DAV:  14    -0.241591006665E+04    0.66073E-04   -0.15754E-04  5085   0.238E-02    0.782E-01
DAV:  15    -0.241590991845E+04    0.14820E-03   -0.17091E-03  7005   0.790E-02    0.335E-01
DAV:  16    -0.241591003169E+04   -0.11324E-03   -0.48375E-04  7620   0.446E-02    0.224E-01
DAV:  17    -0.241591003120E+04    0.49031E-06   -0.39020E-05  3480   0.167E-02
   1 F= -.24159100E+04 E0= -.24157580E+04  d E =-.304153E+00

  FREE ENERGIE OF THE ION-ELECTRON SYSTEM (eV)
  ---------------------------------------------------
  free  energy   TOTEN  =     -2415.91003120 eV

  energy  without entropy=    -2415.60587849  energy(sigma->0) =    -2415.75795484

 POSITION                                       TOTAL-FORCE (eV/Angst)
 -----------------------------------------------------------------------------------
      1.20754      9.60489      7.26442        -0.003522      0.007540     -0.007255
      1.20998     13.56352      7.26429        -0.000547     -0.034049     -0.010821
      3.61342      9.63343     10.03730         0.002943     -0.000785     -0.471953
      3.61145     13.54109     10.03730         0.008638     -0.040686     -0.472786
      1.19947      9.63343     12.37461        -0.002943     -0.000785      0.471953
      1.20144     13.54109     12.37461        -0.008638     -0.040686      0.472786
      3.60534      9.60489     15.14750         0.003522      0.007540      0.007255
      3.60291     13.56352     15.14762         0.000547     -0.034049      0.010821
      1.16167      2.80990      7.77940         0.124195      0.020071      0.036528
      1.18895     29.34130      7.79192        -0.060423     -0.035202     -0.002532
      3.61530      4.27403      7.81354        -0.088684      0.038721     -0.032407
      1.20855      5.85688      7.81843        -0.000219     -0.061414      0.120578
      3.61726     27.82648      7.77621        -0.010620      0.020756     -0.013727
      1.21701     17.30439      7.81437        -0.047644      0.034359      0.127876
      1.29003     20.37252      7.74750         0.073203      0.015610      0.125240
      1.47211     23.35013      7.78388        -0.105345     -0.026880     -0.065485
      1.30015     26.32556      7.77052        -0.004907      0.000111      0.096842
      3.62814     18.90472      7.79735        -0.087459     -0.032417     -0.172291
      3.52911      2.76531     10.03730        -0.006217     -0.055166     -0.037046
      3.53004     29.38444     10.03730         0.036247     -0.121323     -0.006740
      1.18537      4.29892     10.03730        -0.089650     -0.128650     -0.249276
      3.61783      5.92457     10.03730         0.009504      0.196417      0.097304
      1.17361     27.84977     10.03730        -0.142200      0.005117     -0.211463
      3.60882     17.24196     10.03730         0.019983     -0.152335      0.181428
      3.49143     20.39316     10.03730        -0.049614      0.167415     -0.053284
      3.31627     23.34689     10.03730         0.121803     -0.018065     -0.151645
      3.48599     26.29422     10.03730         0.049491     -0.036679     -0.205961
      1.18068     18.85269     10.03730         0.038949      0.171481     -0.288645
      1.28378      2.76531     12.37461         0.006217     -0.055166      0.037046
      1.28285     29.38444     12.37461        -0.036247     -0.121323      0.006740
      3.62752      4.29892     12.37461         0.089650     -0.128650      0.249276
      1.19506      5.92457     12.37461        -0.009504      0.196417     -0.097304
      3.63928     27.84977     12.37461         0.142200      0.005117      0.211463
      1.20406     17.24196     12.37461        -0.019983     -0.152335     -0.181428
      1.32146     20.39316     12.37461         0.049614      0.167415      0.053284
      1.49662     23.34689     12.37461        -0.121803     -0.018065      0.151645
      1.32689     26.29422     12.37461        -0.049491     -0.036679      0.205961
      3.63221     18.85269     12.37461        -0.038949      0.171481      0.288645
      3.65122      2.80990     14.63251        -0.124195      0.020071     -0.036528
      3.62394     29.34130     14.62000         0.060423     -0.035202      0.002532
      1.19759      4.27403     14.59837         0.088684      0.038721      0.032407
      3.60434      5.85688     14.59348         0.000219     -0.061414     -0.120578
      1.19563     27.82648     14.63570         0.010620      0.020756      0.013727
      3.59588     17.30439     14.59754         0.047644      0.034359     -0.127876
      3.52286     20.37252     14.66441        -0.073203      0.015610     -0.125240
      3.34078     23.35013     14.62804         0.105345     -0.026880      0.065485
      3.51273     26.32556     14.64140         0.004907      0.000111     -0.096842
      1.18475     18.90472     14.61456         0.087459     -0.032417      0.172291
      3.55943      1.19839      7.84196         0.046437     -0.016058     -0.023120
      3.61284      7.17507      7.80065         0.025423      0.017002      0.002395
      3.61572     11.58489      7.74385        -0.004739      0.008375      0.011628
      3.78013     24.80384      7.75084         0.023525     -0.033886     -0.023785
      3.62609     16.00670      7.79355        -0.003773      0.019362      0.012662
      3.77811     21.88272      7.74648         0.050193      0.068665      0.055839
      0.98987      1.21399     10.03730         0.256117      0.028585      0.283702
      1.22556      7.29627     10.03730        -0.034015     -0.063584     -0.127616
      1.20602     11.58423     10.03730         0.005416      0.005015     -0.721773
      0.90000     24.76644     10.03730         0.004909     -0.205089      0.155576
      1.21170     15.85715     10.03730         0.015968      0.088709     -0.140035
      0.89740     21.93910     10.03730         0.049183      0.148955      0.134990
      3.82302      1.21399     12.37461        -0.256117      0.028585     -0.283702
      3.58733      7.29627     12.37461         0.034015     -0.063584      0.127616
      3.60687     11.58423     12.37461        -0.005416      0.005015      0.721773
      3.91289     24.76644     12.37461        -0.004909     -0.205089     -0.155576
      3.60119     15.85715     12.37461        -0.015968      0.088709      0.140035
      3.91549     21.93910     12.37461        -0.049183      0.148955     -0.134990
      1.25346      1.19839     14.56995        -0.046437     -0.016058      0.023120
      1.20005      7.17507     14.61126        -0.025423      0.017002     -0.002395
      1.19717     11.58489     14.66807         0.004739      0.008375     -0.011628
      1.03275     24.80384     14.66107        -0.023525     -0.033886      0.023785
      1.18680     16.00670     14.61837         0.003773      0.019362     -0.012662
      1.03478     21.88272     14.66543        -0.050193      0.068665     -0.055839
 -----------------------------------------------------------------------------------
    total drift:                               -0.000000     -0.018184      0.000001
```

For each point the relaxation's driver returned the following. Its force is the largest on a free atom, after the crystal's are taken off.

| Point | Energy (eV) | Work added back (eV) | Largest force (eV/Å) | Surface energy (J/m²) | Expected further fall (J/m²) | Electronic cycles |
| --- | --- | --- | --- | --- | --- | --- |
| 1 | −2415.4653 | −0.0091 | 0.623 | 1.9460 | 0.0187 | 27 |
| 2 | −2415.7580 | −0.0373 | 0.177 | 1.9280 | 0.0015 | 17 |

At the lowest point, γ = (E_slab + W − N e_crystal)/2A = (−2415.7580 + (−0.0373) − 72 × (−34.03082))/(2 × 143.03) = 0.12034 eV/Å², or 1.928 J/m². PET-MAD gave 2.028. The largest force on a held atom is 0.72 eV/Å. The relaxation ends here, since a further step is expected to gain under 0.004 J/m².

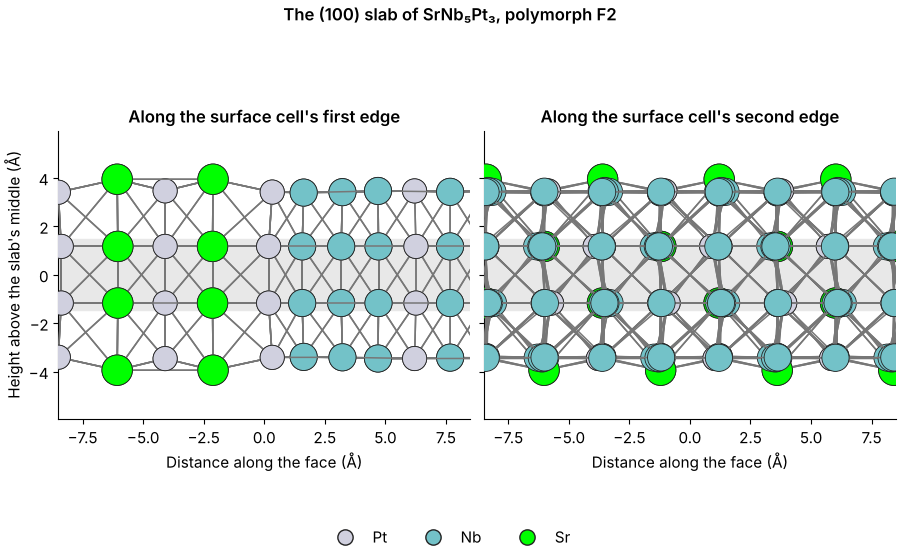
The (100) slab at its lowest point in DFT, seen edge on from two directions, with vacuum above and below. The grey band spans the atoms that were held where the crystal has them.

To test the thickness, the same cut is relaxed in PET-MAD with more repeats and a deeper skin of free atoms, in the cut's own symmetry. It returned:

| Atoms | Thickness (Å) | Energy (eV) | Crystal's energy per atom (eV) | γ (J/m²) |
| --- | --- | --- | --- | --- |
| 72 | 7.01 | −603.3588 | −8.882906 | 2.0281 |
| 108 | 11.69 | −923.0348 | −8.882906 | 2.0342 |

To test the mesh, the first point is run again on 9×2×1, with the crystal on 9×2×10. The crystal's energy and then the slab's:

```
  FREE ENERGIE OF THE ION-ELECTRON SYSTEM (eV)
  ---------------------------------------------------
  free  energy   TOTEN  =     -1225.16684506 eV

  energy  without entropy=    -1225.04035248  energy(sigma->0) =    -1225.10359877

  FREE ENERGIE OF THE ION-ELECTRON SYSTEM (eV)
  ---------------------------------------------------
  free  energy   TOTEN  =     -2415.61168086 eV

  energy  without entropy=    -2415.27634107  energy(sigma->0) =    -2415.44401096
```

With −0.0042 eV of work added back, they give 1.9468 J/m² against 1.9460, a change of +0.0008.

Once relaxed it has Sr, Pt and Nb outermost. The atom that moved most is Sr 7, by 0.44 Å. The atoms are numbered in the order of VASP's output. In the table x and y lie in the face and z is the height above the slab's middle, all in Å. The move is from the atom's place in the crystal, and a positive outward move is away from the middle. Neighbours are counted out to the bonds' cutoffs.

| Atom | x | y | z | Move | Outward | Neighbours in the crystal, as cut and relaxed |
| --- | --- | --- | --- | --- | --- | --- |
| Sr 1 | 1.208 | 9.605 | −3.942 | 0.437 | +0.436 | 13, 9, 9 |
| Sr 2 | 1.210 | 13.564 | −3.942 | 0.436 | +0.436 | 13, 9, 9 |
| Sr 3 | 3.613 | 9.633 | −1.169 | held |  | 13, 13, 13 |
| Sr 4 | 3.611 | 13.541 | −1.169 | held |  | 13, 13, 13 |
| Sr 5 | 1.199 | 9.633 | 1.169 | held |  | 13, 13, 13 |
| Sr 6 | 1.201 | 13.541 | 1.169 | held |  | 13, 13, 13 |
| Sr 7 | 3.605 | 9.605 | 3.942 | 0.437 | +0.436 | 13, 9, 9 |
| Sr 8 | 3.603 | 13.564 | 3.942 | 0.436 | +0.436 | 13, 9, 9 |
| Nb 9 | 1.162 | 2.810 | −3.427 | 0.152 | −0.079 | 14, 10, 10 |
| Nb 10 | 1.189 | 29.341 | −3.414 | 0.138 | −0.092 | 14, 10, 10 |
| Nb 11 | 3.615 | 4.274 | −3.392 | 0.117 | −0.114 | 14, 10, 10 |
| Nb 12 | 1.209 | 5.857 | −3.388 | 0.137 | −0.118 | 13, 9, 9 |
| Nb 13 | 3.617 | 27.826 | −3.430 | 0.083 | −0.076 | 14, 10, 10 |
| Nb 14 | 1.217 | 17.304 | −3.392 | 0.131 | −0.114 | 13, 9, 9 |
| Nb 15 | 1.290 | 20.373 | −3.458 | 0.061 | −0.047 | 14, 10, 10 |
| Nb 16 | 1.472 | 23.350 | −3.422 | 0.087 | −0.084 | 12, 9, 9 |
| Nb 17 | 1.300 | 26.326 | −3.435 | 0.082 | −0.071 | 14, 10, 10 |
| Nb 18 | 3.628 | 18.905 | −3.409 | 0.110 | −0.097 | 14, 10, 10 |
| Nb 19 | 3.529 | 2.765 | −1.169 | held |  | 14, 14, 14 |
| Nb 20 | 3.530 | 29.384 | −1.169 | held |  | 14, 14, 14 |
| Nb 21 | 1.185 | 4.299 | −1.169 | held |  | 14, 14, 14 |
| Nb 22 | 3.618 | 5.925 | −1.169 | held |  | 13, 13, 13 |
| Nb 23 | 1.174 | 27.850 | −1.169 | held |  | 14, 14, 14 |
| Nb 24 | 3.609 | 17.242 | −1.169 | held |  | 13, 13, 13 |
| Nb 25 | 3.491 | 20.393 | −1.169 | held |  | 14, 14, 14 |
| Nb 26 | 3.316 | 23.347 | −1.169 | held |  | 12, 12, 12 |
| Nb 27 | 3.486 | 26.294 | −1.169 | held |  | 14, 14, 14 |
| Nb 28 | 1.181 | 18.853 | −1.169 | held |  | 14, 14, 14 |
| Nb 29 | 1.284 | 2.765 | 1.169 | held |  | 14, 14, 14 |
| Nb 30 | 1.283 | 29.384 | 1.169 | held |  | 14, 14, 14 |
| Nb 31 | 3.628 | 4.299 | 1.169 | held |  | 14, 14, 14 |
| Nb 32 | 1.195 | 5.925 | 1.169 | held |  | 13, 13, 13 |
| Nb 33 | 3.639 | 27.850 | 1.169 | held |  | 14, 14, 14 |
| Nb 34 | 1.204 | 17.242 | 1.169 | held |  | 13, 13, 13 |
| Nb 35 | 1.321 | 20.393 | 1.169 | held |  | 14, 14, 14 |
| Nb 36 | 1.497 | 23.347 | 1.169 | held |  | 12, 12, 12 |
| Nb 37 | 1.327 | 26.294 | 1.169 | held |  | 14, 14, 14 |
| Nb 38 | 3.632 | 18.853 | 1.169 | held |  | 14, 14, 14 |
| Nb 39 | 3.651 | 2.810 | 3.427 | 0.152 | −0.079 | 14, 10, 10 |
| Nb 40 | 3.624 | 29.341 | 3.414 | 0.138 | −0.092 | 14, 10, 10 |
| Nb 41 | 1.198 | 4.274 | 3.392 | 0.117 | −0.114 | 14, 10, 10 |
| Nb 42 | 3.604 | 5.857 | 3.388 | 0.137 | −0.118 | 13, 9, 9 |
| Nb 43 | 1.196 | 27.826 | 3.430 | 0.083 | −0.076 | 14, 10, 10 |
| Nb 44 | 3.596 | 17.304 | 3.392 | 0.131 | −0.114 | 13, 9, 9 |
| Nb 45 | 3.523 | 20.373 | 3.458 | 0.061 | −0.048 | 14, 10, 10 |
| Nb 46 | 3.341 | 23.350 | 3.422 | 0.087 | −0.084 | 12, 9, 9 |
| Nb 47 | 3.513 | 26.326 | 3.435 | 0.082 | −0.071 | 14, 10, 10 |
| Nb 48 | 1.185 | 18.905 | 3.409 | 0.110 | −0.097 | 14, 10, 10 |
| Pt 49 | 3.559 | 1.198 | −3.364 | 0.300 | −0.142 | 12, 9, 10 |
| Pt 50 | 3.613 | 7.175 | −3.405 | 0.160 | −0.101 | 13, 9, 9 |
| Pt 51 | 3.616 | 11.585 | −3.462 | 0.045 | −0.044 | 12, 8, 8 |
| Pt 52 | 3.780 | 24.804 | −3.455 | 0.147 | −0.051 | 12, 9, 9 |
| Pt 53 | 3.626 | 16.007 | −3.412 | 0.178 | −0.094 | 13, 9, 9 |
| Pt 54 | 3.778 | 21.883 | −3.459 | 0.156 | −0.046 | 12, 9, 9 |
| Pt 55 | 0.990 | 1.214 | −1.169 | held |  | 12, 12, 13 |
| Pt 56 | 1.226 | 7.296 | −1.169 | held |  | 13, 13, 13 |
| Pt 57 | 1.206 | 11.584 | −1.169 | held |  | 12, 12, 12 |
| Pt 58 | 0.900 | 24.766 | −1.169 | held |  | 12, 12, 12 |
| Pt 59 | 1.212 | 15.857 | −1.169 | held |  | 13, 13, 13 |
| Pt 60 | 0.897 | 21.939 | −1.169 | held |  | 12, 12, 12 |
| Pt 61 | 3.823 | 1.214 | 1.169 | held |  | 12, 12, 13 |
| Pt 62 | 3.587 | 7.296 | 1.169 | held |  | 13, 13, 13 |
| Pt 63 | 3.607 | 11.584 | 1.169 | held |  | 12, 12, 12 |
| Pt 64 | 3.913 | 24.766 | 1.169 | held |  | 12, 12, 12 |
| Pt 65 | 3.601 | 15.857 | 1.169 | held |  | 13, 13, 13 |
| Pt 66 | 3.915 | 21.939 | 1.169 | held |  | 12, 12, 12 |
| Pt 67 | 1.253 | 1.198 | 3.364 | 0.300 | −0.142 | 12, 9, 10 |
| Pt 68 | 1.200 | 7.175 | 3.405 | 0.160 | −0.101 | 13, 9, 9 |
| Pt 69 | 1.197 | 11.585 | 3.462 | 0.045 | −0.044 | 12, 8, 8 |
| Pt 70 | 1.033 | 24.804 | 3.455 | 0.147 | −0.051 | 12, 9, 9 |
| Pt 71 | 1.187 | 16.007 | 3.412 | 0.178 | −0.094 | 13, 9, 9 |
| Pt 72 | 1.035 | 21.883 | 3.459 | 0.156 | −0.046 | 12, 9, 9 |

These are the cut slab's bonds that have an atom within 2 Å of the outermost ones, with the same pairs of atoms after relaxing.

| Bond | Count | Mean and range as cut (Å) | Relaxed (Å) |
| --- | --- | --- | --- |
| Nb–Nb | 98 | 3.062 (2.78 to 3.54) | 3.008 (2.69 to 3.47) |
| Nb–Pt | 76 | 2.846 (2.70 to 3.10) | 2.802 (2.56 to 3.09) |
| Pt–Pt | 20 | 3.192 (2.83 to 3.39) | 3.186 (2.92 to 3.33) |
| Pt–Sr | 32 | 3.198 (3.04 to 3.37) | 3.324 (3.01 to 3.61) |
| Sr–Sr | 10 | 3.465 (3.35 to 3.91) | 3.729 (3.67 to 3.96) |

No surface stress is taken from this slab, since a held atom is under more than 0.5 eV/Å or has lost a neighbour.

By Tersoff and Hamann's rule, an STM's current follows the density of the states between the Fermi level and the bias, at the tip. The tip is set to follow the density that those states have on average 2.5 Å above the outermost atom, or 8 times their largest near 5 Å if that is more. From VASP's partial densities the program returned:

| States | Window on the slab's zero (eV) | Levels in it | Density followed (e/Å³) | Lowest and highest tip (Å) | Corrugation (Å) |
| --- | --- | --- | --- | --- | --- |
| filled | 1.31 to 1.81 | 73 | 7.06e−04 | 1.47 and 2.86 | at least 1.39 |
| empty | 1.81 to 2.31 | 57 | 6.06e−04 | 2.14 and 2.76 | 0.62 |

The tip is kept between −2.0 and 5 Å. An image that rests on few levels depends on the k-mesh.

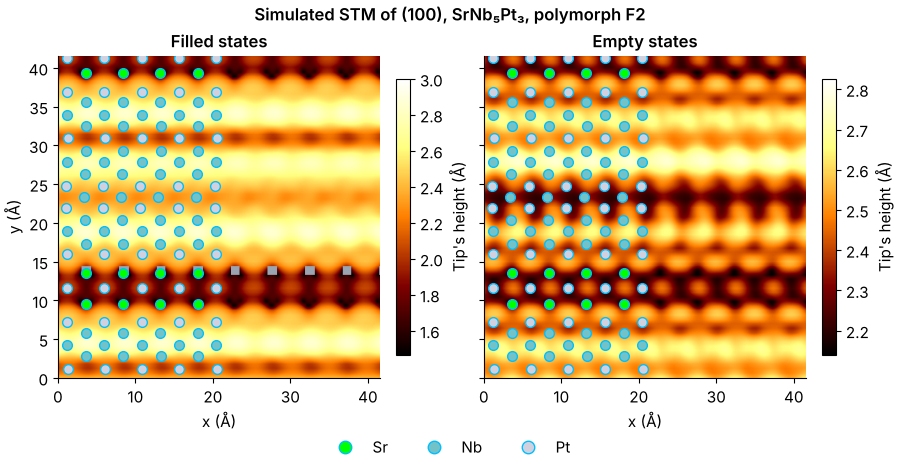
The (100) slab's upper side in a simulated constant-current STM, from its filled and empty states within 0.5 eV of the Fermi level. Heights are from the outermost atom, and the atoms within 1.2 Å of that are marked in the left half. In the grey areas the tip came within 1.5 Å of an atom, or within 0.15 Å of its lowest allowed height, before it reached that current, and gaps of under about 1 Å between such areas are grey too.

### What the slabs give

| Face | DFT (J/m²) | PET-MAD (J/m²) | Ratio | 2γ in DFT (meV/Å²) |
| --- | --- | --- | --- | --- |
| (010) | 1.873 | 2.001 | 0.94 | 233.8 |
| (100) | 1.928 | 2.028 | 0.95 | 240.7 |

The errors of (010) in J/m² are 0.001 for further relaxation, 0.003 for the thickness and 0.001 for the mesh, which combine as √(0.001² + 0.003² + 0.001²) = 0.003 (rounded up to 0.01). The errors of (100) in J/m² are 0.002 for further relaxation, 0.006 for the thickness and 0.001 for the mesh, which combine as √(0.002² + 0.006² + 0.001²) = 0.006. The mesh's was found on (100), and is taken for every face. The error bars cover further relaxation, the thickness and the mesh. They don't cover the functional's own error.

The least work that parts the crystal along (010) is that of making two faces, 2γ = 3.745 J/m². A real crack takes more.

### Result

Of the 2 faces calculated in r²SCAN+rVV10, the lowest is (010) at 1.87 ± 0.01 J/m², with Sr, Pt and Nb outermost. Its cut breaks 16 Nb–Pt bonds, 12 Pt–Pt bonds, 30 Nb–Nb bonds, 4 Sr–Sr bonds and 8 Pt–Sr bonds in each surface cell. Making two such faces takes 2γ = 3.75 J/m², or 234 meV/Å². Next comes (100) at 1.93 ± 0.01 J/m². PET-MAD gives 2.00 and 2.03 for these. The error bars cover further relaxation, the thickness and the mesh. They don't cover the functional's own error. In PET-MAD the 12 faces run from 1.14 to 2.52 J/m².

By PET-MAD's energies the equilibrium crystal has the most area on (001) (46% of its area), (100) (13%) and (010) (12%), with a mean of 1.68 J/m².

### Limits

The faces are clean, in vacuum and at 0 K, and have the crystal's own composition. A rearrangement that one shake missed, a reconstruction in a larger cell, another termination or adsorbed molecules could lower them. The relaxation of (010) ended with forces of up to 0.19 eV/Å. Its next step was expected to gain 0.001 J/m², and later ones could gain more. The relaxation of (100) ended with forces of up to 0.18 eV/Å. Its next step was expected to gain 0.002 J/m², and later ones could gain more. In PET-MAD an atom moves over 2 Å on (110), which may be a reaction. DFT didn't check that, and the ranking depends on it. (001) has no DFT value, since its run didn't finish. PET-MAD's lowest face, (001), has no DFT value, so the lowest in DFT may not be the lowest. Spin–orbit coupling is left out, though it is strong in Pt.

Further known sources of error: the slab's atoms that were held still.

## Adsorption of small molecules on SrNb₅Pt₃, polymorph F2

### Set-up

The slabs are cut from F2-1, the ordering of polymorph F2 that stands for the most weight at 300 K, 99%. Its indices are those of the surface energies.

The adsorption energy is E = E_both − E_slab − E_molecule, which is negative where the molecule binds. It bears on how the crystal takes to air, and on its use as a sensor or a catalyst.

The face is (001), on its best cut. It is the upper side of the (001) slab, whose other side differs and isn't searched. It is in a slab of 144 atoms whose surface cell is 9.35 by 9.63 Å at 90.0°, with one molecule in it. The sites are searched in PET-MAD, an open machine-learned potential trained on r²SCAN, with the D3 dispersion correction added. D3 alone treats Pt as Au. In each try the molecule is turned at random, lowered at a random place until it touches, and relaxed together with 20 of the slab's atoms. Those over 4 Å under the top are held. Water is also started split, as OH and H. A molecule counts as split if its own bonds have changed. After each try the molecule is taken away and the face relaxed again. If that lies over 0.05 eV under the clean face, the molecule has also set off a change of the face, and E_slab is the changed face's energy. A try doesn't count if it gains over 6 eV, if it only swaps an H with the slab, or if the molecule or a piece of it ends over 4.5 Å from the slab.

### The search

PET-MAD returned −1266.0729 eV for the clean slab, and the following for the molecules alone.

| Molecule | Energy (eV) | Bonds (Å) |
| --- | --- | --- |
| H₂O | −15.3019 | O–H 0.96, O–H 0.96 |
| CO₂ | −24.7570 | C–O 1.16, C–O 1.16 |
| CO | −16.0395 | O–C 1.13 |
| NH₃ | −20.7768 | N–H 1.01, N–H 1.01, N–H 1.01 |

#### H₂O

The contacts are the shortest distance from each of the molecule's elements to the slab, and name the molecule's atom first. The height is its mean above the face's outermost atom.

| Started | Ended | Energy (eV) | E_slab (eV) | Adsorption energy (eV) | Its bonds (Å) | Closest contacts (Å) | Height (Å) | Face's largest move (Å) | Counts |
| --- | --- | --- | --- | --- | --- | --- | --- | --- | --- |
| split | split | −1284.0290 | −1266.0729 | −2.654 | O–H 0.97 | H–Pt 1.68, O–Sr 2.39 | 0.60 | 0.32 | yes |
| whole | split | −1283.8752 | −1266.0729 | −2.500 | O–H 0.96 | H–Pt 1.65, O–Sr 2.41 | 0.93 | 0.44 | yes |
| split | split | −1283.6487 | −1266.0729 | −2.274 | O–H 0.96 | H–Sr 2.34, O–Sr 2.35 | 1.46 | 0.76 | yes |
| split | split | −1283.6302 | −1266.0729 | −2.255 | O–H 0.96 | H–Sr 2.35, O–Sr 2.35 | 1.44 | 0.98 | yes |
| split | split | −1283.6274 | −1266.0729 | −2.253 | O–H 0.96 | H–Sr 2.38, O–Sr 2.39 | 1.58 | 0.91 | yes |
| split | split | −1283.6232 | −1266.0729 | −2.248 | O–H 0.96 | O–Sr 2.38, H–Sr 2.39 | 1.50 | 0.84 | yes |
| split | split | −1283.4752 | −1266.0729 | −2.100 | O–H 0.97 | H–Sr 2.34, O–Sr 2.36 | 0.49 | 0.75 | yes |
| split | split | −1283.4693 | −1266.0729 | −2.095 | O–H 0.97 | H–Sr 2.33, O–Sr 2.35 | 0.58 | 0.78 | yes |
| whole | whole | −1282.6435 | −1266.0729 | −1.269 | O–H 0.97, O–H 1.00 | O–Sr 2.71, H–Sr 2.86 | 0.59 | 0.09 | yes |
| whole | whole | −1282.5735 | −1266.0729 | −1.199 | O–H 0.97, O–H 1.01 | H–Pt 2.52, O–Sr 2.73 | 0.67 | 0.11 | yes |
| whole | whole | −1282.5726 | −1266.0729 | −1.198 | O–H 0.97, O–H 1.01 | H–Pt 2.67, O–Sr 2.72 | 0.69 | 0.12 | yes |
| whole | whole | −1282.5713 | −1266.0729 | −1.197 | O–H 0.97, O–H 1.01 | H–Pt 2.43, O–Sr 2.71 | 0.64 | 0.11 | yes |
| whole | whole | −1282.5705 | −1266.0729 | −1.196 | O–H 0.97, O–H 1.01 | H–Pt 2.58, O–Sr 2.71 | 0.63 | 0.15 | yes |
| whole | whole | −1282.5582 | −1266.0729 | −1.183 | O–H 0.97, O–H 1.02 | H–Pt 2.33, O–Sr 2.72 | 0.78 | 0.10 | yes |

#### CO₂

| Started | Ended | Energy (eV) | E_slab (eV) | Adsorption energy (eV) | Its bonds (Å) | Closest contacts (Å) | Height (Å) | Face's largest move (Å) | Counts |
| --- | --- | --- | --- | --- | --- | --- | --- | --- | --- |
| whole | whole | −1293.8639 | −1266.0729 | −3.034 | C–O 1.28, C–O 1.29 | O–Sr 2.48, C–Sr 2.73 | 0.98 | 0.63 | yes |
| whole | whole | −1293.8634 | −1266.0729 | −3.034 | C–O 1.29, C–O 1.29 | O–Sr 2.48, C–Sr 2.74 | 1.00 | 0.68 | yes |
| whole | whole | −1293.7887 | −1266.0729 | −2.959 | C–O 1.30, C–O 1.30 | O–Sr 2.43, C–Sr 2.86 | 0.99 | 0.86 | yes |
| whole | whole | −1293.7878 | −1266.0729 | −2.958 | C–O 1.30, C–O 1.30 | O–Sr 2.43, C–Sr 2.86 | 0.99 | 0.89 | yes |
| whole | whole | −1293.7801 | −1266.0729 | −2.950 | C–O 1.30, C–O 1.31 | O–Sr 2.44, C–Sr 2.86 | 0.99 | 0.97 | yes |
| whole | whole | −1293.7794 | −1266.0729 | −2.950 | C–O 1.30, C–O 1.31 | O–Sr 2.44, C–Sr 2.86 | 0.98 | 0.95 | yes |
| whole | whole | −1292.5390 | −1266.0729 | −1.709 | C–O 1.26, C–O 1.26 | O–Sr 2.36, C–Sr 2.70 | 1.85 | 0.41 | yes |

#### CO

| Started | Ended | Energy (eV) | E_slab (eV) | Adsorption energy (eV) | Its bonds (Å) | Closest contacts (Å) | Height (Å) | Face's largest move (Å) | Counts |
| --- | --- | --- | --- | --- | --- | --- | --- | --- | --- |
| whole | whole | −1284.1848 | −1266.0729 | −2.072 | O–C 1.28 | C–Pt 2.05, O–Sr 2.59 | −0.17 | 1.35 | yes |
| whole | whole | −1284.0010 | −1266.0729 | −1.889 | O–C 1.25 | C–Pt 2.06, O–Sr 2.59 | −0.04 | 0.56 | yes |
| whole | whole | −1283.8547 | −1266.0729 | −1.742 | O–C 1.27 | C–Pt 2.06, O–Sr 2.65 | −0.16 | 1.21 | yes |
| whole | whole | −1283.7462 | −1266.0729 | −1.634 | O–C 1.26 | C–Pt 2.00, O–Sr 2.55 | 0.26 | 1.40 | yes |
| whole | whole | −1283.7096 | −1266.0729 | −1.597 | O–C 1.21 | C–Pt 1.89, O–Sr 2.55 | 0.52 | 0.45 | yes |
| whole | whole | −1283.6879 | −1266.0729 | −1.576 | O–C 1.21 | C–Pt 1.89, O–Sr 2.51 | 0.47 | 0.42 | yes |
| whole | whole | −1282.6457 | −1266.0729 | −0.533 | O–C 1.15 | C–Sr 2.66, O–Sr 3.52 | 1.97 | 0.24 | yes, though still falling |

#### NH₃

| Started | Ended | Energy (eV) | E_slab (eV) | Adsorption energy (eV) | Its bonds (Å) | Closest contacts (Å) | Height (Å) | Face's largest move (Å) | Counts |
| --- | --- | --- | --- | --- | --- | --- | --- | --- | --- |
| whole | whole | −1287.7232 | −1266.0729 | −0.874 | N–H 1.02, N–H 1.02, N–H 1.03 | N–Sr 2.70, H–Sr 2.96 | 1.20 | 0.22 | yes |
| whole | whole | −1287.7212 | −1266.0729 | −0.872 | N–H 1.02, N–H 1.02, N–H 1.03 | N–Sr 2.69, H–Sr 2.95 | 1.26 | 0.23 | yes |
| whole | whole | −1287.7208 | −1266.0729 | −0.871 | N–H 1.02, N–H 1.02, N–H 1.03 | N–Sr 2.69, H–Sr 2.95 | 1.30 | 0.19 | yes |
| whole | whole | −1287.6854 | −1266.0729 | −0.836 | N–H 1.01, N–H 1.02, N–H 1.03 | N–Sr 2.65, H–Sr 2.86 | 1.39 | 0.22 | yes |
| whole | whole | −1287.6609 | −1266.0729 | −0.811 | N–H 1.02, N–H 1.02, N–H 1.03 | N–Sr 2.69, H–Sr 2.85 | 1.34 | 0.28 | yes |
| whole | whole | −1287.6379 | −1266.0729 | −0.788 | N–H 1.01, N–H 1.02, N–H 1.03 | N–Sr 2.65, H–Sr 2.84 | 1.83 | 0.19 | yes |
| whole | whole | −1287.6144 | −1266.0729 | −0.765 | N–H 1.01, N–H 1.01, N–H 1.02 | N–Sr 2.70, H–Sr 3.04 | 2.38 | 0.15 | yes |

For the most strongly bound try, CO₂, E = −1293.8639 − (−1266.0729) − (−24.7570) = −3.034 eV.

### Result

| Molecule | PET-MAD (eV) | Closest contacts (Å) |
| --- | --- | --- |
| CO₂ | −3.03 | O–Sr 2.48, C–Sr 2.73 |
| H₂O, split | −2.65 | H–Pt 1.68, O–Sr 2.39 |
| CO | −2.07 | C–Pt 2.05, O–Sr 2.59 |
| H₂O | −1.27 | O–Sr 2.71, H–Sr 2.86 |
| NH₃ | −0.87 | N–Sr 2.70, H–Sr 2.96 |

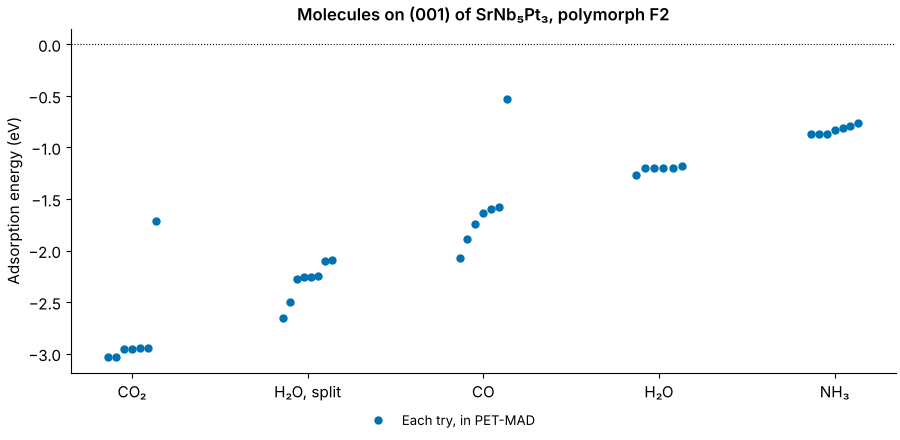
The adsorption energy at the end of each try that counts. Below zero the molecule is bound.

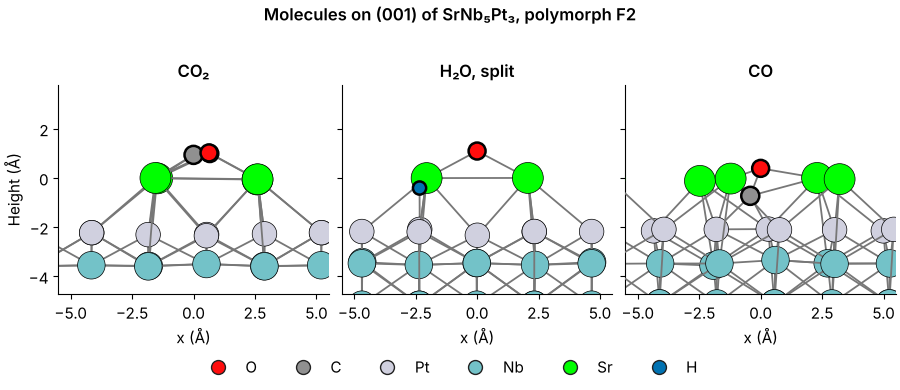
The geometries of the most strongly bound molecules in PET-MAD, seen along y, with a slice of the slab 7.2 Å deep. The molecule's atoms have heavy outlines and are drawn in front, and heights are from the face's outermost atom, which can lie outside the slice.

### Limits

These are static energies at 0 K for one molecule in each cell, with no zero-point energy or entropy. No barrier to splitting was calculated, and a search from random starts can miss the lowest site. Molecules with a spin, such as O₂, were left out, as PET-MAD has none. Under CO an atom of the face moves 1.4 Å. Spin–orbit coupling is left out, though it is strong in Pt. No try has a value in DFT, so these have no error bar.

## Native point defects in polymorph F2 of SrNb₅Pt₃

### The set-up

The host is state F2-1, which belongs to polymorph F2. Its space group is Pma2, with 36 atoms in its smallest cell.

Each defect is put in a supercell of 72 atoms, whose edges are 6.71, 6.71 and 29.72 Å and whose angles are 90.0°, 90.0° and 91.7°. A defect lies 6.71 Å from its nearest image. The supercell's vectors are the rows (−1, −1, 0), (−1, 1, 0) and (0, 0, −1) in the small cell's. The cell is held at the perfect crystal's size and shape, as suits a dilute defect, and all the atoms move, with no symmetry imposed.

The energies are from VASP in r²SCAN+rVV10, with plane waves to 330 eV and lighter PAW datasets than the crystal's own relaxation had, as is usual for supercells. The supercell's k-mesh is 3×3×1, with a Gaussian smearing of 0.1 eV. The atoms are relaxed on it. A mesh with one more point along each axis then gives the energies that are used, and the difference measures their error. VASP's output for the small cell, with these settings, ended as follows.

```
       N       E                     dE             d eps       ncg     rms          rms(c)
...
DAV:  21    -0.118154005978E+04    0.46453E-03   -0.85646E-03 10386   0.312E-01    0.526E-01
DAV:  22    -0.118154003443E+04    0.25357E-04   -0.27098E-03 11997   0.168E-01    0.376E-01
DAV:  23    -0.118154039507E+04   -0.36064E-03   -0.76573E-04 11871   0.907E-02    0.254E-01
DAV:  24    -0.118154057530E+04   -0.18024E-03   -0.88368E-04 10566   0.951E-02    0.185E-01
DAV:  25    -0.118154050162E+04    0.73678E-04   -0.33232E-04 10764   0.597E-02    0.100E-01
DAV:  26    -0.118154053977E+04   -0.38150E-04   -0.18927E-04  9432   0.460E-02    0.114E-01
DAV:  27    -0.118154050633E+04    0.33439E-04   -0.14783E-04  9036   0.406E-02    0.564E-02
DAV:  28    -0.118154049489E+04    0.11449E-04   -0.73747E-05  6471   0.275E-02
   1 F= -.11815405E+04 E0= -.11814757E+04  d E =-.129674E+00

  free  energy   TOTEN  =     -1181.54049489 eV
  energy  without entropy=    -1181.41082062  energy(sigma->0) =    -1181.47565775
```

VASP's last iterations for it, and its energy in eV, were these.

```
       N       E                     dE             d eps       ncg     rms          rms(c)
...
DAV:  18    -0.236278258347E+04   -0.37785E-03   -0.38696E-03  6272   0.161E-01    0.524E-01
DAV:  19    -0.236278235947E+04    0.22400E-03   -0.57191E-04  3304   0.726E-02    0.477E-01
DAV:  20    -0.236278018973E+04    0.21697E-02   -0.13155E-03  3192   0.106E-01    0.360E-01
DAV:  21    -0.236277880463E+04    0.13851E-02   -0.30516E-03  5496   0.116E-01    0.235E-01
DAV:  22    -0.236277864572E+04    0.15891E-03   -0.61737E-04  3496   0.711E-02    0.212E-01
DAV:  23    -0.236277850260E+04    0.14312E-03   -0.14613E-04  2584   0.460E-02
   1 F= -.23627785E+04 E0= -.23626468E+04  d E =-.263339E+00

  free  energy   TOTEN  =     -2362.77850260 eV
  energy  without entropy=    -2362.51516390  energy(sigma->0) =    -2362.64683325
```

With the second sampling of k, which measures the error of the first, it gave this.

```
   1 F= -.23629923E+04 E0= -.23628496E+04  d E =-.285466E+00
```

With these settings the largest force in the small cell was 0.162 eV/Å, so its atoms were relaxed again, which left 0.075 eV/Å on a 7×7×1 mesh. The perfect supercell's energy is −2362.6468 eV, or −32.8145 eV per atom, against −1181.4757/36 = −32.8188 from the small cell on that mesh. On the denser mesh the supercell's is −2362.8496 eV, which is the one that the defects are compared with. The runs have no spin.

A defect's formation energy is

E_f = E_defect − E_perfect − Σ n_i μ_i,

where n_i atoms of element i are added from a reservoir at the chemical potential μ_i. With no gap to speak of in these runs, the electrons screen any charge, so only neutral cells are needed.

### The chemical potentials

The potentials must add up to the crystal's energy, and mustn't be so high that another phase would grow instead. From the competing phases that the structure search had relaxed in its learned potential, those that bound this region were picked, with the pure elements, and calculated with the supercells' settings. Each takes the form that that potential puts lowest at 0 K, or a nearly equal one, so molecular elements are solids or lone molecules with no thermal energy. A phase whose cell had already been relaxed in DFT, for the crystal's stability, keeps that cell, and only its atoms move. A large or difficult phase's cell was relaxed in the machine-learned potential that the table names, and only its atoms in DFT.

VASP's last line for each phase is this, with the cell that it's for.

```
Nb6Pt2          1 F= -.25342116E+03 E0= -.25339316E+03  d E =-.559988E-01
Sr28Pt12        1 F= -.10573178E+04 E0= -.10572634E+04  d E =-.108924E+00
Nb1Pt1          1 F= -.77254874E+02 E0= -.77251493E+02  d E =-.676104E-02
Nb1             1 F= -.24538030E+02 E0= -.24533870E+02  d E =-.831998E-02
Sr1             1 F= -.14836119E+02 E0= -.14831799E+02  d E =-.864043E-02
Sr9Pt6          1 F= -.45339087E+03 E0= -.45337456E+03  d E =-.326119E-01
Pt1             1 F= -.51354631E+02 E0= -.51351042E+02  d E =-.717808E-02
```

A phase's energy is its E0 over its atoms, and its formation energy is that less the pure elements' in the same proportions. For the crystal that is −32.8188 − (0.1111 × (−14.8318) + 0.5556 × (−24.5339) + 0.3333 × (−51.3510)) = −0.424 eV per atom.

| Phase | Space group | Energy (eV/atom) | Formation energy (eV/atom) | In the learned potential | Source |
|---|---|---|---|---|---|
| Nb₃Pt | Pm-3n | −31.6741 | −0.436 | −0.416 | DFT |
| Sr₇Pt₃ | Pnma | −26.4316 | −0.644 | −0.547 | DFT, in PET-MAD's cell |
| NbPt | P4/mmm | −38.6257 | −0.683 | −0.655 | DFT |
| Nb | Im-3m | −24.5339 | 0.000 | 0.000 | DFT |
| Sr | Fm-3m | −14.8318 | 0.000 | 0.000 | DFT |
| Sr₃Pt₂ | R-3 | −30.2250 | −0.785 | −0.661 | DFT |
| Pt | Fm-3m | −51.3510 | 0.000 | 0.000 | DFT |
| SrNb₅Pt₃ | Pma2 | −32.8188 | −0.424 |  | DFT |

With these settings the crystal lies 132 meV per atom above a mixture of Nb₃Pt, NbPt and Sr₃Pt₂, so no chemical potentials make it stable. A choice has to be made, and the one made here is to raise every other phase by those 132 meV per atom. The crystal then just touches that mixture, and the potentials can move only as far as the mixture's own can. This describes a metastable crystal that is kept from splitting, and a potential can exceed its pure element's by that much.

Writing Δμ for a potential less the pure element's, the crystal requires 0.1111 Δμ(Sr) + 0.5556 Δμ(Nb) + 0.3333 Δμ(Pt) = −0.424 eV. The region's corners are these, in eV.

| Δμ(Sr) | Δμ(Nb) | Δμ(Pt) | Phases that it touches |
|---|---|---|---|
| −0.39 | −0.06 | −1.05 | Nb₃Pt, NbPt, Sr₃Pt₂ |

So the neighbouring phases leave the potentials no room, and there is only one condition, fixed by those rival phases.

### Choosing each defect's site

The small cell has 18 distinct sites. Its vectors are (4.675, 0.000, 0.000), (0.000, 4.813, 0.000) and (0.000, 0.000, 29.718) Å.

| Site | Fractional coordinates | In the small cell | Nearest atom (Å) |
|---|---|---|---|
| Sr1 | 0.750 0.249 0.324 | 2 |  |
| Sr2 | 0.750 0.250 0.456 | 2 |  |
| Nb1 | 0.750 0.267 0.093 | 2 |  |
| Nb2 | 0.750 0.267 0.989 | 2 |  |
| Nb3 | 0.750 0.754 0.145 | 2 |  |
| Nb4 | 0.750 0.248 0.199 | 2 |  |
| Nb5 | 0.750 0.756 0.937 | 2 |  |
| Nb6 | 0.750 0.250 0.580 | 2 |  |
| Nb7 | 0.750 0.275 0.686 | 2 |  |
| Nb8 | 0.750 0.311 0.786 | 2 |  |
| Nb9 | 0.750 0.276 0.885 | 2 |  |
| Nb10 | 0.750 0.755 0.634 | 2 |  |
| Pt1 | 0.750 0.794 0.041 | 2 |  |
| Pt2 | 0.750 0.745 0.246 | 2 |  |
| Pt3 | 0.750 0.749 0.390 | 2 |  |
| Pt4 | 0.750 0.813 0.833 | 2 |  |
| Pt5 | 0.750 0.748 0.534 | 2 |  |
| Pt6 | 0.750 0.814 0.738 | 2 |  |

No interstitial was tried. Every vacancy and antisite was first relaxed, shaken and neutral, in the potential PET-MAD, with the far atoms held, and the lowest site of each kind went on to DFT. The table gives the energy that it returned for each, in eV, with a star where the relaxation hadn't ended. The perfect supercell's was −617.032.

| Defect | Sites | Chosen |
|---|---|---|
| Sr vacancy | Sr1 −613.159; Sr2 −613.135 | Sr1 |
| Sr-on-Nb antisite | Nb1 −606.291; Nb2 −606.225; Nb3 −604.450; Nb4 −606.404; Nb5 −604.258; Nb6 −606.381; Nb7 −605.669; Nb8 −606.692; Nb9 −605.602; Nb10 −604.493 | Nb8 |
| Sr-on-Pt antisite | Pt1 −607.638; Pt2 −608.537; Pt3 −608.384; Pt4 −607.084; Pt5 −608.541; Pt6 −607.165 | Pt5 |
| Nb vacancy | Nb1 −604.294; Nb2 −604.268; Nb3 −604.230; Nb4 −604.032; Nb5 −604.374; Nb6 −603.980; Nb7 −604.392; Nb8 −605.187; Nb9 −604.350; Nb10 −604.350 | Nb8 |
| Nb-on-Sr antisite | Sr1 −624.166; Sr2 −624.157 | Sr1 |
| Nb-on-Pt antisite | Pt1 −619.494; Pt2 −618.418; Pt3 −615.691; Pt4 −619.117; Pt5 −618.407; Pt6 −619.182 | Pt1 |
| Pt vacancy | Pt1 −607.591; Pt2 −608.132; Pt3 −609.164; Pt4 −607.453; Pt5 −608.135; Pt6 −607.467 | Pt3 |
| Pt-on-Sr antisite | Sr1 −621.126; Sr2 −621.097 | Sr1 |
| Pt-on-Nb antisite | Nb1 −614.036; Nb2 −614.051; Nb3 −613.851; Nb4 −613.222; Nb5 −613.884; Nb6 −613.242; Nb7 −614.052; Nb8 −613.689; Nb9 −614.037; Nb10 −613.963 | Nb7 |

Together these 54 relaxations took 1 min of wall time on 60 CPU cores.

### The defects, one by one

Each energy's error bar adds these in quadrature, in this order: its change with the second sampling of k, and the energy that the optimiser still expected to gain, or that of the last three steps where a large force was left. The sum goes up to the next 0.01 eV, unless it's within 0.003 eV of the one below, and is never under 0.01 eV. In VASP's lines F is the free energy and E0 the energy without smearing, which is the one used, and the count of steps starts again whenever the program did.

#### The Sr vacancy, on site Sr1

##### Charge 0

VASP printed this energy after each step of the relaxation, in eV, and then these last iterations.

```
   1 F= -.23454961E+04 E0= -.23453523E+04  d E =-.287762E+00
   1 F= -.23455997E+04 E0= -.23454604E+04  d E =-.234560E+04
   2 F= -.23456363E+04 E0= -.23455007E+04  d E =-.234564E+04
   3 F= -.23456459E+04 E0= -.23455103E+04  d E =-.234565E+04
   4 F= -.23456516E+04 E0= -.23455164E+04  d E =-.234565E+04
   5 F= -.23455006E+04 E0= -.23453703E+04  d E =-.234550E+04
   6 F= -.23456554E+04 E0= -.23455206E+04  d E =-.234566E+04
   7 F= -.23456571E+04 E0= -.23455225E+04  d E =-.234566E+04
   8 F= -.23454084E+04 E0= -.23452783E+04  d E =-.234541E+04
   9 F= -.23456563E+04 E0= -.23455223E+04  d E =-.234566E+04
  10 F= -.23456546E+04 E0= -.23455209E+04  d E =-.234565E+04
  11 F= -.23456552E+04 E0= -.23455209E+04  d E =-.234566E+04
  12 F= -.23456478E+04 E0= -.23455132E+04  d E =-.234565E+04
   1 F= -.23456479E+04 E0= -.23455132E+04  d E =-.269222E+00

       N       E                     dE             d eps       ncg     rms          rms(c)
...
DAV:   4    -0.234569172029E+04   -0.27694E+00   -0.13142E+00  6520   0.242E+00    0.156E+00
DAV:   5    -0.234564169336E+04    0.50027E-01   -0.35489E-01  6200   0.159E+00    0.486E-01
DAV:   6    -0.234564727478E+04   -0.55814E-02   -0.48512E-02  6176   0.532E-01    0.272E-01
DAV:   7    -0.234564782806E+04   -0.55328E-03   -0.87575E-03  6144   0.225E-01    0.118E-01
DAV:   8    -0.234564792286E+04   -0.94799E-04   -0.20997E-03  4152   0.133E-01    0.913E-02
DAV:   9    -0.234564786036E+04    0.62500E-04   -0.62210E-04  3064   0.948E-02
   1 F= -.23456479E+04 E0= -.23455132E+04  d E =-.269222E+00

  free  energy   TOTEN  =     -2345.64786036 eV
  energy  without entropy=    -2345.37863861  energy(sigma->0) =    -2345.51324948
```

It started from PET-MAD's structure, slightly shaken. In 14 steps F fell by 0.15 eV, E0 ended at −2345.5132 eV, and the largest force ended at 0.095 eV/Å.

Its atoms are Sr 1 to 7, Nb 8 to 47 and Pt 48 to 71. These are the relaxed atoms nearest to the defect, and any others that moved far.

| Atom | From the defect (Å) | Offset x, y, z (Å) | Moved (Å) |
|---|---|---|---|
| Pt56 | 2.69 | 1.95 0.02 1.86 | 0.41 |
| Pt68 | 2.69 | −1.95 0.03 1.86 | 0.40 |
| Pt50 | 2.75 | 0.00 −2.02 1.87 | 0.40 |
| Pt62 | 2.77 | 0.00 2.05 1.87 | 0.37 |
| Pt55 | 3.32 | 2.41 0.01 −2.29 | 0.07 |
| Sr6 | 3.33 | 2.32 −2.38 −0.10 | 0.11 |
| Sr3 | 3.33 | −2.32 −2.38 −0.10 | 0.11 |
| Pt67 | 3.35 | −2.44 0.02 −2.29 | 0.11 |
| Pt61 | 3.37 | −0.01 2.46 −2.30 | 0.08 |
| Pt49 | 3.44 | −0.01 −2.55 −2.30 | 0.13 |
| Nb31 | 3.52 | −0.02 −0.03 −3.52 | 0.15 |
| Sr5 | 4.20 | 0.00 0.02 4.20 | 0.27 |
| Sr1 | 4.68 | 4.67 0.00 0.27 | 0.26 |
| Nb21 | 4.97 | 2.32 2.40 −3.68 | 0.04 |

E_defect − E_perfect = −2345.5132 − (−2362.6468) = 17.134 eV.

With the second sampling of k the same atoms gave this.

```
   1 F= -.23458364E+04 E0= -.23456950E+04  d E =-.282687E+00
```

There the difference is −2345.6950 − (−2362.8496) = 17.155 eV, which is the one used, as that mesh is denser. The error bar is √(0.021² + 0.015²), which is rounded to 0.03 eV.

Against the pure elements, E_f = 17.155 + (−14.832) = 2.32 ± 0.03 eV. It becomes 2.32 + (−0.39) = 1.93 eV when fixed by the rival phases.

#### The Sr-on-Nb antisite, on site Nb8

##### Charge 0

VASP printed this energy after each step of the relaxation, in eV, and then these last iterations.

```
   1 F= -.23508263E+04 E0= -.23506840E+04  d E =-.284579E+00
   1 F= -.23510038E+04 E0= -.23508647E+04  d E =-.235100E+04
   2 F= -.23510364E+04 E0= -.23509034E+04  d E =-.235104E+04
   3 F= -.23510442E+04 E0= -.23509139E+04  d E =-.235104E+04
   4 F= -.23510469E+04 E0= -.23509165E+04  d E =-.235105E+04
   5 F= -.23508717E+04 E0= -.23507401E+04  d E =-.235087E+04
   6 F= -.23510457E+04 E0= -.23509150E+04  d E =-.235105E+04
   7 F= -.23510468E+04 E0= -.23509153E+04  d E =-.235105E+04
   8 F= -.23510463E+04 E0= -.23509153E+04  d E =-.235105E+04
   9 F= -.23510393E+04 E0= -.23509089E+04  d E =-.235104E+04
  10 F= -.23510456E+04 E0= -.23509152E+04  d E =-.235105E+04
  11 F= -.23510433E+04 E0= -.23509139E+04  d E =-.235104E+04
  12 F= -.23510426E+04 E0= -.23509140E+04  d E =-.235104E+04
   1 F= -.23510425E+04 E0= -.23509134E+04  d E =-.258173E+00

       N       E                     dE             d eps       ncg     rms          rms(c)
...
DAV:   4    -0.235106300671E+04   -0.46025E+00   -0.13577E+00  6432   0.213E+00    0.137E+00
DAV:   5    -0.235104429576E+04    0.18711E-01   -0.34097E-01  6272   0.156E+00    0.592E-01
DAV:   6    -0.235104278404E+04    0.15117E-02   -0.72905E-02  6416   0.673E-01    0.319E-01
DAV:   7    -0.235104288859E+04   -0.10455E-03   -0.17783E-02  6344   0.355E-01    0.254E-01
DAV:   8    -0.235104238792E+04    0.50067E-03   -0.42451E-03  5648   0.190E-01    0.149E-01
DAV:   9    -0.235104248244E+04   -0.94517E-04   -0.73576E-04  3376   0.686E-02
   1 F= -.23510425E+04 E0= -.23509134E+04  d E =-.258173E+00

  free  energy   TOTEN  =     -2351.04248244 eV
  energy  without entropy=    -2350.78430915  energy(sigma->0) =    -2350.91339579
```

It started from PET-MAD's structure, slightly shaken. In 14 steps F fell by 0.22 eV, E0 ended at −2350.9134 eV, and the largest force ended at 0.058 eV/Å.

Its atoms are Sr 1 to 9, Nb 10 to 48 and Pt 49 to 72. These are the relaxed atoms nearest to the defect, and any others that moved far.

| Atom | From the defect (Å) | Offset x, y, z (Å) | Moved (Å) |
|---|---|---|---|
| Sr9 (the defect's) | 0.00 | 0.00 0.00 0.00 | 0.01 |
| Pt52 | 2.89 | 0.00 −2.45 1.53 | 0.11 |
| Pt54 | 2.89 | 0.00 −2.46 −1.52 | 0.13 |
| Pt66 | 2.90 | 0.00 2.49 −1.48 | 0.12 |
| Pt64 | 2.91 | 0.00 2.50 1.50 | 0.12 |
| Pt72 | 2.93 | −2.45 −0.53 −1.51 | 0.18 |
| Pt60 | 2.93 | 2.45 −0.53 −1.51 | 0.18 |
| Pt70 | 2.93 | −2.44 −0.53 1.53 | 0.17 |
| Pt58 | 2.93 | 2.44 −0.53 1.53 | 0.17 |
| Nb46 | 3.11 | −2.44 1.93 0.01 | 0.17 |
| Nb27 | 3.12 | 2.44 1.93 0.01 | 0.17 |
| Nb36 | 3.14 | 0.00 −0.24 −3.13 | 0.17 |
| Nb37 | 3.14 | 0.00 −0.25 3.13 | 0.18 |
| Nb47 | 4.29 | −2.29 1.99 3.03 | 0.09 |

E_defect − E_perfect = −2350.9134 − (−2362.6468) = 11.733 eV.

With the second sampling of k the same atoms gave this.

```
   1 F= -.23512526E+04 E0= -.23511161E+04  d E =-.272944E+00
```

There the difference is −2351.1161 − (−2362.8496) = 11.734 eV, which is the one used, as that mesh is denser. The error bar is √(0.000² + 0.010²), which is rounded to 0.01 eV.

Against the pure elements, E_f = 11.734 − (−14.832) + (−24.534) = 2.03 ± 0.01 eV. It becomes 2.03 − (−0.39) + (−0.06) = 2.37 eV when fixed by the rival phases.

#### The Sr-on-Pt antisite, on site Pt5

##### Charge 0

VASP printed this energy after each step of the relaxation, in eV, and then these last iterations.

```
   1 F= -.23227889E+04 E0= -.23226684E+04  d E =-.240854E+00
   1 F= -.23229941E+04 E0= -.23228769E+04  d E =-.232299E+04
   2 F= -.23230280E+04 E0= -.23229109E+04  d E =-.232303E+04
   3 F= -.23230374E+04 E0= -.23229210E+04  d E =-.232304E+04
   4 F= -.23230341E+04 E0= -.23229190E+04  d E =-.232303E+04
   5 F= -.23230396E+04 E0= -.23229236E+04  d E =-.232304E+04
   6 F= -.23230347E+04 E0= -.23229179E+04  d E =-.232303E+04
   7 F= -.23230377E+04 E0= -.23229212E+04  d E =-.232304E+04
   8 F= -.23227590E+04 E0= -.23226460E+04  d E =-.232276E+04
   9 F= -.23230382E+04 E0= -.23229225E+04  d E =-.232304E+04
  10 F= -.23230376E+04 E0= -.23229215E+04  d E =-.232304E+04
  11 F= -.23230377E+04 E0= -.23229216E+04  d E =-.232304E+04
  12 F= -.23230252E+04 E0= -.23229085E+04  d E =-.232303E+04
   1 F= -.23230256E+04 E0= -.23229090E+04  d E =-.233273E+00

       N       E                     dE             d eps       ncg     rms          rms(c)
...
DAV:   4    -0.232301417596E+04   -0.31952E+00   -0.22129E+00  6568   0.315E+00    0.161E+00
DAV:   5    -0.232301931791E+04   -0.51419E-02   -0.36513E-01  6128   0.156E+00    0.534E-01
DAV:   6    -0.232302673095E+04   -0.74130E-02   -0.77277E-02  6624   0.521E-01    0.319E-01
DAV:   7    -0.232302557788E+04    0.11531E-02   -0.18364E-02  6360   0.426E-01    0.238E-01
DAV:   8    -0.232302556777E+04    0.10116E-04   -0.28224E-03  4736   0.146E-01    0.140E-01
DAV:   9    -0.232302561006E+04   -0.42289E-04   -0.51464E-04  3024   0.859E-02
   1 F= -.23230256E+04 E0= -.23229090E+04  d E =-.233273E+00

  free  energy   TOTEN  =     -2323.02561006 eV
  energy  without entropy=    -2322.79233669  energy(sigma->0) =    -2322.90897337
```

It started from PET-MAD's structure, slightly shaken. In 14 steps F fell by 0.24 eV, E0 ended at −2322.9090 eV, and the largest force ended at 0.150 eV/Å.

Its atoms are Sr 1 to 9, Nb 10 to 49 and Pt 50 to 72. These are the relaxed atoms nearest to the defect, and any others that moved far.

| Atom | From the defect (Å) | Offset x, y, z (Å) | Moved (Å) |
|---|---|---|---|
| Sr9 (the defect's) | 0.00 | 0.00 0.00 0.00 | 0.45 |
| Nb15 | 3.06 | −0.01 2.40 1.90 | 0.06 |
| Nb25 | 3.06 | 2.38 −0.04 1.92 | 0.11 |
| Nb45 | 3.07 | −2.40 −0.04 1.91 | 0.08 |
| Nb35 | 3.14 | −0.01 −2.49 1.91 | 0.10 |
| Sr4 | 3.20 | 2.48 −0.02 −2.03 | 0.25 |
| Sr8 | 3.21 | −2.52 −0.02 −1.99 | 0.22 |
| Sr2 | 3.23 | −0.02 2.52 −2.01 | 0.22 |
| Sr6 | 3.25 | −0.02 −2.57 −1.99 | 0.21 |
| Pt71 | 3.37 | 2.35 2.38 0.48 | 0.05 |
| Pt60 | 3.38 | −2.36 2.38 0.48 | 0.04 |
| Nb39 | 3.42 | −0.01 −0.02 3.42 | 0.05 |
| Pt64 | 3.53 | −0.03 −0.03 −3.53 | 0.27 |
| Pt54 | 4.68 | 4.66 −0.05 0.43 | 0.03 |

E_defect − E_perfect = −2322.9090 − (−2362.6468) = 39.738 eV.

With the second sampling of k the same atoms gave this.

```
   1 F= -.23232074E+04 E0= -.23230842E+04  d E =-.246375E+00
```

There the difference is −2323.0842 − (−2362.8496) = 39.765 eV, which is the one used, as that mesh is denser. The error bar is √(0.028² + 0.020²), which is rounded to 0.04 eV.

Against the pure elements, E_f = 39.765 − (−14.832) + (−51.351) = 3.25 ± 0.04 eV. It becomes 3.25 − (−0.39) + (−1.05) = 2.59 eV when fixed by the rival phases.

#### The Nb vacancy, on site Nb8

##### Charge 0

VASP printed this energy after each step of the relaxation, in eV, and then these last iterations.

```
   1 F= -.23362619E+04 E0= -.23360931E+04  d E =-.337731E+00
   1 F= -.23363930E+04 E0= -.23362312E+04  d E =-.233639E+04
   2 F= -.23364147E+04 E0= -.23362554E+04  d E =-.233641E+04
   3 F= -.23364179E+04 E0= -.23362588E+04  d E =-.233642E+04
   4 F= -.23363528E+04 E0= -.23361998E+04  d E =-.233635E+04
   5 F= -.23364212E+04 E0= -.23362636E+04  d E =-.233642E+04
   6 F= -.23363790E+04 E0= -.23362267E+04  d E =-.233638E+04
   7 F= -.23364228E+04 E0= -.23362665E+04  d E =-.233642E+04
   8 F= -.23364224E+04 E0= -.23362664E+04  d E =-.233642E+04
   9 F= -.23364238E+04 E0= -.23362666E+04  d E =-.233642E+04
  10 F= -.23364187E+04 E0= -.23362613E+04  d E =-.233642E+04
  11 F= -.23363964E+04 E0= -.23362392E+04  d E =-.233640E+04
  12 F= -.23364196E+04 E0= -.23362628E+04  d E =-.233642E+04
   1 F= -.23364197E+04 E0= -.23362632E+04  d E =-.312974E+00

       N       E                     dE             d eps       ncg     rms          rms(c)
...
DAV:   5    -0.233644537042E+04   -0.30791E-01   -0.57527E-01  6360   0.198E+00    0.108E+00
DAV:   6    -0.233642540140E+04    0.19969E-01   -0.27338E-01  6616   0.131E+00    0.702E-01
DAV:   7    -0.233642149082E+04    0.39106E-02   -0.71373E-02  6344   0.688E-01    0.450E-01
DAV:   8    -0.233641952148E+04    0.19693E-02   -0.17174E-02  6304   0.401E-01    0.253E-01
DAV:   9    -0.233641973695E+04   -0.21548E-03   -0.35276E-03  5640   0.138E-01    0.206E-01
DAV:  10    -0.233641967954E+04    0.57411E-04   -0.42494E-04  3072   0.732E-02
   1 F= -.23364197E+04 E0= -.23362632E+04  d E =-.312974E+00

  free  energy   TOTEN  =     -2336.41967954 eV
  energy  without entropy=    -2336.10670558  energy(sigma->0) =    -2336.26319256
```

It started from PET-MAD's structure, slightly shaken. In 14 steps F fell by 0.16 eV, E0 ended at −2336.2632 eV, and the largest force ended at 0.059 eV/Å.

Its atoms are Sr 1 to 8, Nb 9 to 47 and Pt 48 to 71. These are the relaxed atoms nearest to the defect, and any others that moved far.

| Atom | From the defect (Å) | Offset x, y, z (Å) | Moved (Å) |
|---|---|---|---|
| Pt59 | 2.71 | 2.27 −0.54 −1.37 | 0.11 |
| Pt71 | 2.72 | −2.28 −0.54 −1.37 | 0.10 |
| Pt69 | 2.72 | −2.27 −0.55 1.40 | 0.09 |
| Pt57 | 2.72 | 2.27 −0.55 1.40 | 0.09 |
| Pt63 | 2.72 | −0.01 2.34 1.40 | 0.07 |
| Pt65 | 2.74 | −0.01 2.37 −1.38 | 0.06 |
| Pt53 | 2.74 | −0.01 −2.39 −1.36 | 0.06 |
| Pt51 | 2.75 | 0.00 −2.39 1.37 | 0.05 |
| Nb35 | 2.86 | −0.01 −0.18 −2.85 | 0.12 |
| Nb36 | 2.87 | 0.00 −0.19 2.86 | 0.10 |
| Nb26 | 2.88 | 2.26 1.78 0.00 | 0.08 |
| Nb45 | 2.89 | −2.28 1.78 0.00 | 0.06 |
| Nb27 | 4.28 | 2.37 2.01 2.94 | 0.05 |
| Nb46 | 4.28 | −2.37 2.01 2.94 | 0.05 |

E_defect − E_perfect = −2336.2632 − (−2362.6468) = 26.384 eV.

With the second sampling of k the same atoms gave this.

```
   1 F= -.23367288E+04 E0= -.23365761E+04  d E =-.305300E+00
```

There the difference is −2336.5761 − (−2362.8496) = 26.273 eV, which is the one used, as that mesh is denser. The error bar is √(0.110² + 0.009²), which is rounded to 0.11 eV.

Against the pure elements, E_f = 26.273 + (−24.534) = 1.74 ± 0.11 eV. It becomes 1.74 + (−0.06) = 1.68 eV when fixed by the rival phases.

#### The Nb-on-Sr antisite, on site Sr1

##### Charge 0

VASP printed this energy after each step of the relaxation, in eV, and then these last iterations.

```
   1 F= -.23712585E+04 E0= -.23711340E+04  d E =-.248927E+00
   1 F= -.23714225E+04 E0= -.23713009E+04  d E =-.237142E+04
   2 F= -.23714635E+04 E0= -.23713422E+04  d E =-.237146E+04
   3 F= -.23714807E+04 E0= -.23713596E+04  d E =-.237148E+04
   4 F= -.23714860E+04 E0= -.23713644E+04  d E =-.237149E+04
   5 F= -.23714882E+04 E0= -.23713661E+04  d E =-.237149E+04
   6 F= -.23714741E+04 E0= -.23713519E+04  d E =-.237147E+04
   7 F= -.23714894E+04 E0= -.23713674E+04  d E =-.237149E+04
   8 F= -.23714895E+04 E0= -.23713677E+04  d E =-.237149E+04
   9 F= -.23714924E+04 E0= -.23713707E+04  d E =-.237149E+04
  10 F= -.23714622E+04 E0= -.23713416E+04  d E =-.237146E+04
  11 F= -.23714920E+04 E0= -.23713710E+04  d E =-.237149E+04
  12 F= -.23714919E+04 E0= -.23713712E+04  d E =-.237149E+04
   1 F= -.23714919E+04 E0= -.23713714E+04  d E =-.241140E+00

       N       E                     dE             d eps       ncg     rms          rms(c)
...
DAV:   4    -0.237150654506E+04   -0.31070E+00   -0.13172E+00  6528   0.234E+00    0.135E+00
DAV:   5    -0.237149091047E+04    0.15635E-01   -0.29984E-01  6328   0.139E+00    0.555E-01
DAV:   6    -0.237149188663E+04   -0.97616E-03   -0.40948E-02  6264   0.518E-01    0.201E-01
DAV:   7    -0.237149244479E+04   -0.55816E-03   -0.10811E-02  6344   0.325E-01    0.197E-01
DAV:   8    -0.237149196797E+04    0.47682E-03   -0.36306E-03  5296   0.216E-01    0.104E-01
DAV:   9    -0.237149194600E+04    0.21965E-04   -0.87740E-04  3336   0.964E-02
   1 F= -.23714919E+04 E0= -.23713714E+04  d E =-.241140E+00

  free  energy   TOTEN  =     -2371.49194600 eV
  energy  without entropy=    -2371.25080586  energy(sigma->0) =    -2371.37137593
```

It started from PET-MAD's structure, slightly shaken. In 14 steps F fell by 0.23 eV, E0 ended at −2371.3714 eV, and the largest force ended at 0.040 eV/Å.

Its atoms are Sr 1 to 7, Nb 8 to 48 and Pt 49 to 72. These are the relaxed atoms nearest to the defect, and any others that moved far.

| Atom | From the defect (Å) | Offset x, y, z (Å) | Moved (Å) |
|---|---|---|---|
| Nb28 (the defect's) | 0.00 | 0.00 0.00 0.00 | 0.17 |
| Pt69 | 2.70 | −1.98 −0.01 1.84 | 0.47 |
| Pt57 | 2.71 | 1.99 0.00 1.84 | 0.45 |
| Pt50 | 2.85 | 0.00 −2.07 −1.95 | 0.39 |
| Pt62 | 2.87 | 0.00 2.10 −1.95 | 0.34 |
| Pt63 | 2.88 | 0.01 2.13 1.94 | 0.34 |
| Pt51 | 2.89 | 0.00 −2.14 1.94 | 0.32 |
| Pt56 | 2.90 | 2.11 0.03 −1.98 | 0.26 |
| Pt68 | 2.91 | −2.12 0.03 −1.98 | 0.26 |
| Sr3 | 3.35 | −2.34 −2.40 0.11 | 0.06 |
| Sr6 | 3.36 | 2.34 −2.40 0.12 | 0.06 |
| Nb32 | 3.65 | −0.01 0.02 −3.65 | 0.15 |
| Sr5 | 4.18 | 0.01 −0.01 4.18 | 0.09 |
| Sr1 | 4.68 | −4.67 0.00 0.20 | 0.03 |

E_defect − E_perfect = −2371.3714 − (−2362.6468) = −8.725 eV.

With the second sampling of k the same atoms gave this.

```
   1 F= -.23715987E+04 E0= -.23714630E+04  d E =-.271285E+00
```

There the difference is −2371.4630 − (−2362.8496) = −8.613 eV, which is the one used, as that mesh is denser. The error bar is √(0.111² + 0.003²), which is rounded to 0.11 eV.

Against the pure elements, E_f = −8.613 + (−14.832) − (−24.534) = 1.09 ± 0.11 eV. It becomes 1.09 + (−0.39) − (−0.06) = 0.75 eV when fixed by the rival phases.

#### The Nb-on-Pt antisite, on site Pt1

##### Charge 0

VASP printed this energy after each step of the relaxation, in eV, and then these last iterations.

```
   1 F= -.23348427E+04 E0= -.23346994E+04  d E =-.286603E+00
   1 F= -.23349433E+04 E0= -.23348018E+04  d E =-.233494E+04
   2 F= -.23349572E+04 E0= -.23348173E+04  d E =-.233496E+04
   3 F= -.23349608E+04 E0= -.23348212E+04  d E =-.233496E+04
   4 F= -.23348130E+04 E0= -.23346857E+04  d E =-.233481E+04
   5 F= -.23349573E+04 E0= -.23348232E+04  d E =-.233496E+04
   6 F= -.23349655E+04 E0= -.23348309E+04  d E =-.233497E+04
   7 F= -.23349703E+04 E0= -.23348367E+04  d E =-.233497E+04
   8 F= -.23349687E+04 E0= -.23348374E+04  d E =-.233497E+04
   9 F= -.23346303E+04 E0= -.23345095E+04  d E =-.233463E+04
  10 F= -.23349638E+04 E0= -.23348363E+04  d E =-.233496E+04
  11 F= -.23349705E+04 E0= -.23348428E+04  d E =-.233497E+04
  12 F= -.23346490E+04 E0= -.23345179E+04  d E =-.233465E+04
  13 F= -.23349652E+04 E0= -.23348375E+04  d E =-.233497E+04
   1 F= -.23349653E+04 E0= -.23348375E+04  d E =-.255504E+00

       N       E                     dE             d eps       ncg     rms          rms(c)
...
DAV:   4    -0.233497830273E+04   -0.68942E-01   -0.66281E-01  6544   0.205E+00    0.115E+00
DAV:   5    -0.233496307090E+04    0.15232E-01   -0.17320E-01  6072   0.120E+00    0.471E-01
DAV:   6    -0.233496502423E+04   -0.19533E-02   -0.28221E-02  6160   0.358E-01    0.130E-01
DAV:   7    -0.233496552331E+04   -0.49908E-03   -0.57297E-03  5664   0.216E-01    0.130E-01
DAV:   8    -0.233496526679E+04    0.25652E-03   -0.18998E-03  4088   0.146E-01    0.838E-02
DAV:   9    -0.233496527378E+04   -0.69909E-05   -0.38279E-04  2960   0.594E-02
   1 F= -.23349653E+04 E0= -.23348375E+04  d E =-.255504E+00

  free  energy   TOTEN  =     -2334.96527378 eV
  energy  without entropy=    -2334.70977005  energy(sigma->0) =    -2334.83752192
```

It started from PET-MAD's structure, slightly shaken. In 15 steps F fell by 0.12 eV, E0 ended at −2334.8375 eV, and the largest force ended at 0.093 eV/Å.

Its atoms are Sr 1 to 8, Nb 9 to 49 and Pt 50 to 72. These are the relaxed atoms nearest to the defect, and any others that moved far.

| Atom | From the defect (Å) | Offset x, y, z (Å) | Moved (Å) |
|---|---|---|---|
| Nb49 (the defect's) | 0.00 | 0.00 0.00 0.00 | 0.24 |
| Nb20 | 2.82 | 2.33 0.00 −1.58 | 0.09 |
| Nb40 | 2.82 | −2.33 0.00 −1.59 | 0.09 |
| Nb19 | 2.82 | 2.34 0.00 1.59 | 0.08 |
| Nb39 | 2.83 | −2.33 0.00 1.59 | 0.09 |
| Nb30 | 2.87 | 0.00 −2.40 −1.57 | 0.10 |
| Nb29 | 2.88 | 0.00 −2.40 1.60 | 0.10 |
| Nb10 | 2.89 | 0.00 2.41 −1.59 | 0.10 |
| Nb9 | 2.90 | 0.00 2.42 1.59 | 0.09 |
| Nb31 | 3.13 | 0.00 0.02 3.13 | 0.04 |
| Nb33 | 3.13 | 0.00 0.02 −3.13 | 0.06 |
| Pt67 | 3.35 | −2.33 −2.40 0.00 | 0.22 |
| Pt56 | 3.35 | 2.33 −2.41 0.01 | 0.21 |
| Nb43 | 4.57 | 2.33 2.39 −3.12 | 0.04 |

E_defect − E_perfect = −2334.8375 − (−2362.6468) = 27.809 eV.

With the second sampling of k the same atoms gave this.

```
   1 F= -.23351841E+04 E0= -.23350572E+04  d E =-.253768E+00
```

There the difference is −2335.0572 − (−2362.8496) = 27.792 eV, which is the one used, as that mesh is denser. The error bar is √(0.017² + 0.011²), which is rounded to 0.02 eV.

Against the pure elements, E_f = 27.792 − (−24.534) + (−51.351) = 0.98 ± 0.02 eV. It becomes 0.98 − (−0.06) + (−1.05) = −0.01 eV when fixed by the rival phases.

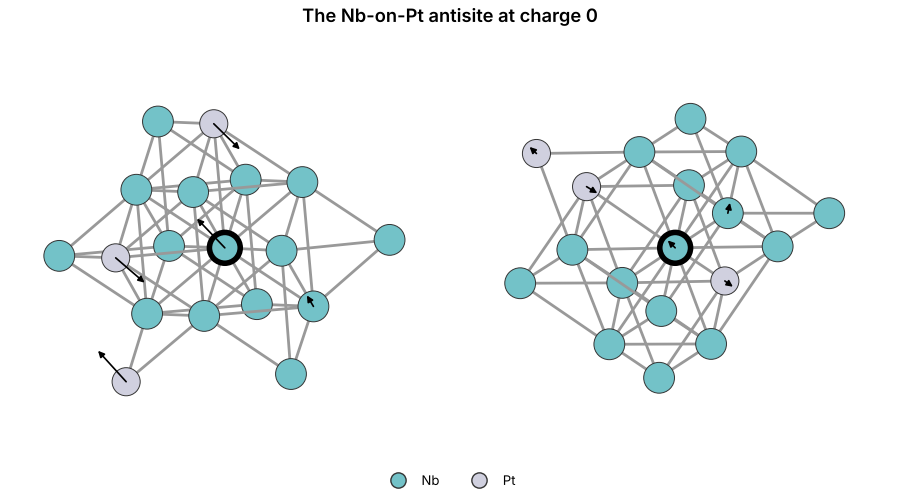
The relaxed atoms within 4.7 Å of the Nb-on-Pt antisite at charge 0, in two views. The defect's own atom has a thick black ring. An arrow starts at an atom's new place and shows the move that brought it there, 5 times enlarged, where that is over 0.1 Å.

#### The Pt vacancy, on site Pt3

##### Charge 0

VASP printed this energy after each step of the relaxation, in eV, and then these last iterations.

```
   1 F= -.23103682E+04 E0= -.23102364E+04  d E =-.263432E+00
   1 F= -.23103978E+04 E0= -.23102682E+04  d E =-.231040E+04
   2 F= -.23104017E+04 E0= -.23102725E+04  d E =-.231040E+04
   3 F= -.23104026E+04 E0= -.23102740E+04  d E =-.231040E+04
   1 F= -.23104029E+04 E0= -.23102741E+04  d E =-.257569E+00

       N       E                     dE             d eps       ncg     rms          rms(c)
...
DAV:  12    -0.231040686952E+04    0.16866E-01   -0.51639E-02  6112   0.545E-01    0.583E-01
DAV:  13    -0.231040459153E+04    0.22780E-02   -0.15678E-02  6024   0.302E-01    0.389E-01
DAV:  14    -0.231040380038E+04    0.79116E-03   -0.47162E-03  6232   0.182E-01    0.280E-01
DAV:  15    -0.231040330483E+04    0.49555E-03   -0.25923E-03  4992   0.116E-01    0.193E-01
DAV:  16    -0.231040291830E+04    0.38653E-03   -0.27594E-03  5376   0.144E-01    0.909E-02
DAV:  17    -0.231040285199E+04    0.66308E-04   -0.13870E-03  4984   0.101E-01
   1 F= -.23104029E+04 E0= -.23102741E+04  d E =-.257569E+00

  free  energy   TOTEN  =     -2310.40285199 eV
  energy  without entropy=    -2310.14528316  energy(sigma->0) =    -2310.27406758
```

It started from PET-MAD's structure, slightly shaken. In 5 steps F fell by 0.03 eV, E0 ended at −2310.2741 eV, and the largest force ended at 0.017 eV/Å.

Its atoms are Sr 1 to 8, Nb 9 to 48 and Pt 49 to 71. These are the relaxed atoms nearest to the defect, and any others that moved far.

| Atom | From the defect (Å) | Offset x, y, z (Å) | Moved (Å) |
|---|---|---|---|
| Sr8 | 3.03 | −2.32 0.01 1.94 | 0.02 |
| Sr4 | 3.03 | 2.32 0.01 1.95 | 0.02 |
| Sr7 | 3.04 | −2.33 0.01 −1.95 | 0.02 |
| Sr3 | 3.04 | 2.33 0.01 −1.96 | 0.01 |
| Sr1 | 3.13 | 0.00 2.43 −1.97 | 0.03 |
| Sr6 | 3.13 | 0.00 −2.43 1.98 | 0.03 |
| Sr5 | 3.14 | 0.00 −2.43 −1.98 | 0.03 |
| Sr2 | 3.14 | 0.00 2.45 1.97 | 0.03 |
| Pt57 | 3.34 | 2.33 −2.40 0.00 | 0.01 |
| Pt68 | 3.34 | −2.33 −2.40 0.00 | 0.02 |
| Pt64 | 4.15 | 0.00 0.00 4.15 | 0.09 |
| Pt62 | 4.17 | 0.00 −0.01 −4.17 | 0.09 |
| Pt51 | 4.67 | 4.67 0.01 0.00 | 0.02 |
| Pt59 | 5.39 | 2.34 −2.39 4.23 | 0.02 |

E_defect − E_perfect = −2310.2741 − (−2362.6468) = 52.373 eV.

With the second sampling of k the same atoms gave this.

```
   1 F= -.23105064E+04 E0= -.23103656E+04  d E =-.281537E+00
```

There the difference is −2310.3656 − (−2362.8496) = 52.484 eV, which is the one used, as that mesh is denser. The error bar is √(0.111² + 0.000²), which is rounded to 0.11 eV.

Against the pure elements, E_f = 52.484 + (−51.351) = 1.13 ± 0.11 eV. It becomes 1.13 + (−1.05) = 0.09 eV when fixed by the rival phases.

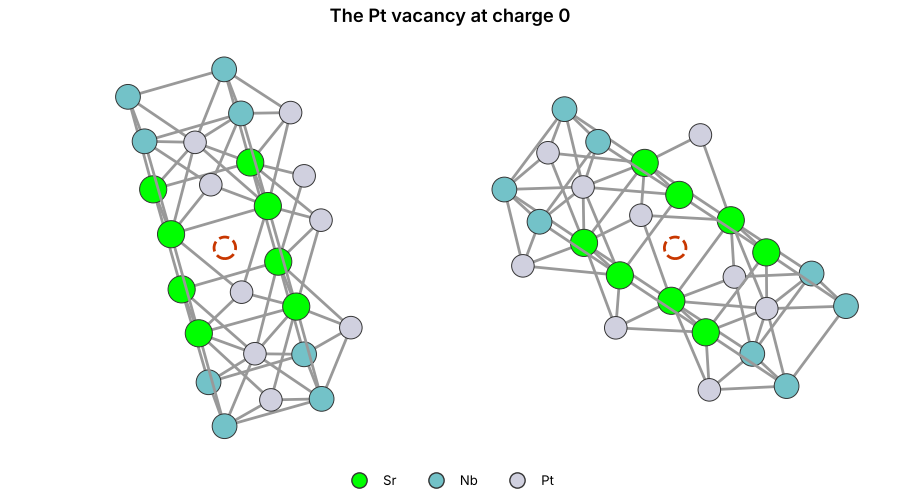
The relaxed atoms within 6.1 Å of the Pt vacancy at charge 0, in two views. The dashed ring is the site that was emptied. No atom here has moved over 0.1 Å.

#### The Pt-on-Sr antisite, on site Sr1

##### Charge 0

VASP printed this energy after each step of the relaxation, in eV, and then these last iterations.

```
   1 F= -.23985333E+04 E0= -.23983877E+04  d E =-.291170E+00
   1 F= -.23986396E+04 E0= -.23984976E+04  d E =-.239864E+04
   2 F= -.23986688E+04 E0= -.23985289E+04  d E =-.239867E+04
   3 F= -.23986730E+04 E0= -.23985340E+04  d E =-.239867E+04
   4 F= -.23986790E+04 E0= -.23985403E+04  d E =-.239868E+04
   5 F= -.23986810E+04 E0= -.23985413E+04  d E =-.239868E+04
   6 F= -.23986463E+04 E0= -.23985036E+04  d E =-.239865E+04
   7 F= -.23986810E+04 E0= -.23985410E+04  d E =-.239868E+04
   8 F= -.23986817E+04 E0= -.23985418E+04  d E =-.239868E+04
   9 F= -.23986383E+04 E0= -.23984990E+04  d E =-.239864E+04
  10 F= -.23986813E+04 E0= -.23985420E+04  d E =-.239868E+04
  11 F= -.23986672E+04 E0= -.23985299E+04  d E =-.239867E+04
  12 F= -.23986793E+04 E0= -.23985411E+04  d E =-.239868E+04
   1 F= -.23986792E+04 E0= -.23985411E+04  d E =-.276142E+00

       N       E                     dE             d eps       ncg     rms          rms(c)
...
DAV:   4    -0.239864241222E+04   -0.84961E+00   -0.31536E+00  6552   0.332E+00    0.169E+00
DAV:   5    -0.239867385763E+04   -0.31445E-01   -0.38997E-01  5944   0.145E+00    0.487E-01
DAV:   6    -0.239867877498E+04   -0.49173E-02   -0.64056E-02  6840   0.507E-01    0.245E-01
DAV:   7    -0.239867951337E+04   -0.73839E-03   -0.16334E-02  6536   0.366E-01    0.269E-01
DAV:   8    -0.239867920893E+04    0.30444E-03   -0.41763E-03  4728   0.194E-01    0.163E-01
DAV:   9    -0.239867920286E+04    0.60712E-05   -0.87898E-04  3312   0.925E-02
   1 F= -.23986792E+04 E0= -.23985411E+04  d E =-.276142E+00

  free  energy   TOTEN  =     -2398.67920286 eV
  energy  without entropy=    -2398.40306045  energy(sigma->0) =    -2398.54113165
```

It started from PET-MAD's structure, slightly shaken. In 14 steps F fell by 0.15 eV, E0 ended at −2398.5411 eV, and the largest force ended at 0.050 eV/Å.

Its atoms are Sr 1 to 7, Nb 8 to 47 and Pt 48 to 72. These are the relaxed atoms nearest to the defect, and any others that moved far.

| Atom | From the defect (Å) | Offset x, y, z (Å) | Moved (Å) |
|---|---|---|---|
| Pt60 (the defect's) | 0.00 | 0.00 0.00 0.00 | 0.52 |
| Nb31 | 2.92 | 0.00 −0.06 −2.92 | 0.24 |
| Pt68 | 2.94 | −2.38 0.00 −1.73 | 0.08 |
| Pt55 | 2.95 | 2.39 −0.01 −1.73 | 0.07 |
| Pt62 | 2.95 | 0.00 2.37 −1.75 | 0.03 |
| Pt69 | 2.97 | −1.92 0.00 2.26 | 0.46 |
| Pt56 | 2.98 | 1.94 0.00 2.26 | 0.46 |
| Pt63 | 3.02 | 0.01 2.00 2.27 | 0.44 |
| Pt50 | 3.02 | 0.01 −2.00 2.27 | 0.47 |
| Pt49 | 3.07 | 0.00 −2.52 −1.75 | 0.08 |
| Sr6 | 3.37 | 2.34 −2.40 0.39 | 0.13 |
| Sr3 | 3.37 | −2.33 −2.41 0.38 | 0.13 |
| Nb21 | 4.59 | 2.33 2.38 −3.15 | 0.04 |
| Nb41 | 4.59 | −2.33 2.38 −3.16 | 0.04 |

E_defect − E_perfect = −2398.5411 − (−2362.6468) = −35.894 eV.

With the second sampling of k the same atoms gave this.

```
   1 F= -.23988648E+04 E0= -.23987256E+04  d E =-.278533E+00
```

There the difference is −2398.7256 − (−2362.8496) = −35.876 eV, which is the one used, as that mesh is denser. The error bar is √(0.018² + 0.009²), which is rounded to 0.02 eV.

Against the pure elements, E_f = −35.876 + (−14.832) − (−51.351) = 0.64 ± 0.02 eV. It becomes 0.64 + (−0.39) − (−1.05) = 1.30 eV when fixed by the rival phases.

#### The Pt-on-Nb antisite, on site Nb7

##### Charge 0

VASP printed this energy after each step of the relaxation, in eV, and then these last iterations.

```
   1 F= -.23902528E+04 E0= -.23901088E+04  d E =-.287935E+00
   1 F= -.23903702E+04 E0= -.23902300E+04  d E =-.239037E+04
   2 F= -.23903936E+04 E0= -.23902562E+04  d E =-.239039E+04
   3 F= -.23903982E+04 E0= -.23902614E+04  d E =-.239040E+04
   4 F= -.23904002E+04 E0= -.23902650E+04  d E =-.239040E+04
   5 F= -.23904027E+04 E0= -.23902672E+04  d E =-.239040E+04
   1 F= -.23904033E+04 E0= -.23902671E+04  d E =-.272401E+00

       N       E                     dE             d eps       ncg     rms          rms(c)
...
DAV:  24    -0.239040545805E+04    0.12385E-02   -0.51903E-04  2976   0.718E-02    0.398E-01
DAV:  25    -0.239040439653E+04    0.10615E-02   -0.88422E-04  3808   0.622E-02    0.332E-01
DAV:  26    -0.239040379442E+04    0.60211E-03   -0.57754E-04  3304   0.544E-02    0.287E-01
DAV:  27    -0.239040348531E+04    0.30912E-03   -0.27547E-04  3016   0.452E-02    0.252E-01
DAV:  28    -0.239040330885E+04    0.17646E-03   -0.17410E-04  2640   0.361E-02    0.240E-01
DAV:  29    -0.239040328468E+04    0.24170E-04   -0.92158E-05  2472   0.309E-02
   1 F= -.23904033E+04 E0= -.23902671E+04  d E =-.272401E+00

  free  energy   TOTEN  =     -2390.40328468 eV
  energy  without entropy=    -2390.13088367  energy(sigma->0) =    -2390.26708418
```

It started from PET-MAD's structure, slightly shaken. In 7 steps F fell by 0.15 eV, E0 ended at −2390.2671 eV, and the largest force ended at 0.024 eV/Å.

Its atoms are Sr 1 to 8, Nb 9 to 47 and Pt 48 to 72. These are the relaxed atoms nearest to the defect, and any others that moved far.

| Atom | From the defect (Å) | Offset x, y, z (Å) | Moved (Å) |
|---|---|---|---|
| Pt60 (the defect's) | 0.00 | 0.00 0.00 0.00 | 0.04 |
| Nb37 | 2.72 | 0.00 2.26 −1.51 | 0.02 |
| Nb47 | 2.75 | −2.32 −0.26 −1.47 | 0.10 |
| Nb28 | 2.75 | 2.32 −0.26 −1.47 | 0.10 |
| Pt53 | 2.76 | 0.00 −2.31 1.51 | 0.10 |
| Nb35 | 2.80 | 0.00 0.10 2.80 | 0.20 |
| Pt72 | 2.89 | −2.36 −0.51 1.58 | 0.06 |
| Pt59 | 2.89 | 2.37 −0.51 1.58 | 0.06 |
| Nb18 | 2.94 | 0.00 −2.57 −1.42 | 0.10 |
| Nb25 | 2.99 | 2.24 1.97 0.12 | 0.21 |
| Nb44 | 2.99 | −2.24 1.97 0.12 | 0.21 |
| Pt66 | 3.04 | 0.00 2.56 1.64 | 0.05 |
| Nb34 | 3.18 | 0.00 −0.18 −3.17 | 0.06 |
| Nb26 | 4.33 | 2.37 1.94 3.06 | 0.07 |

E_defect − E_perfect = −2390.2671 − (−2362.6468) = −27.620 eV.

With the second sampling of k the same atoms gave this.

```
   1 F= -.23906062E+04 E0= -.23904648E+04  d E =-.282718E+00
```

There the difference is −2390.4648 − (−2362.8496) = −27.615 eV, which is the one used, as that mesh is denser. The error bar is √(0.005² + 0.001²), which is rounded to 0.01 eV.

Against the pure elements, E_f = −27.615 + (−24.534) − (−51.351) = −0.80 ± 0.01 eV. It becomes −0.80 + (−0.06) − (−1.05) = 0.19 eV when fixed by the rival phases.

### All the formation energies

| Defect | fixed by the rival phases (eV) | Error bar (eV) |
|---|---|---|
| Sr vacancy | 1.93 | 0.03 |
| Sr-on-Nb antisite | 2.37 | 0.01 |
| Sr-on-Pt antisite | 2.59 | 0.04 |
| Nb vacancy | 1.68 | 0.11 |
| Nb-on-Sr antisite | 0.75 | 0.11 |
| Nb-on-Pt antisite | −0.01 | 0.02 |
| Pt vacancy | 0.09 | 0.11 |
| Pt-on-Sr antisite | 1.30 | 0.02 |
| Pt-on-Nb antisite | 0.19 | 0.01 |

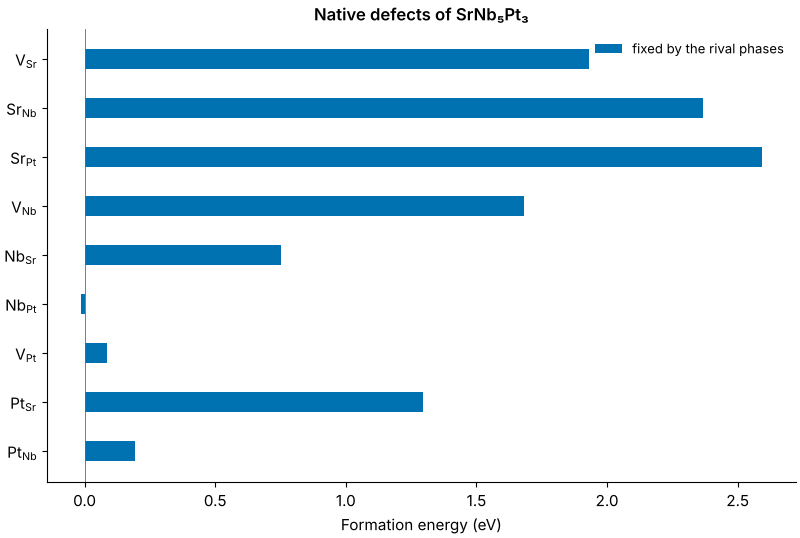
Each defect's formation energy at the chemical potentials that the rival phases calculated here fix. V is a vacancy. A pair of elements is an atom of the first on a site of the second.

### Disorder that keeps the composition

A set of defects that keeps the composition has an energy that depends on no chemical potential. Its members are far apart. In its error bar their changes with k add with their signs.

| Set | Defects | Their E_f against the pure elements (eV) | Sum (eV) | For each defect (eV) |
|---|---|---|---|---|
| Nb–Pt exchange | Nb-on-Pt antisite, Pt-on-Nb antisite | (0.98) + (−0.80) | 0.18 ± 0.02 | 0.09 |
| Schottky set | 5 × Nb vacancy, 3 × Pt vacancy, Sr vacancy | 5 × (1.74) + 3 × (1.13) + (2.32), with 9 atoms returned to the crystal at −0.424 each | 10.60 ± 0.21 | 1.18 |
| Sr–Nb exchange | Sr-on-Nb antisite, Nb-on-Sr antisite | (2.03) + (1.09) | 3.12 ± 0.12 | 1.56 |
| Sr–Pt exchange | Sr-on-Pt antisite, Pt-on-Sr antisite | (3.25) + (0.64) | 3.89 ± 0.06 | 1.94 |

### Limits

The supercell has 72 atoms, and no larger one was tried. Each kind was calculated on one site, from one start. Clusters and impurities are left out, so the cheapest defect is only that among defects of single atoms. In 1 of the states that count the energy had nearly stopped falling, but a force of over 0.1 eV/Å was left. The error bars cover the k-points, and the unfinished relaxation, and leave out the cell's size, the functional and any lower minimum that no start found.
